# Simulated properties of Os5Pd3, polymorph S2

Os5Pd3 is treated as an alloy, with no charges. A structure search gave the polymorphs and their orderings their names. “The learned potential” is the interatomic potential of that search. PET-MAD and PET-OMat are open learned potentials, and are named wherever they're used. Our DFT code, like VASP, is a plane-wave DFT code. These logs supplement a report on the compound, whose other calculations supply the inputs that aren't derived here.

S2, an ordered state, as relaxed in r²SCAN+rVV10 with no U, in fractional coordinates:
R3m; a 2.735, b 2.735, c 105.542, α 90.0, β 90.0, γ 120.0
Pd 3a 0.000 0.000 0.444
Pd 3a 0.333 0.667 0.487
Pd 3a 0.667 0.333 0.465
Pd 3a 0.333 0.667 0.422
Pd 3a 0.667 0.333 0.401
Pd 3a 0.333 0.667 0.379
Os 3a 0.667 0.333 0.610
Os 3a 0.333 0.667 0.338
Os 3a 0.667 0.333 0.651
Os 3a 0.000 0.000 0.630
Os 3a 0.667 0.333 0.528
Os 3a 0.000 0.000 0.590
Os 3a 0.667 0.333 0.569
Os 3a 0.000 0.000 0.549
Os 3a 0.000 0.000 0.508
Os 3a 0.000 0.000 0.358
Os has 12 neighbours at 2.63–2.75 Å; Pd has 12 neighbours at 2.72–2.78 Å.

A calculation below may use another cell or other axes, or relax the structure again.

## Charges and bonding of Os5Pd3 in polymorph S2

It is one ordered structure, in space group R3m.

Bader's analysis divides space at the surfaces across which the electron density has no gradient, so that each nucleus has a basin. The basins were found in the density of all electrons, rebuilt from the projector-augmented waves, with the weights of Yu and Trinkle in critic2. The smooth valence density was then added up in them, since a grid can't resolve the cusps at the nuclei.

The cell has 16 atoms, and these vectors in Å, which fix the axes x, y and z and all fractional coordinates: a₁ = (-2.7346, 0.0000, 0.0000); a₂ = (1.3673, -2.3682, 0.0000); a₃ = (1.3673, 0.7894, 35.1806). The density is that of r²SCAN+rVV10 in VASP at 600 eV, on a 14×14×1 mesh of k-points, and is tabulated on a grid of 40×40×512 points.

```
       N       E                     dE             d eps       ncg     rms          rms(c)
DAV:   1     0.604619356689E+04    0.60462E+04   -0.18130E+05 17626   0.246E+03
DAV:   2    -0.189496665702E+02   -0.60651E+04   -0.58396E+04 17066   0.103E+03
DAV:   3    -0.783062104173E+03   -0.76411E+03   -0.72552E+03 28332   0.403E+02
DAV:   4    -0.840366901556E+03   -0.57305E+02   -0.54125E+02 28828   0.121E+02
DAV:   5    -0.847205455389E+03   -0.68386E+01   -0.65127E+01 29324   0.265E+01
DAV:   6    -0.848578695819E+03   -0.13732E+01   -0.12957E+01 29855   0.851E+00    0.234E+02
DAV:   7    -0.674164578060E+03    0.17441E+03   -0.60147E+01 23748   0.525E+01    0.202E+02
DAV:   8    -0.794589756707E+03   -0.12043E+03   -0.22385E+02 29484   0.970E+01    0.200E+02
DAV:   9    -0.674428269004E+03    0.12016E+03   -0.23266E+02 25378   0.557E+01    0.117E+02
DAV:  10    -0.671036966532E+03    0.33913E+01   -0.13604E+02 25996   0.446E+01    0.681E+01
DAV:  11    -0.675539336495E+03   -0.45024E+01   -0.52195E+01 24189   0.256E+01    0.336E+01
DAV:  12    -0.672669517199E+03    0.28698E+01   -0.71782E+00 27204   0.129E+01    0.342E+01
DAV:  13    -0.666814473355E+03    0.58550E+01   -0.13575E+01 26836   0.285E+01    0.309E+01
DAV:  14    -0.667185068764E+03   -0.37060E+00   -0.11032E+01 25828   0.133E+01    0.261E+01
DAV:  15    -0.666708857707E+03    0.47621E+00   -0.10604E+00 23983   0.447E+00    0.253E+01
DAV:  16    -0.667201237274E+03   -0.49238E+00   -0.83561E-01 25164   0.429E+00    0.244E+01
DAV:  17    -0.665564402748E+03    0.16368E+01   -0.21128E+00 24933   0.576E+00    0.195E+01
DAV:  18    -0.667065881288E+03   -0.15015E+01   -0.33119E+01 25276   0.249E+01    0.118E+01
DAV:  19    -0.665458437519E+03    0.16074E+01   -0.37609E+00 27173   0.131E+01    0.107E+01
DAV:  20    -0.665472765913E+03   -0.14328E-01   -0.45520E-01 27028   0.318E+00    0.108E+01
DAV:  21    -0.665476818860E+03   -0.40529E-02   -0.55383E-02 28915   0.798E-01    0.109E+01
DAV:  22    -0.665406992932E+03    0.69826E-01   -0.14535E-02 26828   0.577E-01    0.105E+01
DAV:  23    -0.664743161935E+03    0.66383E+00   -0.71251E-01 27391   0.683E+00    0.755E+00
DAV:  24    -0.664570875328E+03    0.17229E+00   -0.33298E-01 27063   0.304E+00    0.586E+00
DAV:  25    -0.664588993393E+03   -0.18118E-01   -0.41247E-02 27162   0.111E+00    0.591E+00
DAV:  26    -0.664488139338E+03    0.10085E+00   -0.95425E-02 26628   0.148E+00    0.492E+00
DAV:  27    -0.664436346743E+03    0.51793E-01   -0.54660E-02 25583   0.130E+00    0.386E+00
DAV:  28    -0.664426002522E+03    0.10344E-01   -0.12485E-02 24447   0.683E-01    0.356E+00
DAV:  29    -0.664434437269E+03   -0.84347E-02   -0.37287E-02 23996   0.102E+00    0.346E+00
DAV:  30    -0.664381412194E+03    0.53025E-01   -0.10376E-01 24066   0.188E+00    0.201E+00
DAV:  31    -0.664371862409E+03    0.95498E-02   -0.31880E-02 26146   0.838E-01    0.145E+00
DAV:  32    -0.664369387898E+03    0.24745E-02   -0.63554E-03 25396   0.441E-01    0.125E+00
DAV:  33    -0.664372247768E+03   -0.28599E-02   -0.32081E-02 26522   0.816E-01    0.888E-01
DAV:  34    -0.664365298029E+03    0.69497E-02   -0.48138E-02 25812   0.908E-01    0.924E-01
DAV:  35    -0.664366410471E+03   -0.11124E-02   -0.16644E-02 24699   0.663E-01    0.601E-01
DAV:  36    -0.664365347577E+03    0.10629E-02   -0.16888E-03 24883   0.196E-01    0.551E-01
DAV:  37    -0.664365004744E+03    0.34283E-03   -0.20970E-03 25079   0.290E-01    0.507E-01
DAV:  38    -0.664365775686E+03   -0.77094E-03   -0.50150E-03 23780   0.387E-01    0.415E-01
DAV:  39    -0.664364815368E+03    0.96032E-03   -0.26369E-03 26340   0.219E-01    0.329E-01
DAV:  40    -0.664364459038E+03    0.35633E-03   -0.22944E-03 26050   0.302E-01    0.181E-01
DAV:  41    -0.664364474645E+03   -0.15607E-04   -0.74617E-04 25420   0.131E-01    0.157E-01
DAV:  42    -0.664364543714E+03   -0.69070E-04   -0.35571E-04 23858   0.107E-01    0.151E-01
DAV:  43    -0.664364541501E+03    0.22134E-05   -0.62282E-05 21084   0.434E-02    0.150E-01
DAV:  44    -0.664364440857E+03    0.10064E-03   -0.14398E-04 14111   0.649E-02    0.932E-02
DAV:  45    -0.664364409791E+03    0.31065E-04   -0.28283E-04 20812   0.717E-02    0.424E-02
DAV:  46    -0.664364411972E+03   -0.21804E-05   -0.74891E-05 18410   0.427E-02    0.402E-02
DAV:  47    -0.664364408211E+03    0.37612E-05   -0.91305E-06  9860   0.261E-02
   1 F= -.66436441E+03 E0= -.66431608E+03  d E =-.966476E-01
```

This is critic2's table, with the atoms in order of atomic number. Volumes are in bohr³, each of 0.14818 Å³. The last column has the valence electrons in each basin, and the columns cp, ncp and mult, which label the sites, aren't used. Nor are Pop and Lap, the sums of the whole density and its Laplacian, which the cusps spoil.

```
* Integrated atomic properties
# Integrable properties 1 to 4
# Id   cp   ncp   Name  Z   mult     Volume            Pop             Lap          electrons
  1    1    1      Pd   46  --   9.93806823E+01  4.42616693E+01  1.09200821E-02  1.79995430E+01
  2    2    2      Pd   46  --   9.70209761E+01  4.57119335E+01 -4.55917925E-01  1.80633895E+01
  3    3    3      Pd   46  --   9.99571308E+01  4.43426444E+01  1.10205341E-01  1.80270970E+01
  4    4    4      Pd   46  --   9.96541065E+01  4.42651241E+01  2.46889890E-01  1.80020025E+01
  5    5    5      Pd   46  --   1.00504161E+02  4.44409151E+01 -2.57003869E-01  1.80346552E+01
  6    6    6      Pd   46  --   9.61780445E+01  4.46153964E+01  9.94661583E-02  1.80616596E+01
  7    7    7      Os   76  --   9.39625962E+01  9.11617721E+01  6.45866957E-03  1.59953719E+01
  8    8    8      Os   76  --   9.24992927E+01  7.88610044E+01  6.31134742E-02  1.59541850E+01
  9    9    9      Os   76  --   9.46472166E+01  7.13799915E+01  3.46330166E-02  1.60148765E+01
  10   10   10     Os   76  --   9.44241203E+01  7.44589451E+01  5.82114487E-04  1.60008406E+01
  11   11   11     Os   76  --   9.25639260E+01  7.17075484E+01  5.85252555E-02  1.59567529E+01
  12   12   12     Os   76  --   9.39644927E+01  7.00809249E+01  2.58720957E-03  1.59962038E+01
  13   13   13     Os   76  --   9.44618644E+01  7.20440250E+01 -8.29575154E-02  1.60018648E+01
  14   14   14     Os   76  --   9.45606754E+01  7.78736082E+01  1.96725734E-02  1.60127358E+01
  15   15   15     Os   76  --   9.74130690E+01  7.09603023E+01  2.86977478E-01  1.59411191E+01
  16   16   16     Os   76  --   9.63156103E+01  7.06034952E+01 -1.44151954E-01  1.59377040E+01
------------------------------------------------------------------------------------------------
  Sum                            1.53750796E+03  1.01676930E+03 -4.04093425E-12  2.68000001E+02
```

critic2 took 1.8 s, reading the grids included, with 16 threads (AMD EPYC).

The basins hold 268.000 of the cell's 268 valence electrons, and fill 227.84 of its 227.84 Å³. An atom's charge is the valence count that the calculation gives it, less the electrons N in its basin. Its radius is that of a sphere of the basin's volume.

| Site | Atoms | Fractional position | Valence | N | Charge (e) | Volume (Å³) | Radius (Å) |
| --- | --- | --- | --- | --- | --- | --- | --- |
| Pd1 | 1 | 0.113 0.556 0.669 | 18 | 18.000 | 0.000 | 14.73 | 1.52 |
| Pd2 | 1 | 0.360 0.180 0.539 | 18 | 18.063 | -0.063 | 14.38 | 1.51 |
| Pd3 | 1 | 0.736 0.868 0.604 | 18 | 18.027 | -0.027 | 14.81 | 1.52 |
| Pd4 | 1 | 0.489 0.244 0.733 | 18 | 18.002 | -0.002 | 14.77 | 1.52 |
| Pd5 | 1 | 0.866 0.933 0.798 | 18 | 18.035 | -0.035 | 14.89 | 1.53 |
| Pd6 | 1 | 0.576 0.288 0.864 | 18 | 18.062 | -0.062 | 14.25 | 1.50 |
| Os1 | 1 | 0.447 0.723 0.170 | 16 | 15.995 | +0.005 | 13.92 | 1.49 |
| Os2 | 1 | 0.657 0.329 0.986 | 16 | 15.954 | +0.046 | 13.71 | 1.48 |
| Os3 | 1 | 0.365 0.682 0.047 | 16 | 16.015 | -0.015 | 14.03 | 1.50 |
| Os4 | 1 | 0.739 0.370 0.109 | 16 | 16.001 | -0.001 | 13.99 | 1.49 |
| Os5 | 1 | 0.610 0.805 0.415 | 16 | 15.957 | +0.043 | 13.72 | 1.48 |
| Os6 | 1 | 0.821 0.410 0.231 | 16 | 15.996 | +0.004 | 13.92 | 1.49 |
| Os7 | 1 | 0.528 0.764 0.292 | 16 | 16.002 | -0.002 | 14.00 | 1.50 |
| Os8 | 1 | 0.903 0.451 0.354 | 16 | 16.013 | -0.013 | 14.01 | 1.50 |
| Os9 | 1 | 0.983 0.492 0.475 | 16 | 15.941 | +0.059 | 14.44 | 1.51 |
| Os10 | 1 | 0.284 0.642 0.926 | 16 | 15.938 | +0.062 | 14.27 | 1.50 |

For an error bar the charges were found again in r²SCAN with lighter settings: 500 eV, a 10×10×1 mesh, a grid of 36×36×432 points and no rVV10.

```
* Integrated atomic properties
# Integrable properties 1 to 4
# Id   cp   ncp   Name  Z   mult     Volume            Pop             Lap          electrons
  1    1    1      Pd   46  --   9.93967538E+01  1.14813600E+02 -9.46252101E+00  1.80018018E+01
  2    2    2      Pd   46  --   9.70084779E+01  4.48597395E+01  5.30297187E-01  1.80614247E+01
  3    3    3      Pd   46  --   1.00007756E+02  4.49381030E+01  5.37357422E+00  1.80291715E+01
  4    4    4      Pd   46  --   9.96685173E+01  4.50225976E+01  3.90657313E+00  1.80040853E+01
  5    5    5      Pd   46  --   1.00540841E+02  4.47575833E+01  5.73188595E-02  1.80336103E+01
  6    6    6      Pd   46  --   9.60970580E+01  4.47849293E+01 -1.99497480E-01  1.80589669E+01
  7    7    7      Os   76  --   9.39771857E+01  7.24592290E+01  4.29244526E-02  1.59958036E+01
  8    8    8      Os   76  --   9.24664685E+01  8.16358725E+01 -1.05369070E-03  1.59532758E+01
  9    9    9      Os   76  --   9.46708662E+01  6.89607036E+01 -5.21666147E-01  1.60149847E+01
  10   10   10     Os   76  --   9.44360187E+01  7.21599288E+01  2.24756599E-01  1.60023925E+01
  11   11   11     Os   76  --   9.25288604E+01  7.37148659E+01  1.19780136E-01  1.59554685E+01
  12   12   12     Os   76  --   9.39706356E+01  7.56882696E+01 -3.99274617E-02  1.59960636E+01
  13   13   13     Os   76  --   9.44621973E+01  6.97982599E+01  1.53679616E-01  1.60029197E+01
  14   14   14     Os   76  --   9.45707426E+01  7.43555409E+01 -1.18424197E-01  1.60119767E+01
  15   15   15     Os   76  --   9.73891468E+01  7.00963190E+01  8.72775297E-02  1.59406798E+01
  16   16   16     Os   76  --   9.63164391E+01  8.13168184E+01 -1.53091751E-01  1.59373803E+01
------------------------------------------------------------------------------------------------
  Sum                            1.53750796E+03  1.07936236E+03 -1.68098868E-12  2.68000006E+02
```

critic2 took 1.5 s, reading the grids included, with 16 threads (AMD EPYC).

The error bar is the size of the change in each element's mean. It covers the settings, but neither the functional nor the choice of how to divide space.

| Element | First run (e) | Lighter settings (e) | ± |
| --- | --- | --- | --- |
| Os | +0.019 | +0.019 | 0.000 |
| Pd | -0.031 | -0.032 | 0.000 |

Hirshfeld's rule divides space otherwise. It shares the density at each point among the atoms in proportion to their free, neutral densities, and usually gives smaller charges. Here it was applied to the smooth valence density of the first run.

```
* Integrated atomic properties
# Integrable properties 1 to 4
# Id   cp   ncp   Name  Z   mult     Volume            Pop             Lap          electrons
  1    1    1      Pd   46  --   9.93691821E+01  4.42612929E+01 -2.92803705E-04  1.79992041E+01
  2    2    2      Pd   46  --   9.37820991E+01  4.55458682E+01 -6.02899535E-01  1.78955164E+01
  3    3    3      Pd   46  --   9.95469610E+01  4.43272901E+01 -2.51042386E-02  1.80117150E+01
  4    4    4      Pd   46  --   9.96274968E+01  4.42643113E+01 -1.83898739E-03  1.80011210E+01
  5    5    5      Pd   46  --   9.99500435E+01  4.44201714E+01 -3.28748197E-02  1.80139537E+01
  6    6    6      Pd   46  --   9.30278651E+01  4.44463196E+01 -6.28313465E-01  1.78905495E+01
  7    7    7      Os   76  --   9.40305629E+01  9.11657178E+01 -1.72056566E-02  1.59993127E+01
  8    8    8      Os   76  --   9.31207171E+01  7.88980677E+01  2.60575231E-02  1.59912295E+01
  9    9    9      Os   76  --   9.44763383E+01  7.13700651E+01 -5.05922738E-03  1.60049475E+01
  10   10   10     Os   76  --   9.43960158E+01  7.44575904E+01  6.76914316E-03  1.59994852E+01
  11   11   11     Os   76  --   9.31647410E+01  7.17415930E+01  3.53924417E-02  1.59907580E+01
  12   12   12     Os   76  --   9.40228205E+01  7.00841705E+01  1.41870734E-02  1.59994597E+01
  13   13   13     Os   76  --   9.44217956E+01  7.20419905E+01  1.15316722E-03  1.59998337E+01
  14   14   14     Os   76  --   9.44017035E+01  7.78643622E+01 -1.42742265E-02  1.60034909E+01
  15   15   15     Os   76  --   1.00631563E+02  7.11166292E+01  6.04333308E-01  1.60993025E+01
  16   16   16     Os   76  --   9.95380593E+01  7.07638603E+01  6.39970304E-01  1.61001221E+01
------------------------------------------------------------------------------------------------
  Sum                            1.53750796E+03  1.01676930E+03  7.22545357E-11  2.68000001E+02
```

critic2 took 6.7 s, reading the grids included, with 16 threads (AMD EPYC).

| Element | Valence | Mean N | Hirshfeld charge (e) | Bader charge (e) |
| --- | --- | --- | --- | --- |
| Os | 16 | 16.019 | -0.019 | +0.019 |
| Pd | 18 | 17.969 | +0.031 | -0.031 |

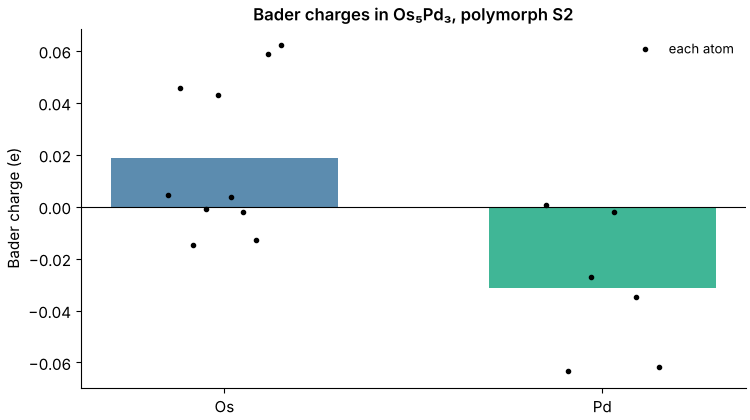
The Bader charge of each atom (dots) and each element's mean (bars).

Neighbours are pairs with no third atom in the sphere that they span, and within 1.2 times either atom's nearest distance, with each distance scaled by the two covalent radii. A contact with under a fifth of the density of the densest one between the same elements is left out, as is one whose line dips twice. Along each pair's straight line the density of all electrons was interpolated, and its least value found. That lies close to the bond critical point of an unbent bond. It is low where closed shells touch, and higher where electrons are shared. Its place divides the distance into two radii.

| Pair | Distance (Å) | In the cell | Least density (e/Å³) | First radius (Å) | Second radius (Å) |
| --- | --- | --- | --- | --- | --- |
| Os10–Os2 | 2.626 | 3 | 0.554 | 1.31 | 1.31 |
| Os5–Os9 | 2.632 | 3 | 0.546 | 1.32 | 1.32 |
| Os1–Os6 | 2.667 | 3 | 0.510 | 1.33 | 1.33 |
| Os1–Os4 | 2.670 | 3 | 0.507 | 1.33 | 1.33 |
| Os5–Os8 | 2.670 | 3 | 0.507 | 1.33 | 1.33 |
| Os6–Os7 | 2.670 | 3 | 0.507 | 1.33 | 1.33 |
| Os2–Os3 | 2.674 | 3 | 0.503 | 1.34 | 1.34 |
| Os3–Os4 | 2.681 | 3 | 0.496 | 1.34 | 1.34 |
| Os7–Os8 | 2.682 | 3 | 0.494 | 1.34 | 1.34 |
| Os1–Os1 | 2.735 | 3 | 0.446 | 1.37 | 1.37 |
| Os2–Os2 | 2.735 | 3 | 0.447 | 1.37 | 1.37 |
| Os3–Os3 | 2.735 | 3 | 0.446 | 1.37 | 1.37 |
| Os4–Os4 | 2.735 | 3 | 0.446 | 1.37 | 1.37 |
| Os5–Os5 | 2.735 | 3 | 0.446 | 1.37 | 1.37 |
| Os6–Os6 | 2.735 | 3 | 0.446 | 1.37 | 1.37 |
| Os7–Os7 | 2.735 | 3 | 0.446 | 1.37 | 1.37 |
| Os8–Os8 | 2.735 | 3 | 0.446 | 1.37 | 1.37 |
| Os9–Os9 | 2.735 | 3 | 0.447 | 1.37 | 1.37 |
| Os10–Os10 | 2.735 | 3 | 0.447 | 1.37 | 1.37 |
| Os10–Pd6 | 2.718 | 3 | 0.383 | 1.36 | 1.36 |
| Os9–Pd2 | 2.753 | 3 | 0.355 | 1.38 | 1.38 |
| Pd1–Pd1 | 2.735 | 3 | 0.304 | 1.37 | 1.37 |
| Pd2–Pd2 | 2.735 | 3 | 0.307 | 1.37 | 1.37 |
| Pd3–Pd3 | 2.735 | 3 | 0.305 | 1.37 | 1.37 |
| Pd4–Pd4 | 2.735 | 3 | 0.303 | 1.37 | 1.37 |
| Pd5–Pd5 | 2.735 | 3 | 0.305 | 1.37 | 1.37 |
| Pd6–Pd6 | 2.735 | 3 | 0.307 | 1.37 | 1.37 |
| Pd1–Pd4 | 2.766 | 3 | 0.287 | 1.38 | 1.38 |
| Pd1–Pd3 | 2.770 | 3 | 0.284 | 1.39 | 1.39 |
| Pd2–Pd3 | 2.775 | 3 | 0.282 | 1.39 | 1.39 |
| Pd4–Pd5 | 2.780 | 3 | 0.279 | 1.39 | 1.39 |
| Pd5–Pd6 | 2.780 | 3 | 0.280 | 1.39 | 1.39 |

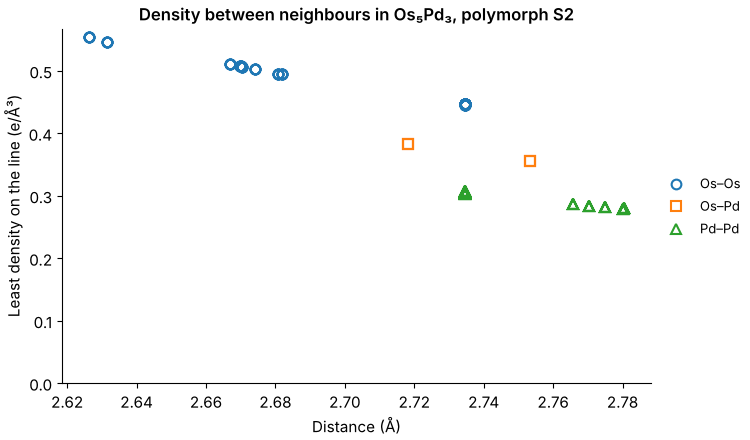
The least electron density on the straight line between each pair of neighbours, against their distance.

This is the density in e/Å³ along the densest contact of each pair of elements, against the share of the way from the first atom to the second.

| Share | Os–Os, 2.63 Å | Os–Pd, 2.72 Å | Pd–Pd, 2.73 Å |
| --- | --- | --- | --- |
| 0.15 | 26.7 | 23.3 | 14.7 |
| 0.20 | 9.85 | 8.82 | 8.16 |
| 0.25 | 4.51 | 3.92 | 3.71 |
| 0.30 | 2.14 | 1.79 | 1.66 |
| 0.35 | 1.15 | 0.914 | 0.821 |
| 0.40 | 0.75 | 0.563 | 0.477 |
| 0.45 | 0.593 | 0.422 | 0.343 |
| 0.50 | 0.554 | 0.383 | 0.307 |
| 0.55 | 0.599 | 0.413 | 0.343 |
| 0.60 | 0.761 | 0.539 | 0.477 |
| 0.65 | 1.16 | 0.872 | 0.821 |
| 0.70 | 2.15 | 1.7 | 1.66 |
| 0.75 | 4.51 | 3.73 | 3.71 |
| 0.80 | 9.83 | 8.15 | 8.16 |
| 0.85 | 26.7 | 14.6 | 14.7 |

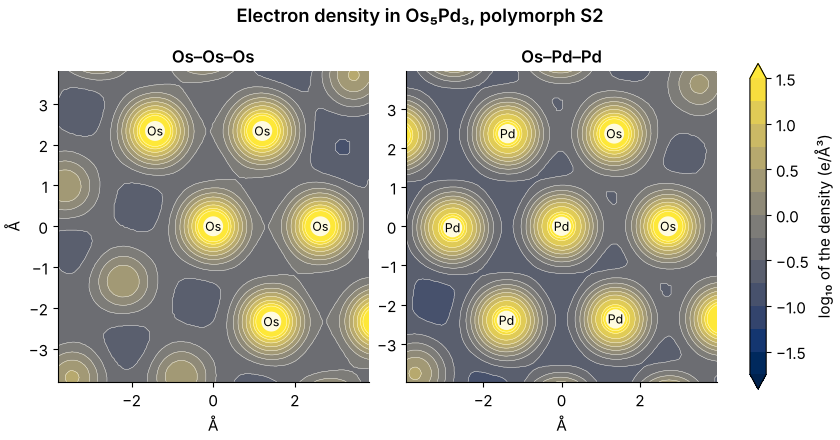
The density of all electrons in planes through Os–Os–Os and Os–Pd–Pd, with contours a quarter of a decade apart. Atoms within 0.35 Å of a plane are labelled.

The electron localisation function, ELF, is near 1 where electrons pair, 0.5 in a uniform gas, and near 0 between closed shells. It was found from the smooth valence orbitals on a grid of 16×16×216 points, so it is only qualitative near a nucleus, and means nothing inside the cores. These are its values along the same lines.

| Share | Os–Os | Os–Pd | Pd–Pd |
| --- | --- | --- | --- |
| 0.25 | 0.66 | 0.64 | 0.59 |
| 0.30 | 0.49 | 0.46 | 0.45 |
| 0.35 | 0.36 | 0.32 | 0.31 |
| 0.40 | 0.35 | 0.27 | 0.23 |
| 0.45 | 0.40 | 0.28 | 0.20 |
| 0.50 | 0.44 | 0.30 | 0.18 |
| 0.55 | 0.41 | 0.28 | 0.20 |
| 0.60 | 0.36 | 0.26 | 0.23 |
| 0.65 | 0.37 | 0.31 | 0.31 |
| 0.70 | 0.49 | 0.43 | 0.45 |
| 0.75 | 0.66 | 0.57 | 0.59 |

| Pair | Mean ELF where the density is least |
| --- | --- |
| Os–Os | 0.41 |
| Os–Pd | 0.29 |
| Pd–Pd | 0.19 |

Its maxima above 0.6 that lie over 0.45 Å from every nucleus mark bonding pairs, lone pairs, or the closed outer shell of an anion or a cation. One this close to a heavy atom can lie inside its core. In a void with almost no density the function is unreliable. This is the highest beside each site.

| Nearest site | ELF | Fractional position | Distance (Å) | Next nearest | Its distance (Å) |
| --- | --- | --- | --- | --- | --- |
| Pd2 | 0.68 | 0.250 0.250 0.546 | 0.50 | Pd3 | 2.44 |
| Pd4 | 0.68 | 0.375 0.312 0.741 | 0.51 | Pd5 | 2.43 |
| Pd1 | 0.67 | 0.000 0.625 0.676 | 0.51 | Pd4 | 2.43 |
| Pd6 | 0.67 | 0.750 0.375 0.856 | 0.49 | Pd5 | 2.48 |
| Pd3 | 0.67 | 0.625 0.938 0.611 | 0.50 | Pd1 | 2.44 |
| Pd5 | 0.67 | 0.938 0.875 0.787 | 0.51 | Pd4 | 2.36 |

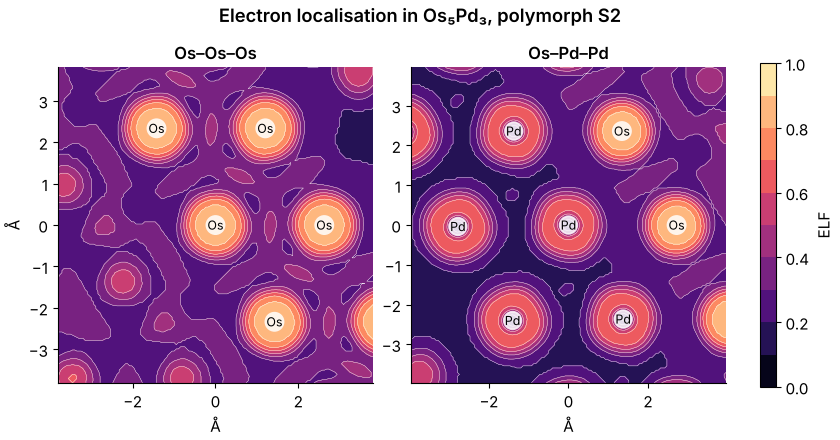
The electron localisation function of the valence electrons in planes through Os–Os–Os and Os–Pd–Pd. Atoms within 0.35 Å of a plane are labelled, and values inside their cores mean nothing. Any specks or ragged edges where the density is low are numerical noise.

VASP averages an electron's electrostatic energy in the smooth density over a small sphere round each nucleus. Between atoms of one element, a lower energy tends to bind the core electrons more tightly. It isn't a core level, which also feels exchange and correlation, and the true shape of the atom's own shells inside its sphere. So calculated core levels can split by more or less. These are VASP's values in eV, with the atoms in order of atomic number.

```
 average (electrostatic) potential at core
       1 -90.7681       2 -91.1331       3 -90.7550       4 -90.7460       5 -90.7438
       6 -91.2096       7 -93.0936       8 -93.1816       9 -93.0386      10 -93.0854
      11 -93.1468      12 -93.0926      13 -93.0840      14 -93.0519      15 -92.9434
      16 -93.0320
```

| Site | Energy at the core (eV) | Below the element's mean (eV) | Madelung potential of the Bader charges (V) |
| --- | --- | --- | --- |
| Pd1 | -90.768 | -0.12 | – |
| Pd2 | -91.133 | +0.24 | -2.50 |
| Pd3 | -90.755 | -0.14 | -5.15 |
| Pd4 | -90.746 | -0.15 | -5.96 |
| Pd5 | -90.744 | -0.15 | -5.25 |
| Pd6 | -91.210 | +0.32 | -2.45 |
| Os1 | -93.094 | +0.02 | +3.68 |
| Os2 | -93.182 | +0.11 | +3.09 |
| Os3 | -93.039 | -0.04 | +3.71 |
| Os4 | -93.085 | +0.01 | – |
| Os5 | -93.147 | +0.07 | +2.90 |
| Os6 | -93.093 | +0.02 | +3.64 |
| Os7 | -93.084 | +0.01 | +3.49 |
| Os8 | -93.052 | -0.02 | +3.55 |
| Os9 | -92.943 | -0.13 | +0.60 |
| Os10 | -93.032 | -0.04 | +0.74 |

The Madelung potentials are Ewald sums over point charges at the other nuclei. A higher one binds electrons more tightly, but it leaves out the atom's own charge and the shapes of its neighbours, so it need not follow small shifts. Their energy, E = ½ Σ qV, is 0.03 eV per atom with the Bader charges.

## Ideal strength of Os5Pd3, polymorph S2

The ideal strength is the highest stress that a perfect crystal bears before it gives way. A real one fails at its flaws far sooner, but the ideal strength sets the limit, and shows which bonds go first and whether shear or tension is the easier way to fail.

The settings and the unstrained structure are those of the elastic constants: VASP with plane waves up to 600 eV and r²SCAN+rVV10, in a cell of 16 atoms with a 17×17×2 k-mesh. In this calculation the cell at rest has no gap, so every cell's levels are filled by linear tetrahedra, whether or not its distortion opens one. There is no spin polarisation or spin–orbit coupling. A load is applied in steps, each to the last one's relaxed cell. One strain is imposed, and the other five and the atoms relax until those stresses match the unstrained cell's, to forces under 10 meV/Å, or 20 after eight points. A relaxation starts from a guess in the open learned potential PET-OMat, where that stays near the start. That guess could break a bond too soon, so where the stress falls by over 3% straight after its highest, the step is done again without it. A load ends once its stress has fallen by about 2% from its highest, or after twelve steps, or at a step that doesn't settle. So only the first peak is found, which may be a slip or a change of structure rather than a fracture. The first pull is across the most widely spaced planes. The cell keeps whatever symmetry the load leaves it, so a weaker way of failing that breaks that symmetry, or needs a larger cell, would be missed. The numbers of k-points and of points in the Fourier grids stay as they were, so along a stretch the k-mesh gets finer and the grids coarser.

For each point the listings have VASP's last cycle, its energy in eV and its stress, and then the largest force. The stress is in kbar, in the order xx, yy, zz, xy, yz, zx, and is positive in compression. In the tables it is multiplied by −0.1 and resolved on the load. It is the true stress, and the strain is the engineering one. The unstrained cell keeps a stress of 1.084 1.084 1.107 0.000 0.000 0.000 GPa, with tension positive and in the order xx, yy, zz, yz, xz, xy. Indices are the conventional cell's, and Cartesian directions refer to the frame that has x along a and z along c. The unstrained cell's last point was:

```
DAV:  14    -0.664201483857E+03    0.19514E-07   -0.10456E-06 29140   0.747E-03
   1 F= -.66420148E+03 E0= -.66420148E+03  d E =0.000000E+00
  in kB     -10.84125   -10.84125   -11.07259     0.00000     0.00000     0.00000
```

The last point's cell, and its atoms' positions in Å and forces in eV/Å, follow. The atoms are in the order 6 Pd and 10 Os.

(This output is printed above, under “Compression and biaxial strain of Os5Pd3, polymorph S2”.)

### The pull along [0 0 −1]

In Cartesian axes the pull is along (0.00, 0.00, 1.00). Each step adds a strain of 3% to the last cell.

Step 1:

```
point 1
DAV:  63    -0.663940590381E+03    0.22893E-05   -0.54027E-06 30600   0.175E-02
   1 F= -.66394059E+03 E0= -.66394059E+03  d E =0.000000E+00
  in kB      -9.04014    -9.04014  -129.94241     0.00000    -0.00000    -0.00000
  largest force 27.4 meV/Å
point 2
DAV:  23    -0.663940905595E+03    0.64230E-06   -0.17927E-06 31430   0.829E-03
   1 F= -.66394091E+03 E0= -.66394091E+03  d E =0.000000E+00
  in kB     -10.33713   -10.33713  -128.20403     0.00000    -0.00000     0.00000
  largest force 6.7 meV/Å
```

The last point's cell, positions and forces are:

```
  volume of cell :      231.93
      direct lattice vectors                 reciprocal lattice vectors
    -2.719884120 -0.000000000  0.000000000    -0.367662722 -0.212270172  0.018415759
     1.359942060 -2.355488744 -0.000000000     0.000000000 -0.424540343  0.009207880
     1.359942060  0.785162915 36.200878900     0.000000000  0.000000000  0.027623639

 POSITION                                       TOTAL-FORCE (eV/Angst)
 -----------------------------------------------------------------------------------
      1.35994     -0.78516     24.18777        -0.000000     -0.000000     -0.000282
      0.00000     -0.00000     19.39641        -0.000000      0.000000      0.003554
     -0.00000     -1.57033     21.79598         0.000000     -0.000000     -0.003694
     -0.00000      0.00000     26.57027        -0.000000     -0.000000     -0.002851
     -0.00000     -1.57033     28.97542         0.000000      0.000000      0.006717
     -0.00000      0.00000     31.38075         0.000000     -0.000000     -0.003802
      0.00000     -1.57033      6.17834        -0.000000     -0.000000     -0.002892
      0.00000      0.00000     35.79425        -0.000000      0.000000      0.000229
      0.00000     -1.57033      1.78400        -0.000000      0.000000      0.003496
     -1.35994     -0.78516      3.99057        -0.000000     -0.000000     -0.000440
      0.00000     -1.57033     14.94067        -0.000000      0.000000      0.001125
     -1.35994     -0.78516      8.35916         0.000000      0.000000      0.001452
     -0.00000     -1.57033     10.54576         0.000000     -0.000000     -0.000510
     -1.35994     -0.78516     12.75368        -0.000000     -0.000000     -0.001474
     -1.35994     -0.78516     17.07294        -0.000000      0.000000      0.000743
      1.35994     -0.78516     33.66570        -0.000000     -0.000000     -0.001369
 -----------------------------------------------------------------------------------
    total drift:                                0.000038      0.000042     -0.001534
```

Step 2:

```
point 1
DAV:  41    -0.663239719442E+03    0.20273E-05   -0.45087E-05 57680   0.372E-02
   1 F= -.66323972E+03 E0= -.66323972E+03  d E =0.000000E+00
  in kB      -6.03528    -6.03528  -212.33720     0.00000    -0.00000    -0.00000
  largest force 27.4 meV/Å
point 2
DAV:  23    -0.663239064574E+03    0.59164E-06   -0.22980E-06 36780   0.101E-02
   1 F= -.66323906E+03 E0= -.66323906E+03  d E =0.000000E+00
  in kB     -12.31817   -12.31817  -213.97082    -0.00000    -0.00000    -0.00000
  largest force 28.1 meV/Å
point 3
DAV:  22    -0.663239407622E+03    0.77879E-06   -0.38455E-06 33360   0.983E-03
   1 F= -.66323941E+03 E0= -.66323941E+03  d E =0.000000E+00
  in kB     -11.84135   -11.84135  -211.90868    -0.00000    -0.00000    -0.00000
  largest force 12.5 meV/Å
point 4
DAV:  23    -0.663239536901E+03   -0.41997E-06   -0.14895E-06 31630   0.779E-03
   1 F= -.66323954E+03 E0= -.66323954E+03  d E =0.000000E+00
  in kB     -10.17536   -10.17536  -209.94499    -0.00000    -0.00000    -0.00000
  largest force 2.3 meV/Å
```

The last point's cell, positions and forces are:

```
  volume of cell :      236.87
      direct lattice vectors                 reciprocal lattice vectors
    -2.708404753 -0.000000029  0.000000002    -0.369221030 -0.213169867  0.017879378
     1.354202402 -2.345547306  0.000000001     0.000000005 -0.426339725  0.008939689
     1.354202402  0.781849154 37.286905298     0.000000000  0.000000000  0.026819067

 POSITION                                       TOTAL-FORCE (eV/Angst)
 -----------------------------------------------------------------------------------
      1.35420     -0.78185     24.87829        -0.000000     -0.000000     -0.000588
      0.00000      0.00000     19.79771        -0.000000     -0.000000     -0.001851
      0.00000     -1.56370     22.34259        -0.000000     -0.000000     -0.000236
      0.00000      0.00000     27.40411        -0.000000     -0.000000     -0.002288
      0.00000     -1.56370     29.95620        -0.000000     -0.000000     -0.001167
      0.00000      0.00000     32.49929         0.000000      0.000000      0.001173
      0.00000     -1.56370      6.38335         0.000000      0.000000      0.001154
      0.00000      0.00000     37.00085         0.000000      0.000000      0.001526
      0.00000     -1.56370      1.93031        -0.000000     -0.000000     -0.000579
     -1.35420     -0.78185      4.16847         0.000000      0.000000      0.001030
      0.00000     -1.56370     15.25775         0.000000      0.000000      0.000116
     -1.35420     -0.78185      8.59002        -0.000000     -0.000000     -0.000468
      0.00000     -1.56370     10.80246         0.000000      0.000000      0.001247
     -1.35420     -0.78185     13.04254         0.000000      0.000000      0.000947
     -1.35420     -0.78185     17.40717         0.000000      0.000000      0.000002
      1.35420     -0.78185     34.85235        -0.000000     -0.000000     -0.000020
 -----------------------------------------------------------------------------------
    total drift:                               -0.000028     -0.000021      0.001380
```

Step 3:

```
point 1
DAV:  56    -0.662245511857E+03    0.14218E-06   -0.44984E-06 31420   0.121E-02
   1 F= -.66224551E+03 E0= -.66224551E+03  d E =0.000000E+00
  in kB      -7.85709    -7.85709  -257.66885     0.00000    -0.00000    -0.00000
  largest force 46.0 meV/Å
point 2
DAV:  29    -0.662246448435E+03   -0.26921E-08   -0.34760E-07 29360   0.426E-03
   1 F= -.66224645E+03 E0= -.66224645E+03  d E =0.000000E+00
  in kB     -10.40269   -10.40269  -251.84894     0.00000    -0.00000     0.00000
  largest force 3.8 meV/Å
```

The last point's cell, positions and forces are:

```
  volume of cell :      242.61
      direct lattice vectors                 reciprocal lattice vectors
    -2.700782564  0.000000000 -0.000000000    -0.370263054 -0.213771474  0.017358619
     1.350391282 -2.338946311  0.000000001    -0.000000000 -0.427542948  0.008679310
     1.350391282  0.779648787 38.405512500     0.000000000  0.000000000  0.026037929

 POSITION                                       TOTAL-FORCE (eV/Angst)
 -----------------------------------------------------------------------------------
      1.35039     -0.77965     25.59427        -0.000000     -0.000000     -0.003756
      0.00000      0.00000     20.13149        -0.000000     -0.000000     -0.000955
     -0.00000     -1.55930     22.90100         0.000000      0.000000      0.000989
      0.00000      0.00000     28.26415        -0.000000      0.000000      0.002141
      0.00000     -1.55930     30.98444        -0.000000     -0.000000     -0.000522
     -0.00000      0.00000     33.72217         0.000000     -0.000000     -0.000532
      0.00000     -1.55930      6.59954         0.000000      0.000000      0.000973
     -0.00000      0.00000     38.28539        -0.000000     -0.000000     -0.001539
      0.00000     -1.55930      2.11026         0.000000     -0.000000     -0.001620
     -1.35039     -0.77965      4.36833        -0.000000      0.000000      0.001482
      0.00000     -1.55930     15.53939        -0.000000     -0.000000     -0.002304
     -1.35039     -0.77965      8.82052        -0.000000     -0.000000     -0.001797
     -0.00000     -1.55930     11.04880        -0.000000     -0.000000     -0.001195
     -1.35039     -0.77965     13.30900         0.000000      0.000000      0.002243
     -1.35039     -0.77965     17.69719         0.000000      0.000000      0.003637
      1.35039     -0.77965     36.12690         0.000000      0.000000      0.002756
 -----------------------------------------------------------------------------------
    total drift:                               -0.000076     -0.000045     -0.002481
```

Step 4:

```
point 1
DAV:  83    -0.660877575017E+03    0.33345E-05   -0.81875E-06 31330   0.173E-02
   1 F= -.66087758E+03 E0= -.66087758E+03  d E =0.000000E+00
  in kB     -46.18053   -46.18053  -365.19105     0.00000    -0.00000    -0.00000
  largest force 634.5 meV/Å
point 2
DAV:  25    -0.661059785758E+03    0.58834E-06   -0.32209E-06 37480   0.100E-02
   1 F= -.66105979E+03 E0= -.66105979E+03  d E =0.000000E+00
  in kB      -9.96322    -9.96322  -314.02640     0.00000    -0.00000    -0.00000
  largest force 224.0 meV/Å
point 3
DAV:  25    -0.661172514909E+03    0.59605E-07   -0.23518E-06 33910   0.927E-03
   1 F= -.66117251E+03 E0= -.66117251E+03  d E =0.000000E+00
  in kB      -3.26281    -3.26281  -273.89121     0.00000    -0.00000    -0.00000
  largest force 209.0 meV/Å
point 4
DAV:  23    -0.661286769118E+03   -0.49026E-06   -0.58808E-06 46050   0.155E-02
   1 F= -.66128677E+03 E0= -.66128677E+03  d E =0.000000E+00
  in kB       1.48785     1.48785  -233.68455     0.00000    -0.00000    -0.00000
  largest force 241.5 meV/Å
point 5
DAV:  25    -0.661410768879E+03    0.45394E-06   -0.19073E-06 30120   0.803E-03
   1 F= -.66141077E+03 E0= -.66141077E+03  d E =0.000000E+00
  in kB      -5.05538    -5.05538  -192.83566    -0.00000    -0.00000     0.00000
  largest force 280.4 meV/Å
point 6
DAV:  24    -0.661515764894E+03    0.34636E-06   -0.37308E-06 37320   0.126E-02
   1 F= -.66151576E+03 E0= -.66151576E+03  d E =0.000000E+00
  in kB     -17.41274   -17.41274  -159.81548     0.00000    -0.00000    -0.00000
  largest force 417.5 meV/Å
point 7
DAV:  26    -0.661613316274E+03   -0.20142E-06   -0.84881E-07 30070   0.594E-03
   1 F= -.66161332E+03 E0= -.66161332E+03  d E =0.000000E+00
  in kB     -33.16799   -33.16799  -129.38434     0.00000    -0.00000     0.00000
  largest force 402.5 meV/Å
point 8
DAV:  30    -0.661666492684E+03   -0.99826E-08   -0.35297E-06 44490   0.108E-02
   1 F= -.66166649E+03 E0= -.66166649E+03  d E =0.000000E+00
  in kB       1.64358     1.64358   -76.43316     0.00000    -0.00000     0.00000
  largest force 382.9 meV/Å
point 9
DAV:  27    -0.661497758655E+03   -0.34805E-06   -0.24736E-06 36050   0.100E-02
   1 F= -.66149776E+03 E0= -.66149776E+03  d E =0.000000E+00
  in kB      -9.88472    -9.88472   -70.14832     0.00000    -0.00000    -0.00000
  largest force 1925.3 meV/Å
point 10
DAV:  33    -0.661677249204E+03    0.59163E-06   -0.38934E-06 39210   0.122E-02
   1 F= -.66167725E+03 E0= -.66167725E+03  d E =0.000000E+00
  in kB     -15.09482   -15.09482   -85.47663     0.00000    -0.00000     0.00000
  largest force 262.5 meV/Å
point 11
DAV:  22    -0.661691644762E+03   -0.11130E-06   -0.28437E-06 37450   0.984E-03
   1 F= -.66169164E+03 E0= -.66169164E+03  d E =0.000000E+00
  in kB     -13.73809   -13.73809   -80.68008     0.00000    -0.00000    -0.00000
  largest force 70.8 meV/Å
point 12
DAV:  25    -0.661702496022E+03   -0.50022E-07   -0.45454E-06 40050   0.124E-02
   1 F= -.66170250E+03 E0= -.66170250E+03  d E =0.000000E+00
  in kB      -6.68598    -6.68598   -66.34888     0.00000    -0.00000    -0.00000
  largest force 152.9 meV/Å
point 13
DAV:  31    -0.661730151565E+03   -0.20860E-06   -0.18377E-06 29160   0.557E-03
   1 F= -.66173015E+03 E0= -.66173015E+03  d E =0.000000E+00
  in kB      -1.20424    -1.20424   -63.64717     0.00000    -0.00000    -0.00000
  largest force 296.6 meV/Å
point 14
DAV:  29    -0.661791821593E+03   -0.28627E-06   -0.99668E-07 30730   0.657E-03
   1 F= -.66179182E+03 E0= -.66179182E+03  d E =0.000000E+00
  in kB       1.87832     1.87832   -63.56889     0.00000    -0.00000    -0.00000
  largest force 276.5 meV/Å
point 15
DAV:  26    -0.661868488069E+03    0.23063E-06   -0.30636E-06 33100   0.894E-03
   1 F= -.66186849E+03 E0= -.66186849E+03  d E =0.000000E+00
  in kB      -5.50536    -5.50536   -77.34133     0.00000    -0.00000    -0.00000
  largest force 254.9 meV/Å
point 16
DAV:  28    -0.661966992499E+03   -0.13752E-08   -0.13273E-06 35510   0.783E-03
   1 F= -.66196699E+03 E0= -.66196699E+03  d E =0.000000E+00
  in kB      -8.81968    -8.81968   -91.38532     0.00000    -0.00000     0.00000
  largest force 227.0 meV/Å
point 17
DAV:  26    -0.662072144478E+03   -0.18693E-06   -0.14624E-06 35010   0.896E-03
   1 F= -.66207214E+03 E0= -.66207214E+03  d E =0.000000E+00
  in kB     -10.48351   -10.48351  -104.30546     0.00000    -0.00000    -0.00000
  largest force 270.1 meV/Å
point 18
DAV:  27    -0.662207857796E+03    0.55858E-07   -0.13696E-06 33640   0.823E-03
   1 F= -.66220786E+03 E0= -.66220786E+03  d E =0.000000E+00
  in kB     -11.59273   -11.59273  -116.90682    -0.00000    -0.00000     0.00000
  largest force 274.1 meV/Å
```

The last point's cell, positions and forces are:

```
  volume of cell :      252.53
      direct lattice vectors                 reciprocal lattice vectors
    -2.715013244 -0.000000000  0.000000000    -0.368322328 -0.212650995  0.016853028
     1.357506622 -2.351270441  0.000000001     0.000000000 -0.425301991  0.008426514
     1.357506622  0.783756830 39.557677900     0.000000000  0.000000000  0.025279543

 POSITION                                       TOTAL-FORCE (eV/Angst)
 -----------------------------------------------------------------------------------
      1.35751     -0.78376     27.38929        -0.000000      0.000000      0.215645
     -0.00000      0.00000     19.71795        -0.000000     -0.000000     -0.077713
      0.00000     -1.56751     25.05214         0.000000      0.000000      0.185501
      0.00000      0.00000     29.77394        -0.000000      0.000000      0.200586
     -0.00000     -1.56751     32.24590         0.000000      0.000000      0.274053
     -0.00000      0.00000     35.04053         0.000000     -0.000000     -0.122672
      0.00000     -1.56751      6.59342        -0.000000     -0.000000     -0.058363
      0.00000      0.00000     39.54531        -0.000000     -0.000000     -0.113514
     -0.00000     -1.56751      2.19254        -0.000000     -0.000000     -0.114960
     -1.35751     -0.78376      4.40454        -0.000000     -0.000000     -0.065524
      0.00000     -1.56751     15.31933        -0.000000     -0.000000     -0.025961
     -1.35751     -0.78376      8.77207         0.000000     -0.000000     -0.073081
     -0.00000     -1.56751     10.94585         0.000000     -0.000000     -0.076454
     -1.35751     -0.78376     13.14599        -0.000000     -0.000000     -0.030099
     -1.35751     -0.78376     17.42479        -0.000000     -0.000000     -0.031075
      1.35751     -0.78376     37.40437         0.000000     -0.000000     -0.086367
 -----------------------------------------------------------------------------------
    total drift:                               -0.000033     -0.000020      0.004532
```

The table follows the longest of each kind of bond that the unstrained crystal has, which are the contacts within 1.2 times an atom's nearest distance and under 1 Å longer than the sum of the covalent radii. Together, the steps are:

| strain (%) | stress (GPa) | energy (meV/atom) | volume (Å³/atom) | space group | longest Os–Os (Å) | longest Os–Pd (Å) | longest Pd–Pd (Å) |
| --- | --- | --- | --- | --- | --- | --- | --- |
| 0.00 | 1.107 | 0.00 | 14.231 | R3m | 2.735 | 2.753 | 2.780 |
| 3.00 | 12.820 | 16.29 | 14.495 | R3m | 2.720 | 2.804 | 2.873 |
| 6.09 | 20.994 | 60.12 | 14.805 | R3m | 2.732 | 2.857 | 2.993 |
| 9.27 | 25.185 | 122.19 | 15.163 | R3m | 2.746 | 2.891 | 3.178 |
| 12.55 | 11.691 | 124.60 | 15.783 | R3m | 2.715 | 2.836 | 5.560 |

At step 4 the atoms were still moving when the relaxation stopped, with a force of 274 meV/Å, so that row is no relaxed state. In the relaxed steps the other five stresses stay within 0.067 GPa of the unstrained cell's. The first step's rise in stress over its strain is 390.4 GPa. The work of a step is the mean of stress times volume at its two ends, times its logarithmic strain, summed over the components. Up to step 3 that comes to 125.9 meV per atom, against a rise in energy of 122.2.

The stress was at its highest in the last relaxed step, and the next step did not settle, so that stress, 25.18 GPa at a strain of 9.3%, is only a lower bound on this path's strength.

### All the loads

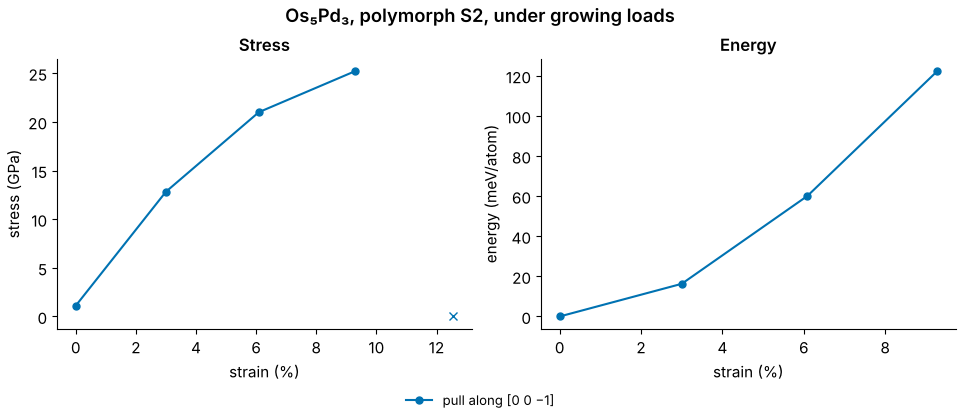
The stress (left) and the energy (right) of polymorph S2 along each load, with the other strains and the atoms relaxed at every step. A curve that ends without a peak gives only a lower bound on its strength. A cross at zero stress marks the strain of a further step, which isn't drawn since its atoms didn't settle.

No elastic tensor was obtained for this structure, so its mechanical stability is untested. The finite basis's offset could not be found, so it is still in the normal stresses. In the pull along [0 0 −1], the atoms were still moving when the last step stopped, with a force of 274 meV/Å. By then the volume had changed by +4.1% in that step, so the structure may have been changing into another. The first step of 2 further loads did not finish. These strengths are for a perfect crystal at 0 K, with its symmetry kept, and along these loads alone. The weakest direction may be another, and vibrations and flaws would lower them all. Their ranges come from the steps' size alone, and leave out the k-mesh and the functional's error.

The compression's energies put that offset at 1.10 GPa of tension, so this strength is too high by about that, or 4%.

## Vibrations at the zone centre, in DFT: polymorph S2 of Os5Pd3

### The relaxed cell

Frequencies are curvatures of the energy at its minimum, and a low one moves a lot with a small error in the structure. So the cell and the atoms were relaxed again with the settings that give the forces: r²SCAN+rVV10 in our DFT code, with projector-augmented waves up to 500 eV and a mesh of 15×15×1 k-points through Γ. All the runs here are without spin polarisation or spin–orbit coupling, so what follows holds for the unpolarised crystal only. Our DFT code's steps follow, between which the energy can also shift slightly as the basis follows the cell. The aim was forces under 0.004 eV/Å and stresses under 0.01 GPa.

| Step | Energy above the lowest (meV/atom) | Largest force component (eV/Å) | Pressure (GPa) |
| --- | --- | --- | --- |
| 1 | 0.177 | 0.0733 | -0.941 |
| 2 | 0.137 | 0.1233 | 0.027 |
| 3 | 0.003 | 0.0198 | 0.031 |
| 4 | 0.000 | 0.0023 | -0.003 |
| 5 | 0.000 | 0.0001 | 0.000 |

The volume went from 14.240 to 14.199 Å³ per atom. The total energy at rest is -9740.7743 eV per atom, which compares only with runs of the same build and settings. The space group is Cm and the point group m. The primitive cell that it returned, averaged over that symmetry, has these vectors, as rows in Å. They fix the Cartesian axes x, y and z of every tensor below:

```
-2.7306   0.0002  -0.0003
 1.3654  -2.3650   0.0000
 1.3688   0.7903  35.1818
```

The conventional cell, to whose axes a, b and c the modes' labels refer, is:

```
  4.0957    2.3646    0.0006
  1.3654   -2.3650    0.0000
 -1.3688   -0.7903  -35.1818
```

| Atom | Fractional coordinates in the primitive cell |
| --- | --- |
| Pd1 | 0.88684 0.44342 0.33116 |
| Pd2 | 0.63930 0.81965 0.46063 |
| Pd3 | 0.26260 0.13130 0.39582 |
| Pd4 | 0.51096 0.75548 0.26667 |
| Pd5 | 0.13472 0.06736 0.20167 |
| Pd6 | 0.42550 0.71275 0.13659 |
| Os1 | 0.55350 0.27675 0.82981 |
| Os2 | 0.34369 0.67185 0.01401 |
| Os3 | 0.63597 0.31798 0.95271 |
| Os4 | 0.26124 0.63062 0.89097 |
| Os5 | 0.38921 0.19461 0.58458 |
| Os6 | 0.17922 0.58961 0.76867 |
| Os7 | 0.47134 0.23567 0.70751 |
| Os8 | 0.09666 0.54833 0.64572 |
| Os9 | 0.01594 0.50797 0.52480 |
| Os10 | 0.71662 0.35831 0.07364 |

Within 0.02 Å the structure has the symmetry R3m, so a line or a tensor's entry that only Cm allows may be a remnant of the relaxation.

On the 15×15×1 k-mesh, r²SCAN+rVV10 gives this structure no gap. The levels are filled as a metal's, with a Gaussian smearing of 0.1 eV, and the frequencies can depend on both that width and the mesh. The response to an electric field wasn't calculated, as that is done here only for gaps above 0.3 eV.

### Displaced cells and force constants

Each atom that symmetry doesn't relate to an earlier one was moved by 0.015 Å, in as many directions as its site's symmetry needs, and in both senses unless symmetry turns one into the other. That takes 64 cells, where there would be 96 without symmetry. Our DFT code returned these energies in eV (at zero smearing) and forces along x, y and z in eV/Å, with the shifts in Å:

```
at rest; energy -155852.388100
Pd1 0.00007 0.00004 -0.00006
Pd2 -0.00002 -0.00001 -0.00003
Pd3 0.00003 0.00002 -0.00002
Pd4 0.00001 0.00000 0.00002
Pd5 -0.00001 0.00000 0.00004
Pd6 -0.00005 -0.00003 0.00001
Os1 -0.00007 -0.00004 0.00006
Os2 -0.00003 -0.00002 0.00002
Os3 -0.00002 -0.00001 -0.00005
Os4 0.00010 0.00006 0.00009
Os5 -0.00013 -0.00007 0.00004
Os6 0.00003 0.00002 -0.00008
Os7 -0.00013 -0.00007 -0.00006
Os8 0.00002 0.00001 0.00000
Os9 0.00004 0.00002 0.00006
Os10 0.00015 0.00009 -0.00005

Pd1 moved by -0.01500 0.00000 0.00000; energy -155852.387890
Pd1 0.02722 0.00008 -0.00027
Pd2 0.00113 -0.00003 0.00006
Pd3 -0.01447 0.00021 0.00058
Pd4 -0.01498 -0.00024 -0.00037
Pd5 0.00158 0.00005 -0.00002
Pd6 0.00002 -0.00010 -0.00001
Os1 0.00002 -0.00009 0.00008
Os2 -0.00008 0.00004 -0.00006
Os3 -0.00002 -0.00003 0.00000
Os4 0.00008 0.00009 0.00005
Os5 -0.00014 -0.00011 0.00009
Os6 -0.00013 0.00009 -0.00010
Os7 0.00004 -0.00008 -0.00003
Os8 -0.00001 -0.00001 -0.00003
Os9 -0.00034 0.00008 0.00000
Os10 0.00007 0.00006 0.00001

Pd1 moved by 0.01500 0.00000 0.00000; energy -155852.387901
Pd1 -0.02709 -0.00005 0.00015
Pd2 -0.00116 -0.00001 -0.00007
Pd3 0.01454 0.00023 0.00028
Pd4 0.01500 -0.00012 -0.00045
Pd5 -0.00160 -0.00003 0.00002
Pd6 -0.00013 0.00003 0.00004
Os1 -0.00015 0.00001 0.00003
Os2 0.00002 -0.00007 0.00010
Os3 -0.00003 0.00000 -0.00009
Os4 0.00012 0.00003 0.00013
Os5 -0.00012 -0.00004 -0.00002
Os6 0.00020 -0.00005 -0.00006
Os7 -0.00030 -0.00007 -0.00009
Os8 0.00004 0.00003 0.00002
Os9 0.00042 -0.00001 0.00011
Os10 0.00022 0.00010 -0.00012

Pd1 moved by 0.00058 0.00034 0.01498; energy -155852.386920
Pd1 -0.00075 -0.00043 -0.15587
Pd2 0.00002 0.00001 0.00103
Pd3 0.00038 0.00022 0.07817
Pd4 0.00046 0.00026 0.07681
Pd5 -0.00001 -0.00001 0.00001
Pd6 -0.00010 -0.00006 -0.00069
Os1 -0.00005 -0.00003 0.00016
Os2 -0.00003 -0.00002 0.00026
Os3 -0.00005 -0.00003 -0.00035
Os4 0.00012 0.00007 0.00011
Os5 -0.00012 -0.00007 0.00127
Os6 0.00003 0.00002 0.00002
Os7 -0.00015 -0.00009 -0.00040
Os8 0.00004 0.00003 -0.00004
Os9 0.00002 0.00001 -0.00117
Os10 0.00020 0.00012 0.00069

Pd1 moved by -0.00058 -0.00034 -0.01498; energy -155852.386935
Pd1 0.00091 0.00052 0.15567
Pd2 -0.00006 -0.00003 -0.00108
Pd3 -0.00026 -0.00015 -0.07396
Pd4 -0.00051 -0.00029 -0.08099
Pd5 0.00000 0.00000 0.00012
Pd6 0.00000 0.00000 0.00074
Os1 -0.00008 -0.00005 -0.00003
Os2 -0.00003 -0.00002 -0.00023
Os3 0.00001 0.00000 0.00026
Os4 0.00008 0.00005 0.00006
Os5 -0.00013 -0.00008 -0.00113
Os6 0.00004 0.00002 -0.00018
Os7 -0.00011 -0.00006 0.00027
Os8 -0.00001 -0.00001 0.00004
Os9 0.00006 0.00003 0.00126
Os10 0.00009 0.00005 -0.00081

Pd2 moved by -0.01500 0.00000 0.00000; energy -155852.387851
Pd1 0.00122 0.00005 -0.00014
Pd2 0.03397 -0.00014 -0.00013
Pd3 -0.01369 -0.00016 -0.00035
Pd4 0.00011 -0.00006 0.00006
Pd5 -0.00009 0.00002 0.00006
Pd6 -0.00001 0.00002 0.00001
Os1 0.00035 0.00000 0.00012
Os2 -0.00004 0.00000 -0.00001
Os3 -0.00009 -0.00003 -0.00002
Os4 -0.00005 0.00005 0.00008
Os5 -0.00586 -0.00001 0.00005
Os6 -0.00007 0.00009 -0.00019
Os7 -0.00015 -0.00008 0.00001
Os8 0.00003 -0.00008 -0.00001
Os9 -0.01570 0.00028 0.00051
Os10 0.00009 0.00006 -0.00006

Pd2 moved by 0.01500 0.00000 0.00000; energy -155852.387834
Pd1 -0.00108 0.00007 0.00002
Pd2 -0.03399 -0.00010 -0.00025
Pd3 0.01376 -0.00019 -0.00051
Pd4 -0.00009 0.00007 -0.00001
Pd5 0.00008 -0.00003 0.00000
Pd6 -0.00010 -0.00008 0.00002
Os1 -0.00048 -0.00008 -0.00002
Os2 -0.00002 -0.00003 0.00005
Os3 0.00005 0.00000 -0.00008
Os4 0.00026 0.00008 0.00011
Os5 0.00561 -0.00007 -0.00009
Os6 0.00014 -0.00003 0.00001
Os7 -0.00011 -0.00008 -0.00005
Os8 0.00000 0.00011 -0.00007
Os9 0.01578 0.00027 0.00088
Os10 0.00020 0.00010 -0.00004

Pd2 moved by 0.00058 0.00034 0.01498; energy -155852.386710
Pd1 -0.00004 -0.00002 0.00103
Pd2 -0.00139 -0.00080 -0.18234
Pd3 0.00058 0.00033 0.07035
Pd4 0.00004 0.00002 -0.00050
Pd5 -0.00002 -0.00001 0.00027
Pd6 -0.00003 -0.00002 -0.00033
Os1 -0.00008 -0.00004 0.00033
Os2 -0.00003 -0.00002 0.00015
Os3 -0.00007 -0.00004 -0.00005
Os4 0.00016 0.00009 0.00006
Os5 0.00007 0.00004 0.02450
Os6 0.00006 0.00003 0.00030
Os7 -0.00012 -0.00007 -0.00370
Os8 -0.00002 -0.00001 0.00402
Os9 0.00077 0.00045 0.08586
Os10 0.00013 0.00007 0.00006

Pd2 moved by -0.00058 -0.00034 -0.01498; energy -155852.386761
Pd1 0.00019 0.00011 -0.00110
Pd2 0.00133 0.00077 0.18020
Pd3 -0.00057 -0.00033 -0.07462
Pd4 -0.00002 -0.00001 0.00056
Pd5 0.00001 0.00000 -0.00021
Pd6 -0.00008 -0.00004 0.00033
Os1 -0.00006 -0.00003 -0.00024
Os2 -0.00003 -0.00002 -0.00010
Os3 0.00002 0.00001 -0.00002
Os4 0.00004 0.00002 0.00010
Os5 -0.00030 -0.00018 -0.02352
Os6 0.00002 0.00001 -0.00038
Os7 -0.00014 -0.00008 0.00349
Os8 0.00005 0.00003 -0.00406
Os9 -0.00062 -0.00036 -0.08028
Os10 0.00017 0.00010 -0.00016

Pd3 moved by -0.01500 0.00000 0.00000; energy -155852.387899
Pd1 -0.01444 -0.00016 -0.00022
Pd2 -0.01374 0.00022 0.00033
Pd3 0.02687 0.00000 -0.00020
Pd4 0.00157 0.00010 -0.00004
Pd5 -0.00008 -0.00010 -0.00001
Pd6 -0.00004 -0.00002 0.00003
Os1 -0.00018 -0.00006 0.00000
Os2 0.00011 -0.00002 0.00005
Os3 -0.00015 -0.00003 -0.00004
Os4 0.00021 0.00009 0.00013
Os5 -0.00136 -0.00009 -0.00005
Os6 0.00022 0.00000 -0.00004
Os7 -0.00034 -0.00012 -0.00005
Os8 0.00017 0.00008 0.00000
Os9 0.00108 0.00001 0.00019
Os10 0.00011 0.00010 -0.00006

Pd3 moved by 0.01500 0.00000 0.00000; energy -155852.387895
Pd1 0.01458 -0.00014 -0.00069
Pd2 0.01371 0.00018 0.00042
Pd3 -0.02679 -0.00004 0.00014
Pd4 -0.00154 -0.00008 0.00003
Pd5 0.00006 0.00010 0.00007
Pd6 -0.00006 -0.00004 0.00000
Os1 0.00005 -0.00002 0.00013
Os2 -0.00018 -0.00002 0.00000
Os3 0.00010 0.00000 -0.00005
Os4 -0.00001 0.00004 0.00005
Os5 0.00110 -0.00005 0.00009
Os6 -0.00015 0.00005 -0.00013
Os7 0.00009 -0.00004 -0.00006
Os8 -0.00014 -0.00006 0.00001
Os9 -0.00100 0.00005 0.00002
Os10 0.00018 0.00007 -0.00004

Pd3 moved by 0.00058 0.00034 0.01498; energy -155852.387047
Pd1 0.00045 0.00026 0.07389
Pd2 0.00046 0.00026 0.07464
Pd3 -0.00083 -0.00048 -0.15341
Pd4 0.00000 0.00000 0.00015
Pd5 -0.00001 -0.00001 -0.00044
Pd6 -0.00011 -0.00006 0.00034
Os1 -0.00003 -0.00002 0.00017
Os2 -0.00003 -0.00002 -0.00017
Os3 0.00002 0.00001 0.00010
Os4 0.00002 0.00001 -0.00002
Os5 -0.00003 -0.00002 0.00040
Os6 0.00000 0.00000 0.00008
Os7 -0.00008 -0.00004 -0.00045
Os8 -0.00003 -0.00002 -0.00008
Os9 0.00003 0.00002 0.00486
Os10 0.00018 0.00010 -0.00007

Pd3 moved by -0.00058 -0.00034 -0.01498; energy -155852.386853
Pd1 -0.00036 -0.00021 -0.07823
Pd2 -0.00043 -0.00025 -0.07035
Pd3 0.00089 0.00051 0.15295
Pd4 0.00002 0.00001 -0.00004
Pd5 0.00000 0.00000 0.00054
Pd6 0.00001 0.00000 -0.00034
Os1 -0.00010 -0.00006 -0.00004
Os2 -0.00002 -0.00001 0.00023
Os3 -0.00007 -0.00004 -0.00019
Os4 0.00018 0.00010 0.00019
Os5 -0.00022 -0.00013 -0.00027
Os6 0.00007 0.00004 -0.00024
Os7 -0.00018 -0.00011 0.00033
Os8 0.00006 0.00004 0.00004
Os9 0.00005 0.00003 -0.00454
Os10 0.00012 0.00007 -0.00004

Pd4 moved by -0.01500 0.00000 0.00000; energy -155852.387909
Pd1 -0.01492 0.00017 0.00047
Pd2 0.00009 -0.00008 -0.00006
Pd3 0.00159 0.00010 -0.00004
Pd4 0.02485 -0.00001 -0.00020
Pd5 -0.01076 -0.00017 -0.00019
Pd6 -0.00054 0.00002 0.00004
Os1 -0.00019 0.00003 0.00006
Os2 -0.00004 -0.00007 0.00016
Os3 -0.00009 -0.00001 -0.00011
Os4 0.00015 0.00003 0.00009
Os5 0.00003 -0.00005 0.00001
Os6 0.00013 -0.00003 -0.00006
Os7 -0.00010 -0.00005 -0.00010
Os8 -0.00013 -0.00001 0.00004
Os9 -0.00023 0.00002 0.00005
Os10 0.00017 0.00011 -0.00016

Pd4 moved by 0.01500 0.00000 0.00000; energy -155852.387914
Pd1 0.01506 0.00029 0.00028
Pd2 -0.00011 0.00005 0.00000
Pd3 -0.00152 -0.00008 0.00007
Pd4 -0.02483 0.00003 0.00010
Pd5 0.01074 -0.00020 -0.00055
Pd6 0.00044 -0.00007 0.00000
Os1 0.00006 -0.00011 0.00006
Os2 -0.00002 0.00003 -0.00011
Os3 0.00004 -0.00002 0.00002
Os4 0.00006 0.00009 0.00008
Os5 -0.00029 -0.00011 0.00008
Os6 -0.00006 0.00007 -0.00010
Os7 -0.00016 -0.00010 -0.00002
Os8 0.00016 0.00003 -0.00005
Os9 0.00031 0.00003 0.00006
Os10 0.00012 0.00005 0.00005

Pd4 moved by 0.00058 0.00034 0.01498; energy -155852.386942
Pd1 0.00064 0.00037 0.08096
Pd2 -0.00006 -0.00003 -0.00058
Pd3 0.00001 0.00000 0.00005
Pd4 -0.00080 -0.00046 -0.15329
Pd5 0.00026 0.00015 0.06994
Pd6 0.00006 0.00004 0.00250
Os1 -0.00008 -0.00005 0.00016
Os2 -0.00007 -0.00004 0.00043
Os3 0.00000 0.00000 0.00023
Os4 0.00011 0.00006 -0.00040
Os5 -0.00014 -0.00008 0.00009
Os6 0.00005 0.00003 0.00009
Os7 -0.00012 -0.00007 -0.00003
Os8 0.00001 0.00000 -0.00029
Os9 0.00004 0.00002 0.00090
Os10 0.00008 0.00005 -0.00075

Pd4 moved by -0.00058 -0.00034 -0.01498; energy -155852.386954
Pd1 -0.00043 -0.00025 -0.07684
Pd2 0.00002 0.00001 0.00049
Pd3 0.00006 0.00003 -0.00015
Pd4 0.00080 0.00046 0.15323
Pd5 -0.00031 -0.00018 -0.07398
Pd6 -0.00017 -0.00010 -0.00251
Os1 -0.00006 -0.00003 -0.00004
Os2 0.00001 0.00001 -0.00039
Os3 -0.00005 -0.00003 -0.00034
Os4 0.00009 0.00005 0.00059
Os5 -0.00011 -0.00006 0.00000
Os6 0.00002 0.00001 -0.00025
Os7 -0.00014 -0.00008 -0.00007
Os8 0.00002 0.00001 0.00027
Os9 0.00004 0.00002 -0.00072
Os10 0.00021 0.00012 0.00069

Pd5 moved by -0.01500 0.00000 0.00000; energy -155852.387936
Pd1 0.00166 0.00008 -0.00010
Pd2 -0.00010 0.00002 -0.00001
Pd3 -0.00003 -0.00008 0.00000
Pd4 -0.01074 0.00020 0.00042
Pd5 0.02001 -0.00031 -0.00017
Pd6 -0.00948 0.00017 -0.00031
Os1 0.00006 -0.00008 0.00009
Os2 -0.00042 0.00001 -0.00015
Os3 -0.00016 0.00002 -0.00006
Os4 -0.00004 0.00003 0.00015
Os5 0.00000 -0.00003 0.00007
Os6 -0.00012 0.00001 -0.00017
Os7 -0.00003 -0.00006 -0.00002
Os8 0.00005 0.00002 -0.00001
Os9 -0.00014 0.00000 0.00011
Os10 -0.00051 0.00001 0.00015

Pd5 moved by 0.01500 0.00000 0.00000; energy -155852.387966
Pd1 -0.00152 0.00000 0.00002
Pd2 0.00007 -0.00003 -0.00004
Pd3 0.00010 0.00012 -0.00002
Pd4 0.01076 0.00018 0.00017
Pd5 -0.02003 -0.00050 0.00032
Pd6 0.00938 0.00020 -0.00027
Os1 -0.00019 0.00000 0.00006
Os2 0.00035 -0.00007 0.00023
Os3 0.00011 -0.00004 -0.00002
Os4 0.00025 0.00009 -0.00001
Os5 -0.00025 -0.00012 0.00001
Os6 0.00019 0.00003 0.00000
Os7 -0.00023 -0.00009 -0.00010
Os8 -0.00002 0.00000 0.00002
Os9 0.00022 0.00005 0.00000
Os10 0.00080 0.00017 -0.00036

Pd5 moved by 0.00058 0.00034 0.01498; energy -155852.386938
Pd1 0.00003 0.00002 -0.00015
Pd2 -0.00004 -0.00002 0.00021
Pd3 0.00008 0.00005 -0.00052
Pd4 0.00026 0.00015 0.07405
Pd5 -0.00052 -0.00030 -0.14701
Pd6 0.00016 0.00009 0.06898
Os1 -0.00012 -0.00007 0.00016
Os2 0.00006 0.00003 0.00070
Os3 -0.00004 -0.00002 0.00050
Os4 0.00015 0.00009 -0.00051
Os5 -0.00017 -0.00010 0.00000
Os6 0.00002 0.00001 0.00011
Os7 -0.00016 -0.00009 -0.00014
Os8 0.00004 0.00002 0.00005
Os9 0.00010 0.00006 -0.00005
Os10 0.00016 0.00009 0.00363

Pd5 moved by -0.00058 -0.00034 -0.01498; energy -155852.387057
Pd1 0.00011 0.00006 -0.00004
Pd2 0.00001 0.00001 -0.00026
Pd3 -0.00001 -0.00001 0.00047
Pd4 -0.00020 -0.00011 -0.06987
Pd5 0.00051 0.00030 0.14747
Pd6 -0.00031 -0.00018 -0.07322
Os1 -0.00002 -0.00001 -0.00006
Os2 -0.00012 -0.00007 -0.00063
Os3 -0.00001 0.00000 -0.00061
Os4 0.00006 0.00003 0.00071
Os5 -0.00008 -0.00004 0.00010
Os6 0.00005 0.00003 -0.00026
Os7 -0.00010 -0.00006 0.00003
Os8 -0.00001 -0.00001 -0.00007
Os9 -0.00002 -0.00001 0.00018
Os10 0.00014 0.00008 -0.00392

Pd6 moved by -0.01500 0.00000 0.00000; energy -155852.387855
Pd1 0.00015 -0.00001 -0.00002
Pd2 0.00003 0.00003 -0.00006
Pd3 0.00004 0.00004 0.00005
Pd4 -0.00048 0.00005 -0.00010
Pd5 -0.00944 -0.00022 0.00056
Pd6 0.03755 -0.00019 0.00051
Os1 -0.00078 -0.00005 0.00001
Os2 0.00206 0.00010 0.00026
Os3 0.00158 -0.00002 0.00008
Os4 0.00020 0.00007 -0.00007
Os5 -0.00037 -0.00011 0.00007
Os6 0.00014 0.00002 0.00012
Os7 -0.00053 -0.00004 -0.00017
Os8 0.00027 0.00001 -0.00004
Os9 0.00031 0.00002 0.00005
Os10 -0.03074 0.00029 -0.00124

Pd6 moved by 0.01500 0.00000 0.00000; energy -155852.387779
Pd1 0.00000 0.00011 -0.00012
Pd2 -0.00006 -0.00006 0.00000
Pd3 0.00002 0.00001 -0.00007
Pd4 0.00050 -0.00003 0.00009
Pd5 0.00942 -0.00019 0.00031
Pd6 -0.03764 -0.00011 0.00045
Os1 0.00064 -0.00005 0.00020
Os2 -0.00212 0.00010 -0.00010
Os3 -0.00163 -0.00003 -0.00003
Os4 0.00001 0.00006 0.00008
Os5 0.00011 -0.00005 0.00003
Os6 -0.00007 0.00003 -0.00028
Os7 0.00028 -0.00012 0.00001
Os8 -0.00024 0.00001 0.00005
Os9 -0.00024 0.00004 0.00005
Os10 0.03102 0.00029 -0.00069

Pd6 moved by 0.00058 0.00034 0.01498; energy -155852.386665
Pd1 0.00009 0.00005 -0.00079
Pd2 -0.00001 0.00000 -0.00036
Pd3 0.00002 0.00001 0.00032
Pd4 0.00000 0.00000 0.00253
Pd5 0.00040 0.00023 0.07320
Pd6 -0.00149 -0.00086 -0.17878
Os1 -0.00005 -0.00003 -0.00150
Os2 -0.00012 -0.00007 0.01309
Os3 -0.00010 -0.00006 0.00769
Os4 0.00012 0.00007 -0.00258
Os5 -0.00007 -0.00004 -0.00041
Os6 0.00003 0.00002 0.00073
Os7 -0.00010 -0.00006 0.00023
Os8 -0.00001 -0.00001 -0.00002
Os9 -0.00001 -0.00001 0.00065
Os10 0.00129 0.00075 0.08600

Pd6 moved by -0.00058 -0.00034 -0.01498; energy -155852.386848
Pd1 0.00005 0.00003 0.00066
Pd2 -0.00002 -0.00001 0.00031
Pd3 0.00005 0.00003 -0.00035
Pd4 0.00001 0.00001 -0.00249
Pd5 -0.00036 -0.00021 -0.06899
Pd6 0.00146 0.00084 0.18093
Os1 -0.00009 -0.00005 0.00159
Os2 0.00008 0.00005 -0.01331
Os3 0.00006 0.00003 -0.00795
Os4 0.00008 0.00005 0.00285
Os5 -0.00018 -0.00011 0.00054
Os6 0.00004 0.00002 -0.00088
Os7 -0.00016 -0.00009 -0.00034
Os8 0.00004 0.00003 -0.00002
Os9 0.00009 0.00005 -0.00055
Os10 -0.00114 -0.00066 -0.09200

Os1 moved by -0.01500 0.00000 0.00000; energy -155852.386944
Pd1 0.00015 0.00000 -0.00008
Pd2 0.00039 0.00003 -0.00005
Pd3 -0.00008 0.00000 -0.00005
Pd4 -0.00012 0.00007 0.00003
Pd5 0.00012 -0.00004 0.00008
Pd6 -0.00076 -0.00003 -0.00001
Os1 0.15353 -0.00021 0.00037
Os2 0.00239 0.00008 -0.00015
Os3 0.00191 -0.00024 -0.00018
Os4 -0.07678 0.00033 0.00184
Os5 0.00008 0.00012 -0.00004
Os6 -0.07982 0.00016 -0.00247
Os7 0.00144 -0.00023 0.00034
Os8 0.00006 -0.00006 0.00015
Os9 -0.00046 -0.00005 0.00008
Os10 -0.00205 0.00007 0.00012

Os1 moved by 0.01500 0.00000 0.00000; energy -155852.386948
Pd1 -0.00001 0.00009 -0.00005
Pd2 -0.00043 -0.00005 -0.00004
Pd3 0.00015 0.00004 0.00001
Pd4 0.00013 -0.00007 0.00000
Pd5 -0.00013 0.00004 -0.00002
Pd6 0.00066 -0.00003 -0.00002
Os1 -0.15361 0.00021 0.00003
Os2 -0.00246 -0.00012 0.00021
Os3 -0.00196 -0.00012 -0.00018
Os4 0.07697 0.00004 0.00169
Os5 -0.00035 -0.00029 -0.00026
Os6 0.07988 0.00036 -0.00170
Os7 -0.00171 -0.00038 0.00009
Os8 -0.00003 0.00009 0.00001
Os9 0.00055 0.00011 0.00028
Os10 0.00234 0.00009 -0.00007

Os1 moved by 0.00058 0.00034 0.01498; energy -155852.385762
Pd1 0.00004 0.00002 0.00004
Pd2 -0.00010 -0.00006 0.00026
Pd3 0.00011 0.00006 0.00008
Pd4 0.00001 0.00000 0.00011
Pd5 -0.00002 -0.00001 0.00014
Pd6 0.00008 0.00004 -0.00153
Os1 -0.00616 -0.00355 -0.29928
Os2 -0.00020 -0.00012 0.02201
Os3 -0.00002 -0.00001 0.01398
Os4 0.00297 0.00171 0.12649
Os5 -0.00045 -0.00026 -0.00761
Os6 0.00346 0.00200 0.11676
Os7 -0.00016 -0.00009 0.01439
Os8 -0.00007 -0.00004 0.02236
Os9 0.00024 0.00014 -0.00103
Os10 0.00027 0.00016 -0.00718

Os1 moved by -0.00058 -0.00034 -0.01498; energy -155852.385946
Pd1 0.00010 0.00006 -0.00015
Pd2 0.00007 0.00004 -0.00032
Pd3 -0.00004 -0.00002 -0.00012
Pd4 0.00000 0.00000 -0.00008
Pd5 0.00001 0.00001 -0.00008
Pd6 -0.00018 -0.00010 0.00156
Os1 0.00606 0.00350 0.29975
Os2 0.00013 0.00008 -0.02183
Os3 -0.00003 -0.00001 -0.01402
Os4 -0.00252 -0.00146 -0.11482
Os5 0.00021 0.00012 0.00763
Os6 -0.00368 -0.00212 -0.12908
Os7 -0.00008 -0.00005 -0.01424
Os8 0.00009 0.00005 -0.02237
Os9 -0.00018 -0.00010 0.00113
Os10 0.00001 0.00001 0.00703

Os2 moved by -0.01500 0.00000 0.00000; energy -155852.386889
Pd1 0.00002 0.00010 -0.00005
Pd2 -0.00002 0.00001 -0.00003
Pd3 0.00018 0.00002 -0.00002
Pd4 0.00000 -0.00005 0.00005
Pd5 -0.00039 0.00005 -0.00003
Pd6 0.00203 0.00005 -0.00007
Os1 0.00235 0.00005 0.00028
Os2 0.16534 -0.00009 0.00030
Os3 -0.07854 -0.00029 -0.00241
Os4 -0.00090 0.00022 0.00052
Os5 -0.00022 -0.00015 -0.00010
Os6 0.00038 0.00017 -0.00044
Os7 0.00105 -0.00012 0.00002
Os8 -0.00097 0.00001 0.00015
Os9 -0.00032 0.00003 0.00010
Os10 -0.08999 -0.00001 0.00173

Os2 moved by 0.01500 0.00000 0.00000; energy -155852.386838
Pd1 0.00012 -0.00001 -0.00005
Pd2 -0.00001 -0.00002 -0.00003
Pd3 -0.00011 0.00002 -0.00002
Pd4 0.00001 0.00006 -0.00004
Pd5 0.00038 -0.00003 0.00012
Pd6 -0.00215 0.00005 -0.00011
Os1 -0.00249 -0.00015 0.00014
Os2 -0.16538 0.00011 0.00006
Os3 0.07848 -0.00024 -0.00247
Os4 0.00110 0.00031 0.00071
Os5 -0.00005 -0.00004 -0.00007
Os6 -0.00030 -0.00011 -0.00050
Os7 -0.00131 -0.00001 0.00026
Os8 0.00100 0.00000 -0.00004
Os9 0.00041 0.00004 0.00016
Os10 0.09028 0.00003 0.00187

Os2 moved by 0.00058 0.00034 0.01498; energy -155852.385380
Pd1 0.00015 0.00009 0.00020
Pd2 0.00002 0.00001 0.00013
Pd3 0.00000 0.00000 -0.00023
Pd4 -0.00012 -0.00007 0.00041
Pd5 0.00020 0.00012 0.00070
Pd6 -0.00032 -0.00018 0.01325
Os1 0.00001 0.00000 0.02183
Os2 -0.00653 -0.00377 -0.34545
Os3 0.00275 0.00159 0.11605
Os4 0.00009 0.00005 0.01620
Os5 -0.00019 -0.00011 0.00020
Os6 0.00002 0.00001 -0.00707
Os7 -0.00015 -0.00008 -0.00355
Os8 0.00008 0.00005 0.00317
Os9 0.00010 0.00006 -0.00118
Os10 0.00390 0.00225 0.18534

Os2 moved by -0.00058 -0.00034 -0.01498; energy -155852.385627
Pd1 -0.00001 -0.00001 -0.00028
Pd2 -0.00005 -0.00003 -0.00012
Pd3 0.00007 0.00004 0.00017
Pd4 0.00014 0.00008 -0.00042
Pd5 -0.00021 -0.00012 -0.00062
Pd6 0.00020 0.00012 -0.01316
Os1 -0.00015 -0.00009 -0.02198
Os2 0.00650 0.00375 0.34350
Os3 -0.00305 -0.00176 -0.12850
Os4 0.00014 0.00008 -0.01502
Os5 -0.00007 -0.00004 -0.00002
Os6 0.00005 0.00003 0.00669
Os7 -0.00012 -0.00007 0.00358
Os8 -0.00004 -0.00002 -0.00319
Os9 0.00000 0.00000 0.00113
Os10 -0.00338 -0.00195 -0.17178

Os3 moved by -0.01500 0.00000 0.00000; energy -155852.387007
Pd1 0.00008 0.00003 -0.00003
Pd2 -0.00009 -0.00003 0.00002
Pd3 -0.00009 0.00000 -0.00006
Pd4 -0.00005 0.00000 0.00000
Pd5 -0.00014 0.00002 0.00006
Pd6 0.00156 -0.00004 0.00005
Os1 0.00187 -0.00025 0.00015
Os2 -0.07854 0.00020 0.00201
Os3 0.14525 -0.00002 -0.00027
Os4 -0.06957 0.00028 -0.00156
Os5 -0.00088 -0.00009 0.00014
Os6 0.00040 -0.00001 -0.00002
Os7 -0.00229 -0.00014 -0.00010
Os8 0.00095 0.00011 0.00001
Os9 0.00076 0.00002 -0.00007
Os10 0.00079 -0.00009 -0.00031

Os3 moved by 0.01500 0.00000 0.00000; energy -155852.387005
Pd1 0.00006 0.00006 -0.00009
Pd2 0.00005 0.00001 -0.00007
Pd3 0.00016 0.00004 0.00002
Pd4 0.00007 0.00000 0.00005
Pd5 0.00013 -0.00004 0.00001
Pd6 -0.00166 -0.00005 0.00001
Os1 -0.00200 -0.00013 0.00031
Os2 0.07849 0.00026 0.00172
Os3 -0.14528 -0.00001 -0.00031
Os4 0.06975 0.00015 -0.00133
Os5 0.00063 -0.00005 -0.00008
Os6 -0.00033 0.00004 -0.00033
Os7 0.00203 -0.00001 -0.00008
Os8 -0.00092 -0.00011 0.00011
Os9 -0.00068 0.00003 0.00017
Os10 -0.00050 -0.00019 -0.00014

Os3 moved by 0.00058 0.00034 0.01498; energy -155852.386123
Pd1 0.00003 0.00002 -0.00037
Pd2 -0.00004 -0.00002 -0.00004
Pd3 0.00003 0.00002 0.00013
Pd4 0.00008 0.00005 0.00030
Pd5 0.00002 0.00001 0.00057
Pd6 -0.00018 -0.00010 0.00786
Os1 -0.00014 -0.00008 0.01407
Os2 0.00313 0.00181 0.12844
Os3 -0.00568 -0.00328 -0.28248
Os4 0.00290 0.00167 0.10277
Os5 -0.00011 -0.00006 0.00288
Os6 -0.00011 -0.00006 0.02172
Os7 -0.00011 -0.00006 -0.00754
Os8 -0.00001 -0.00001 -0.00311
Os9 0.00007 0.00004 -0.00098
Os10 0.00013 0.00007 0.01577

Os3 moved by -0.00058 -0.00034 -0.01498; energy -155852.385845
Pd1 0.00011 0.00007 0.00024
Pd2 0.00001 0.00001 -0.00001
Pd3 0.00003 0.00002 -0.00016
Pd4 -0.00006 -0.00004 -0.00026
Pd5 -0.00003 -0.00002 -0.00053
Pd6 0.00007 0.00004 -0.00777
Os1 0.00001 0.00001 -0.01394
Os2 -0.00289 -0.00167 -0.11614
Os3 0.00560 0.00323 0.28036
Os4 -0.00293 -0.00169 -0.11258
Os5 -0.00014 -0.00008 -0.00292
Os6 0.00019 0.00011 -0.02225
Os7 -0.00017 -0.00010 0.00751
Os8 0.00005 0.00003 0.00326
Os9 0.00001 0.00001 0.00112
Os10 0.00013 0.00007 -0.01594

Os4 moved by -0.01500 0.00000 0.00000; energy -155852.387042
Pd1 0.00005 0.00008 -0.00008
Pd2 -0.00017 -0.00002 -0.00012
Pd3 0.00014 0.00004 0.00006
Pd4 0.00006 -0.00003 0.00001
Pd5 -0.00015 -0.00003 -0.00001
Pd6 0.00004 -0.00003 0.00009
Os1 -0.07695 0.00005 -0.00132
Os2 -0.00104 0.00014 0.00006
Os3 -0.06967 -0.00004 0.00139
Os4 0.14341 -0.00045 0.00023
Os5 0.00165 -0.00017 -0.00014
Os6 0.00090 0.00030 -0.00037
Os7 0.00418 0.00002 0.00002
Os8 -0.00241 0.00004 0.00003
Os9 -0.00206 0.00003 0.00032
Os10 0.00202 0.00006 -0.00017

Os4 moved by 0.01500 0.00000 0.00000; energy -155852.387013
Pd1 0.00009 0.00002 -0.00004
Pd2 0.00014 0.00001 -0.00001
Pd3 -0.00007 -0.00001 -0.00009
Pd4 -0.00004 0.00003 0.00003
Pd5 0.00013 0.00003 0.00007
Pd6 -0.00014 -0.00004 0.00013
Os1 0.07681 -0.00025 -0.00178
Os2 0.00098 0.00022 -0.00006
Os3 0.06964 -0.00018 0.00181
Os4 -0.14318 0.00013 0.00008
Os5 -0.00190 0.00003 0.00010
Os6 -0.00082 0.00013 -0.00013
Os7 -0.00449 -0.00019 0.00027
Os8 0.00245 -0.00002 -0.00019
Os9 0.00215 0.00000 0.00001
Os10 -0.00174 0.00009 -0.00021

Os4 moved by 0.00058 0.00034 0.01498; energy -155852.385932
Pd1 0.00011 0.00006 -0.00004
Pd2 0.00001 0.00000 -0.00005
Pd3 -0.00001 -0.00001 -0.00012
Pd4 0.00000 0.00000 -0.00048
Pd5 -0.00008 -0.00005 -0.00057
Pd6 0.00002 0.00001 -0.00268
Os1 0.00271 0.00156 0.11485
Os2 0.00010 0.00006 0.01545
Os3 0.00291 0.00168 0.11278
Os4 -0.00550 -0.00318 -0.28840
Os5 -0.00001 0.00000 -0.00291
Os6 -0.00009 -0.00005 0.01433
Os7 -0.00021 -0.00012 0.02359
Os8 0.00009 0.00005 -0.00789
Os9 0.00000 0.00000 0.00331
Os10 -0.00005 -0.00003 0.01884

Os4 moved by -0.00058 -0.00034 -0.01498; energy -155852.385920
Pd1 0.00003 0.00002 -0.00008
Pd2 -0.00004 -0.00002 -0.00001
Pd3 0.00008 0.00005 0.00009
Pd4 0.00002 0.00001 0.00051
Pd5 0.00007 0.00004 0.00063
Pd6 -0.00012 -0.00007 0.00276
Os1 -0.00309 -0.00178 -0.12644
Os2 -0.00017 -0.00010 -0.01573
Os3 -0.00272 -0.00157 -0.10257
Os4 0.00572 0.00330 0.29007
Os5 -0.00024 -0.00014 0.00308
Os6 0.00016 0.00009 -0.01454
Os7 -0.00004 -0.00002 -0.02373
Os8 -0.00007 -0.00004 0.00789
Os9 0.00007 0.00004 -0.00326
Os10 0.00033 0.00019 -0.01870

Os5 moved by -0.01500 0.00000 0.00000; energy -155852.386850
Pd1 0.00006 0.00000 -0.00005
Pd2 -0.00575 0.00004 0.00017
Pd3 -0.00120 -0.00001 -0.00007
Pd4 0.00017 0.00003 0.00003
Pd5 0.00012 0.00004 0.00008
Pd6 -0.00029 -0.00007 -0.00002
Os1 0.00014 0.00015 0.00073
Os2 -0.00011 -0.00006 0.00019
Os3 -0.00078 -0.00003 -0.00003
Os4 0.00188 -0.00004 -0.00033
Os5 0.16586 -0.00016 -0.00001
Os6 0.00250 0.00006 -0.00036
Os7 -0.00190 -0.00025 -0.00084
Os8 -0.08154 0.00027 0.00269
Os9 -0.07877 -0.00009 -0.00204
Os10 -0.00038 0.00011 -0.00014

Os5 moved by 0.01500 0.00000 0.00000; energy -155852.386864
Pd1 0.00009 0.00008 -0.00004
Pd2 0.00572 -0.00002 0.00010
Pd3 0.00126 0.00003 0.00002
Pd4 -0.00015 -0.00003 0.00001
Pd5 -0.00013 -0.00004 0.00000
Pd6 0.00019 0.00000 0.00008
Os1 -0.00029 -0.00026 0.00008
Os2 0.00006 0.00005 0.00006
Os3 0.00073 0.00001 -0.00006
Os4 -0.00167 0.00015 0.00004
Os5 -0.16613 -0.00020 -0.00025
Os6 -0.00242 -0.00001 0.00006
Os7 0.00165 -0.00025 -0.00053
Os8 0.08158 0.00021 0.00219
Os9 0.07886 0.00023 -0.00160
Os10 0.00066 0.00005 -0.00016

Os5 moved by 0.00058 0.00034 0.01498; energy -155852.385442
Pd1 0.00002 0.00001 0.00117
Pd2 0.00013 0.00008 0.02397
Pd3 0.00016 0.00009 0.00032
Pd4 0.00004 0.00002 0.00005
Pd5 -0.00004 -0.00002 -0.00001
Pd6 -0.00006 -0.00003 -0.00046
Os1 -0.00020 -0.00011 -0.00749
Os2 0.00000 0.00000 0.00012
Os3 -0.00011 -0.00006 0.00287
Os4 0.00017 0.00010 -0.00299
Os5 -0.00669 -0.00386 -0.34584
Os6 0.00023 0.00013 0.02215
Os7 -0.00007 -0.00004 0.01431
Os8 0.00309 0.00179 0.13139
Os9 0.00315 0.00182 0.16101
Os10 0.00017 0.00010 -0.00059

Os5 moved by -0.00058 -0.00034 -0.01498; energy -155852.385520
Pd1 0.00012 0.00007 -0.00123
Pd2 -0.00017 -0.00010 -0.02405
Pd3 -0.00009 -0.00005 -0.00035
Pd4 -0.00002 -0.00001 -0.00003
Pd5 0.00003 0.00002 0.00009
Pd6 -0.00004 -0.00003 0.00049
Os1 0.00005 0.00003 0.00778
Os2 -0.00003 -0.00002 -0.00009
Os3 0.00005 0.00003 -0.00294
Os4 0.00006 0.00003 0.00300
Os5 0.00640 0.00370 0.34861
Os6 -0.00015 -0.00008 -0.02206
Os7 -0.00022 -0.00013 -0.01537
Os8 -0.00280 -0.00161 -0.11900
Os9 -0.00329 -0.00190 -0.17535
Os10 0.00009 0.00005 0.00051

Os6 moved by -0.01500 0.00000 0.00000; energy -155852.386952
Pd1 -0.00009 0.00010 -0.00005
Pd2 -0.00012 0.00005 -0.00002
Pd3 0.00021 0.00000 0.00001
Pd4 0.00010 -0.00004 0.00000
Pd5 -0.00016 -0.00001 0.00006
Pd6 0.00005 -0.00003 0.00003
Os1 -0.07991 -0.00039 0.00159
Os2 0.00031 0.00014 0.00020
Os3 0.00033 -0.00004 0.00005
Os4 0.00098 0.00036 -0.00015
Os5 0.00233 -0.00004 -0.00026
Os6 0.15377 -0.00011 0.00013
Os7 -0.07704 -0.00013 -0.00168
Os8 0.00191 0.00011 0.00020
Os9 -0.00270 0.00000 0.00012
Os10 0.00002 0.00002 -0.00025

Os6 moved by 0.01500 0.00000 0.00000; energy -155852.386934
Pd1 0.00023 -0.00003 -0.00006
Pd2 0.00008 -0.00007 0.00002
Pd3 -0.00015 0.00005 -0.00005
Pd4 -0.00008 0.00005 0.00004
Pd5 0.00015 0.00000 0.00002
Pd6 -0.00015 -0.00003 0.00004
Os1 0.07979 -0.00019 0.00255
Os2 -0.00036 -0.00015 0.00020
Os3 -0.00038 0.00002 -0.00022
Os4 -0.00076 0.00020 -0.00032
Os5 -0.00259 -0.00012 0.00032
Os6 -0.15373 0.00013 -0.00057
Os7 0.07678 -0.00032 -0.00183
Os8 -0.00188 0.00026 0.00012
Os9 0.00280 0.00005 -0.00014
Os10 0.00026 0.00014 -0.00011

Os6 moved by 0.00058 0.00034 0.01498; energy -155852.385899
Pd1 0.00010 0.00006 0.00004
Pd2 0.00009 0.00005 0.00033
Pd3 -0.00002 -0.00001 0.00015
Pd4 -0.00002 -0.00001 0.00019
Pd5 0.00008 0.00005 0.00021
Pd6 -0.00025 -0.00015 0.00087
Os1 0.00355 0.00205 0.12906
Os2 -0.00008 -0.00004 -0.00683
Os3 -0.00019 -0.00011 0.02198
Os4 0.00017 0.00010 0.01437
Os5 -0.00001 -0.00001 0.02207
Os6 -0.00627 -0.00362 -0.30017
Os7 0.00262 0.00151 0.11513
Os8 -0.00005 -0.00003 0.01414
Os9 0.00006 0.00004 -0.00906
Os10 0.00021 0.00012 -0.00245

Os6 moved by -0.00058 -0.00034 -0.01498; energy -155852.385800
Pd1 0.00005 0.00003 -0.00016
Pd2 -0.00012 -0.00007 -0.00035
Pd3 0.00008 0.00005 -0.00017
Pd4 0.00003 0.00002 -0.00015
Pd5 -0.00009 -0.00005 -0.00015
Pd6 0.00016 0.00009 -0.00076
Os1 -0.00340 -0.00196 -0.11680
Os2 0.00002 0.00001 0.00693
Os3 0.00014 0.00008 -0.02199
Os4 0.00001 0.00001 -0.01448
Os5 -0.00024 -0.00014 -0.02216
Os6 0.00632 0.00365 0.29968
Os7 -0.00313 -0.00181 -0.12679
Os8 0.00007 0.00004 -0.01412
Os9 0.00001 0.00001 0.00918
Os10 0.00009 0.00005 0.00230

Os7 moved by -0.01500 0.00000 0.00000; energy -155852.387016
Pd1 0.00024 0.00004 -0.00004
Pd2 -0.00004 -0.00002 -0.00007
Pd3 -0.00018 -0.00001 -0.00006
Pd4 0.00004 0.00002 0.00001
Pd5 0.00009 0.00001 0.00005
Pd6 -0.00045 0.00002 0.00006
Os1 0.00150 -0.00017 0.00021
Os2 0.00115 -0.00007 0.00004
Os3 -0.00219 -0.00008 0.00014
Os4 0.00446 0.00017 -0.00027
Os5 -0.00191 -0.00026 0.00004
Os6 -0.07687 0.00019 0.00160
Os7 0.14117 -0.00013 -0.00005
Os8 -0.06803 0.00016 -0.00180
Os9 0.00250 0.00000 0.00025
Os10 -0.00149 0.00013 -0.00012

Os7 moved by 0.01500 0.00000 0.00000; energy -155852.387068
Pd1 -0.00010 0.00005 -0.00008
Pd2 0.00000 -0.00002 -0.00007
Pd3 0.00025 0.00006 0.00003
Pd4 -0.00002 -0.00003 0.00004
Pd5 -0.00011 -0.00002 0.00000
Pd6 0.00035 -0.00007 0.00009
Os1 -0.00164 -0.00032 0.00026
Os2 -0.00121 0.00004 0.00010
Os3 0.00213 0.00004 0.00002
Os4 -0.00420 -0.00004 -0.00009
Os5 0.00165 -0.00026 0.00006
Os6 0.07696 -0.00001 0.00140
Os7 -0.14147 0.00040 -0.00023
Os8 0.06804 0.00007 -0.00135
Os9 -0.00240 0.00004 0.00008
Os10 0.00177 0.00003 -0.00027

Os7 moved by 0.00058 0.00034 0.01498; energy -155852.386045
Pd1 0.00004 0.00002 -0.00039
Pd2 -0.00004 -0.00003 -0.00359
Pd3 0.00004 0.00002 -0.00039
Pd4 0.00005 0.00003 0.00004
Pd5 -0.00005 -0.00003 -0.00006
Pd6 0.00006 0.00003 0.00029
Os1 -0.00026 -0.00015 0.01440
Os2 0.00005 0.00003 -0.00357
Os3 0.00007 0.00004 -0.00756
Os4 0.00005 0.00003 0.02373
Os5 0.00009 0.00005 0.01510
Os6 0.00306 0.00176 0.12672
Os7 -0.00569 -0.00328 -0.28816
Os8 0.00265 0.00153 0.10116
Os9 -0.00024 -0.00014 0.01913
Os10 0.00013 0.00008 0.00313

Os7 moved by -0.00058 -0.00034 -0.01498; energy -155852.385834
Pd1 0.00011 0.00006 0.00028
Pd2 0.00001 0.00001 0.00358
Pd3 0.00003 0.00002 0.00038
Pd4 -0.00003 -0.00002 0.00001
Pd5 0.00004 0.00002 0.00012
Pd6 -0.00016 -0.00009 -0.00027
Os1 0.00012 0.00007 -0.01424
Os2 -0.00010 -0.00006 0.00357
Os3 -0.00012 -0.00007 0.00750
Os4 0.00015 0.00009 -0.02358
Os5 -0.00035 -0.00020 -0.01454
Os6 -0.00274 -0.00158 -0.11518
Os7 0.00542 0.00313 0.28659
Os8 -0.00286 -0.00165 -0.11145
Os9 0.00034 0.00020 -0.01955
Os10 0.00015 0.00009 -0.00320

Os8 moved by -0.01500 0.00000 0.00000; energy -155852.386995
Pd1 0.00005 0.00003 -0.00009
Pd2 0.00000 -0.00012 0.00000
Pd3 0.00019 0.00009 0.00002
Pd4 -0.00014 -0.00002 0.00003
Pd5 0.00003 0.00000 0.00001
Pd6 0.00020 -0.00003 0.00003
Os1 -0.00001 -0.00012 0.00023
Os2 -0.00102 -0.00001 0.00001
Os3 0.00092 0.00011 -0.00009
Os4 -0.00233 0.00008 0.00010
Os5 -0.08170 -0.00025 -0.00158
Os6 0.00193 0.00010 -0.00027
Os7 -0.06815 -0.00020 0.00132
Os8 0.14626 -0.00002 0.00026
Os9 0.00298 0.00036 0.00012
Os10 0.00080 0.00000 -0.00011

Os8 moved by 0.01500 0.00000 0.00000; energy -155852.387003
Pd1 0.00010 0.00006 -0.00004
Pd2 -0.00003 0.00008 -0.00007
Pd3 -0.00012 -0.00005 -0.00006
Pd4 0.00016 0.00002 0.00000
Pd5 -0.00004 -0.00001 0.00006
Pd6 -0.00030 -0.00003 0.00000
Os1 -0.00011 0.00004 0.00007
Os2 0.00096 -0.00001 0.00006
Os3 -0.00096 -0.00011 -0.00008
Os4 0.00253 0.00003 0.00007
Os5 0.08144 -0.00031 -0.00200
Os6 -0.00186 0.00025 -0.00024
Os7 0.06792 -0.00028 0.00157
Os8 -0.14626 0.00002 0.00039
Os9 -0.00290 0.00015 0.00026
Os10 -0.00052 0.00015 0.00000

Os8 moved by 0.00058 0.00034 0.01498; energy -155852.385810
Pd1 0.00010 0.00006 -0.00009
Pd2 -0.00005 -0.00003 0.00402
Pd3 0.00004 0.00002 -0.00007
Pd4 -0.00003 -0.00002 -0.00027
Pd5 0.00001 0.00000 0.00010
Pd6 -0.00001 -0.00001 0.00001
Os1 -0.00015 -0.00008 0.02263
Os2 -0.00008 -0.00005 0.00325
Os3 -0.00001 -0.00001 -0.00330
Os4 0.00010 0.00006 -0.00786
Os5 0.00263 0.00152 0.11904
Os6 -0.00008 -0.00004 0.01401
Os7 0.00284 0.00164 0.11120
Os8 -0.00556 -0.00321 -0.28205
Os9 0.00011 0.00006 0.02051
Os10 0.00015 0.00008 -0.00114

Os8 moved by -0.00058 -0.00034 -0.01498; energy -155852.386134
Pd1 0.00004 0.00003 -0.00002
Pd2 0.00001 0.00001 -0.00405
Pd3 0.00003 0.00002 0.00005
Pd4 0.00005 0.00003 0.00029
Pd5 -0.00002 -0.00001 -0.00003
Pd6 -0.00009 -0.00005 0.00002
Os1 0.00000 0.00000 -0.02210
Os2 0.00003 0.00002 -0.00311
Os3 -0.00004 -0.00002 0.00308
Os4 0.00012 0.00007 0.00792
Os5 -0.00319 -0.00184 -0.13138
Os6 0.00015 0.00008 -0.01426
Os7 -0.00288 -0.00166 -0.10140
Os8 0.00563 0.00325 0.28444
Os9 0.00001 0.00001 -0.02048
Os10 0.00013 0.00008 0.00103

Os9 moved by -0.01500 0.00000 0.00000; energy -155852.387415
Pd1 -0.00031 0.00008 -0.00002
Pd2 -0.01576 -0.00019 -0.00043
Pd3 0.00108 0.00000 -0.00007
Pd4 -0.00026 0.00000 0.00003
Pd5 -0.00019 -0.00003 -0.00002
Pd6 0.00023 -0.00004 0.00007
Os1 -0.00057 -0.00012 0.00005
Os2 -0.00040 -0.00001 0.00006
Os3 0.00070 -0.00002 -0.00010
Os4 -0.00200 0.00007 0.00008
Os5 -0.07897 0.00014 0.00108
Os6 -0.00271 0.00001 -0.00002
Os7 0.00233 -0.00010 -0.00019
Os8 0.00295 0.00031 0.00036
Os9 0.09284 -0.00020 -0.00080
Os10 0.00105 0.00010 -0.00008

Os9 moved by 0.01500 0.00000 0.00000; energy -155852.387394
Pd1 0.00045 -0.00001 -0.00008
Pd2 0.01573 -0.00021 -0.00025
Pd3 -0.00101 0.00004 -0.00002
Pd4 0.00028 0.00000 0.00001
Pd5 0.00017 0.00002 0.00008
Pd6 -0.00032 -0.00002 0.00000
Os1 0.00043 0.00003 0.00043
Os2 0.00034 0.00000 0.00013
Os3 -0.00074 -0.00001 0.00000
Os4 0.00221 0.00003 -0.00015
Os5 0.07871 0.00047 0.00142
Os6 0.00279 0.00006 -0.00019
Os7 -0.00258 -0.00006 -0.00059
Os8 -0.00293 0.00011 0.00070
Os9 -0.09276 -0.00051 -0.00134
Os10 -0.00077 0.00006 -0.00016

Os9 moved by 0.00058 0.00034 0.01498; energy -155852.386038
Pd1 0.00014 0.00008 -0.00125
Pd2 0.00073 0.00042 0.08073
Pd3 -0.00009 -0.00005 0.00461
Pd4 0.00003 0.00002 0.00083
Pd5 -0.00006 -0.00004 -0.00006
Pd6 -0.00006 -0.00003 0.00058
Os1 0.00005 0.00003 -0.00100
Os2 0.00002 0.00001 -0.00112
Os3 0.00007 0.00004 -0.00109
Os4 0.00003 0.00002 0.00330
Os5 0.00328 0.00190 0.17574
Os6 0.00002 0.00001 -0.00903
Os7 -0.00032 -0.00018 0.01887
Os8 -0.00003 -0.00002 0.02076
Os9 -0.00390 -0.00225 -0.29273
Os10 0.00009 0.00005 0.00084

Os9 moved by -0.00058 -0.00034 -0.01498; energy -155852.385803
Pd1 0.00000 0.00000 0.00119
Pd2 -0.00085 -0.00049 -0.08535
Pd3 0.00016 0.00009 -0.00481
Pd4 -0.00001 -0.00001 -0.00078
Pd5 0.00004 0.00002 0.00016
Pd6 -0.00004 -0.00002 -0.00061
Os1 -0.00019 -0.00011 0.00116
Os2 -0.00007 -0.00004 0.00119
Os3 -0.00012 -0.00007 0.00102
Os4 0.00018 0.00011 -0.00328
Os5 -0.00326 -0.00188 -0.16057
Os6 0.00006 0.00004 0.00921
Os7 0.00005 0.00003 -0.01982
Os8 0.00006 0.00004 -0.02023
Os9 0.00381 0.00220 0.28243
Os10 0.00019 0.00011 -0.00092

Os10 moved by -0.01500 0.00000 0.00000; energy -155852.387138
Pd1 0.00000 0.00002 -0.00011
Pd2 -0.00007 -0.00003 -0.00002
Pd3 0.00000 0.00003 -0.00005
Pd4 0.00003 0.00004 0.00007
Pd5 -0.00067 -0.00009 0.00009
Pd6 -0.03092 -0.00003 0.00101
Os1 -0.00226 -0.00006 0.00000
Os2 -0.09017 -0.00009 -0.00175
Os3 0.00063 -0.00015 -0.00031
Os4 0.00198 0.00005 0.00041
Os5 -0.00065 -0.00006 -0.00002
Os6 -0.00008 -0.00003 -0.00024
Os7 -0.00176 -0.00003 0.00009
Os8 0.00067 -0.00006 -0.00003
Os9 0.00095 0.00005 0.00011
Os10 0.12232 0.00043 0.00074

Os10 moved by 0.01500 0.00000 0.00000; energy -155852.387234
Pd1 0.00014 0.00006 0.00000
Pd2 0.00004 0.00001 -0.00006
Pd3 0.00006 0.00001 0.00001
Pd4 -0.00002 -0.00003 -0.00005
Pd5 0.00065 0.00007 0.00006
Pd6 0.03083 -0.00003 0.00105
Os1 0.00213 -0.00004 0.00009
Os2 0.09011 -0.00006 -0.00144
Os3 -0.00067 -0.00025 -0.00026
Os4 -0.00178 0.00008 0.00018
Os5 0.00040 -0.00012 0.00001
Os6 0.00015 0.00008 -0.00013
Os7 0.00151 -0.00013 -0.00005
Os8 -0.00064 0.00009 0.00003
Os9 -0.00087 0.00001 0.00008
Os10 -0.12203 0.00024 0.00047

Os10 moved by 0.00058 0.00034 0.01498; energy -155852.385941
Pd1 0.00001 0.00001 0.00072
Pd2 0.00000 0.00000 0.00009
Pd3 0.00005 0.00003 -0.00004
Pd4 0.00012 0.00007 -0.00074
Pd5 -0.00024 -0.00014 0.00395
Pd6 0.00150 0.00086 0.09172
Os1 -0.00008 -0.00005 -0.00710
Os2 0.00341 0.00197 0.17168
Os3 0.00004 0.00003 0.01535
Os4 0.00001 0.00001 0.01922
Os5 -0.00012 -0.00007 -0.00045
Os6 0.00011 0.00006 -0.00250
Os7 -0.00014 -0.00008 0.00315
Os8 0.00005 0.00003 -0.00111
Os9 -0.00003 -0.00002 0.00088
Os10 -0.00467 -0.00270 -0.29483

Os10 moved by -0.00058 -0.00034 -0.01498; energy -155852.385764
Pd1 0.00013 0.00008 -0.00079
Pd2 -0.00003 -0.00002 -0.00012
Pd3 0.00002 0.00001 -0.00001
Pd4 -0.00010 -0.00006 0.00072
Pd5 0.00021 0.00012 -0.00362
Pd6 -0.00144 -0.00083 -0.08626
Os1 -0.00007 -0.00004 0.00710
Os2 -0.00371 -0.00214 -0.18546
Os3 -0.00008 -0.00004 -0.01636
Os4 0.00020 0.00011 -0.01829
Os5 -0.00014 -0.00008 0.00064
Os6 -0.00004 -0.00002 0.00225
Os7 -0.00011 -0.00007 -0.00318
Os8 -0.00001 -0.00001 0.00106
Os9 0.00012 0.00007 -0.00088
Os10 0.00505 0.00291 0.30320
```

The force constants are Φ(iα, jβ) = −ΔF(jβ)/Δu(iα), with the forces at rest taken off. In the first cell the force on Pd1 changes by -0.02715 eV/Å along its shift, so its spring that way is 0.02715/0.015 = 1.810 eV/Å² from this one sense. The two senses are averaged, and symmetry supplies the other atoms.

An exact Φ is symmetric, and each row sums to zero over the atoms, since moving the whole crystal costs nothing. The raw one is asymmetric by 0.00015 eV/Å² in root mean square and 0.0017 at most, and its sums miss zero by up to 0.00031. Both faults were taken out. That repair, weighted by the masses and applied to a mode's eigenvector, measures the mode's noise, which is taken as no less than the root-mean-square asymmetry divided by the mode's mean mass, weighted by the squared displacements. For the lowest mode its size is 2e-06 eV/Å²/amu, which is worth 521.47 × √2e-06 = 0.7 cm⁻¹. A mode whose frequency is under its own noise can't be told from zero.

Each site's own block of Φ gives the springs that hold it when all other atoms stand still, and the frequencies at which it would rattle alone:

| Site | Atoms | Principal springs (eV/Å²) | Lone frequencies (cm⁻¹) |
| --- | --- | --- | --- |
| Pd1 | 1 | 1.80 1.81 10.40 | 68 68 163 |
| Pd2 | 1 | 2.26 2.27 12.10 | 76 76 176 |
| Pd3 | 1 | 1.79 1.79 10.22 | 68 68 162 |
| Pd4 | 1 | 1.66 1.66 10.23 | 65 65 162 |
| Pd5 | 1 | 1.32 1.34 9.83 | 58 58 158 |
| Pd6 | 1 | 2.51 2.51 12.00 | 80 80 175 |
| Os1 | 1 | 10.23 10.26 19.99 | 121 121 169 |
| Os2 | 1 | 11.02 11.03 22.99 | 126 126 181 |
| Os3 | 1 | 9.68 9.68 18.78 | 118 118 164 |
| Os4 | 1 | 9.54 9.58 19.30 | 117 117 166 |
| Os5 | 1 | 11.06 11.07 23.17 | 126 126 182 |
| Os6 | 1 | 10.25 10.26 20.01 | 121 121 169 |
| Os7 | 1 | 9.41 9.45 19.18 | 116 116 166 |
| Os8 | 1 | 9.75 9.75 18.90 | 118 118 164 |
| Os9 | 1 | 6.17 6.19 19.19 | 94 94 166 |
| Os10 | 1 | 8.13 8.15 19.95 | 108 108 169 |

### The modes

Dividing Φ by the square roots of the two masses gives the dynamical matrix, whose eigenvalues are the squared frequencies. Three are the crystal's rigid translations, which leaves 45 optical modes. The matrix was first split by the point group's representations, so that each mode has a label however close two frequencies lie. By symmetry the optical modes are 30A′ + 15A″, allowed in both Raman and infrared spectra.

For the highest mode the eigenvalue is 0.1993 eV/Å²/amu, and 521.47 × √0.1993 = 232.8 cm⁻¹. The number of atoms that take part is the inverse of the sum of the squares of their shares of the kinetic energy.

| Mode | cm⁻¹ | THz | Symmetry | Allowed in | Atoms taking part | Kinetic energy and motion |
| --- | --- | --- | --- | --- | --- | --- |
| 1 | 25.3 | 0.76 | A″ | Raman and infrared | 9.0 | Pd 56%, Os 44% |
| 2 | 25.3 | 0.76 | A′ | Raman and infrared | 9.5 | Pd 53%, Os 47% |
| 3 | 25.8 | 0.77 | A″ | Raman and infrared | 9.0 | Pd 55%, Os 45% |
| 4 | 25.8 | 0.77 | A′ | Raman and infrared | 8.7 | Pd 57%, Os 43% |
| 5 | 46.6 | 1.40 | A″ | Raman and infrared | 5.7 | Pd 72%, Os 28% |
| 6 | 46.9 | 1.41 | A′ | Raman and infrared | 5.7 | Pd 72%, Os 28% |
| 7 | 49.9 | 1.50 | A′ | Raman and infrared | 10.8 | Os 63%, Pd 37% |
| 8 | 50.0 | 1.50 | A″ | Raman and infrared | 10.8 | Os 63%, Pd 37% |
| 9 | 51.6 | 1.55 | A′ | Raman and infrared | 9.8 | Os 78%, Pd 22% |
| 10 | 57.7 | 1.73 | A′ | Raman and infrared | 7.7 | Pd 69%, Os 31% |
| 11 | 65.9 | 1.97 | A′ | Raman and infrared | 7.8 | Pd 72%, Os 28% |
| 12 | 66.0 | 1.98 | A″ | Raman and infrared | 7.9 | Pd 72%, Os 28% |
| 13 | 70.6 | 2.12 | A′ | Raman and infrared | 9.3 | Os 56%, Pd 44% |
| 14 | 70.8 | 2.12 | A″ | Raman and infrared | 9.2 | Os 57%, Pd 43% |
| 15 | 84.2 | 2.52 | A″ | Raman and infrared | 6.4 | Pd 83%, Os 17% |
| 16 | 84.2 | 2.53 | A′ | Raman and infrared | 6.3 | Pd 83%, Os 17% |
| 17 | 87.5 | 2.62 | A′ | Raman and infrared | 8.8 | Os 54%, Pd 46% |
| 18 | 87.7 | 2.63 | A″ | Raman and infrared | 8.9 | Os 53%, Pd 47% |
| 19 | 96.0 | 2.88 | A″ | Raman and infrared | 5.3 | Pd 89% |
| 20 | 96.2 | 2.88 | A′ | Raman and infrared | 5.2 | Pd 91% |
| 21 | 100.3 | 3.01 | A′ | Raman and infrared | 10.2 | Os 76%, Pd 24% |
| 22 | 105.3 | 3.16 | A′ | Raman and infrared | 8.2 | Os 85%, Pd 15% |
| 23 | 105.3 | 3.16 | A″ | Raman and infrared | 8.3 | Os 84%, Pd 16% |
| 24 | 109.8 | 3.29 | A′ | Raman and infrared | 8.1 | Pd 67%, Os 33% |
| 25 | 122.4 | 3.67 | A′ | Raman and infrared | 7.7 | Os 96% |
| 26 | 122.5 | 3.67 | A″ | Raman and infrared | 7.7 | Os 96% |
| 27 | 142.0 | 4.26 | A′ | Raman and infrared | 6.9 | Os 99% |
| 28 | 142.0 | 4.26 | A″ | Raman and infrared | 6.9 | Os 99% |
| 29 | 143.8 | 4.31 | A′ | Raman and infrared | 10.4 | Os 75%, Pd 25% |
| 30 | 152.4 | 4.57 | A′ | Raman and infrared | 10.5 | Pd 59%, Os 41% |
| 31 | 157.7 | 4.73 | A′ | Raman and infrared | 6.6 | Os 100% |
| 32 | 157.7 | 4.73 | A″ | Raman and infrared | 6.5 | Os 100% |
| 33 | 164.3 | 4.92 | A′ | Raman and infrared | 6.8 | Os 100% |
| 34 | 164.3 | 4.93 | A″ | Raman and infrared | 6.8 | Os 100% |
| 35 | 167.0 | 5.01 | A′ | Raman and infrared | 6.7 | Os 100% |
| 36 | 167.1 | 5.01 | A″ | Raman and infrared | 6.6 | Os 100% |
| 37 | 173.9 | 5.21 | A′ | Raman and infrared | 10.9 | Os 72%, Pd 28% |
| 38 | 178.9 | 5.36 | A′ | Raman and infrared | 8.6 | Os 88% |
| 39 | 190.2 | 5.70 | A′ | Raman and infrared | 6.2 | Os 93% |
| 40 | 193.2 | 5.79 | A′ | Raman and infrared | 8.2 | Pd 63%, Os 37% |
| 41 | 209.6 | 6.28 | A′ | Raman and infrared | 7.1 | Pd 77%, Os 23% |
| 42 | 213.5 | 6.40 | A′ | Raman and infrared | 8.7 | Os 87% |
| 43 | 223.1 | 6.69 | A′ | Raman and infrared | 6.4 | Pd 86% |
| 44 | 228.7 | 6.86 | A′ | Raman and infrared | 5.9 | Os 89% |
| 45 | 232.8 | 6.98 | A′ | Raman and infrared | 6.2 | Os 88% |

The eigenvectors of the lowest and highest modes follow, weighted by mass and of unit length, with one partner of any degenerate set:

| Atom | 25 cm⁻¹ (A″) | 25 cm⁻¹ (A′) | 26 cm⁻¹ (A″) | 229 cm⁻¹ (A′) | 233 cm⁻¹ (A′) |
| --- | --- | --- | --- | --- | --- |
| Pd1 | -0.218 0.377 0.000 | -0.358 -0.207 0.000 | 0.149 -0.259 0.000 | 0.000 0.000 0.055 | 0.000 0.000 -0.072 |
| Pd2 | -0.138 0.238 0.000 | -0.247 -0.142 0.000 | -0.069 0.120 0.000 | 0.000 0.000 0.230 | 0.000 0.000 -0.083 |
| Pd3 | -0.210 0.363 0.000 | -0.356 -0.205 0.000 | 0.038 -0.066 0.000 | 0.000 0.000 -0.126 | 0.000 0.000 0.066 |
| Pd4 | -0.147 0.255 0.000 | -0.232 -0.134 0.000 | 0.215 -0.372 0.000 | 0.000 0.000 0.006 | 0.000 0.000 0.092 |
| Pd5 | -0.021 0.037 0.000 | -0.014 -0.008 0.000 | 0.211 -0.366 0.000 | 0.000 0.000 -0.076 | 0.000 0.000 -0.146 |
| Pd6 | 0.084 -0.145 0.000 | 0.159 0.092 0.000 | 0.130 -0.226 0.000 | 0.000 0.000 0.174 | 0.001 0.000 0.277 |
| Os1 | 0.089 -0.154 0.000 | 0.148 0.086 0.000 | -0.054 0.094 0.000 | 0.001 0.000 0.113 | -0.001 -0.001 -0.251 |
| Os2 | 0.153 -0.265 0.000 | 0.274 0.158 0.000 | 0.079 -0.138 0.000 | 0.000 0.000 0.272 | 0.000 0.000 0.537 |
| Os3 | 0.144 -0.250 0.000 | 0.254 0.147 0.000 | 0.037 -0.065 0.000 | 0.001 0.000 -0.105 | 0.000 0.000 -0.305 |
| Os4 | 0.121 -0.209 0.000 | 0.208 0.120 0.000 | -0.011 0.020 0.000 | -0.001 0.000 -0.012 | 0.000 0.000 0.233 |
| Os5 | -0.082 0.142 0.000 | -0.159 -0.092 0.000 | -0.152 0.263 0.000 | 0.000 0.000 0.558 | 0.000 0.000 -0.196 |
| Os6 | 0.050 -0.087 0.000 | 0.077 0.044 0.000 | -0.092 0.160 0.000 | -0.001 -0.001 -0.204 | 0.001 0.001 0.218 |
| Os7 | 0.007 -0.012 0.000 | -0.003 -0.002 0.000 | -0.123 0.213 0.000 | 0.000 0.000 0.234 | 0.000 0.000 -0.151 |
| Os8 | -0.042 0.072 0.000 | -0.089 -0.051 0.000 | -0.145 0.252 0.000 | 0.000 0.000 -0.332 | 0.000 0.000 0.137 |
| Os9 | -0.104 0.180 0.000 | -0.196 -0.113 0.000 | -0.152 0.263 0.000 | 0.000 0.000 -0.451 | 0.000 0.000 0.154 |
| Os10 | 0.149 -0.258 0.000 | 0.269 0.155 0.000 | 0.109 -0.189 0.000 | 0.000 0.000 -0.269 | 0.000 0.000 -0.477 |

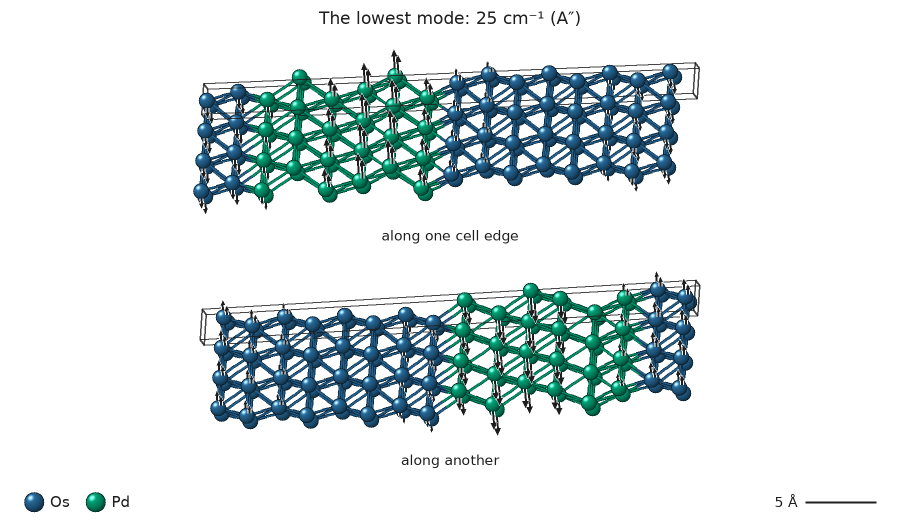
The lowest mode of polymorph S2 of Os5Pd3, at 25 cm⁻¹ (A″). Its kinetic energy and motion: Pd 56%, Os 44%. The arrows give the atoms' displacements, much enlarged and seen along two edges of the cell. Those under 15% of the largest are left out.

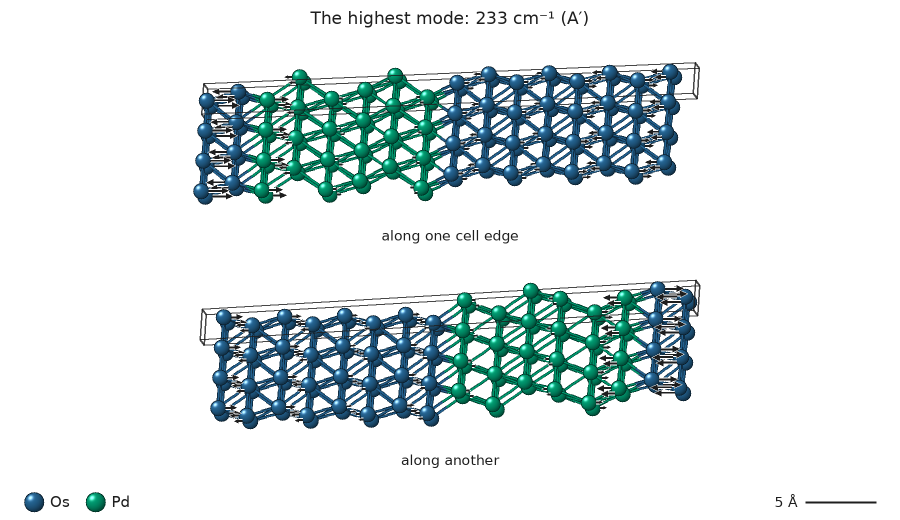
The highest mode of polymorph S2 of Os5Pd3, at 233 cm⁻¹ (A′). Its kinetic energy and motion: Os 88%. The arrows give the atoms' displacements, much enlarged and seen along two edges of the cell. Those under 15% of the largest are left out.

### Convergence and error bars

To test the settings, a mode was frozen in, by 0.03 Å for the atom that moves most, in both senses. The table has its normal coordinate Q in Å √amu, and the returned forces projected on it, in eV/(Å √amu). The frequency is 521.47 times the root of (F₋ − F₊)/2Q.

| Mode | k-mesh | Cutoff (eV) | Q | F₊ | F₋ | cm⁻¹ |
| --- | --- | --- | --- | --- | --- | --- |
| 25 cm⁻¹ (A″) | 15×15×1 | 500 | 0.71126 | -0.001674 | 0.001675 | 25.30 |
| 25 cm⁻¹ (A″) | 22×22×2 | 500 | 0.71126 | -0.001683 | 0.001683 | 25.37 |
| 25 cm⁻¹ (A″) | 15×15×1 | 650 | 0.71126 | -0.001675 | 0.001674 | 25.30 |
| 233 cm⁻¹ (A′) | 15×15×1 | 500 | 0.77000 | -0.151278 | 0.156396 | 233.09 |
| 233 cm⁻¹ (A′) | 22×22×2 | 500 | 0.77000 | -0.149126 | 0.154025 | 231.37 |
| 233 cm⁻¹ (A′) | 15×15×1 | 650 | 0.77000 | -0.151322 | 0.156296 | 233.06 |

So the mode at 25 cm⁻¹ (A″) moves by 0.06 for the finer mesh, 0.00 for the higher cutoff, 0.00 for freezing the mode in place of single atoms and 0.01 for the noise in the force constants, which add in quadrature to ±0.1 cm⁻¹.

So the mode at 233 cm⁻¹ (A′) moves by 1.72 for the finer mesh, 0.02 for the higher cutoff, 0.26 for freezing the mode in place of single atoms and 0.00 for the noise in the force constants, which add in quadrature to ±1.8 cm⁻¹.

The error bars are numerical, and rounded up. They leave out the functional's own error, which is usually the larger, and all effects of temperature.

### Against the learned potential

The search for structures calculated the same modes in its learned interatomic potential, which is neither PET-MAD nor PET-OMat, and returned the frequencies in the last column.

| Place | DFT (cm⁻¹) | Potential (cm⁻¹) |
| --- | --- | --- |
| 1 | 25 | 25 |
| 2 | 25 | 25 |
| 3 | 26 | 26 |
| 4 | 26 | 26 |
| 5 | 47 | 49 |
| 6 | 47 | 49 |
| 7 | 50 | 50 |
| 8 | 50 | 50 |
| 9 | 52 | 50 |
| 10 | 58 | 57 |
| 11 | 66 | 69 |
| 12 | 66 | 69 |
| 13 | 71 | 73 |
| 14 | 71 | 73 |
| 15 | 84 | 89 |
| 16 | 84 | 89 |
| 17 | 87 | 90 |
| 18 | 88 | 90 |
| 19 | 96 | 98 |
| 20 | 96 | 100 |
| 21 | 100 | 101 |
| 22 | 105 | 105 |
| 23 | 105 | 105 |
| 24 | 110 | 109 |
| 25 | 122 | 121 |
| 26 | 122 | 121 |
| 27 | 142 | 140 |
| 28 | 142 | 140 |
| 29 | 144 | 141 |
| 30 | 152 | 151 |
| 31 | 158 | 154 |
| 32 | 158 | 154 |
| 33 | 164 | 160 |
| 34 | 164 | 160 |
| 35 | 167 | 165 |
| 36 | 167 | 165 |
| 37 | 174 | 173 |
| 38 | 179 | 177 |
| 39 | 190 | 190 |
| 40 | 193 | 194 |
| 41 | 210 | 210 |
| 42 | 213 | 211 |
| 43 | 223 | 223 |
| 44 | 229 | 225 |
| 45 | 233 | 230 |

Paired in order of frequency, the learned potential's 45 optical modes differ from DFT's by 2 cm⁻¹ in root mean square, and by 5 at most. Above 100 cm⁻¹ the potential is 0.9% lower at the median. Its lowest is 25 cm⁻¹ and its highest 230. Each method is on its own relaxed cell.

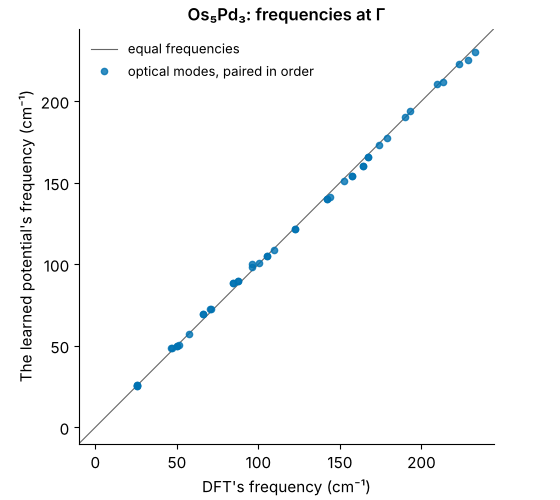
The optical frequencies at Γ of polymorph S2 of Os5Pd3, in the learned potential against DFT, paired in order of frequency and not by symmetry. An imaginary frequency is drawn as negative.


```
Our DFT code, r²SCAN+rVV10, a relaxation of the cell and the atoms: 16 atoms (Cm at rest), 15×15×1 k-points, 500 eV, 7 s on one NVIDIA H100 GPU
Our DFT code, r²SCAN+rVV10, the forces and stress at rest: 16 atoms (Cm at rest), 15×15×1 k-points, 500 eV, 4 s on one NVIDIA H100 GPU
Our DFT code, r²SCAN+rVV10, the forces of a displaced cell: 16 atoms (Cm at rest), 15×15×1 k-points, 500 eV, 4 s (median of 64 runs) on one NVIDIA H100 GPU
Our DFT code, r²SCAN+rVV10, the forces of a frozen mode: 16 atoms (Cm at rest), 15×15×1 k-points, 500 eV, 4 s (median of 4 runs) on one NVIDIA H100 GPU
Our DFT code, r²SCAN+rVV10, the forces of a frozen mode: 16 atoms (Cm at rest), 22×22×2 k-points, 500 eV, 8 s (median of 4 runs) on one NVIDIA H100 GPU
Our DFT code, r²SCAN+rVV10, the forces of a frozen mode: 16 atoms (Cm at rest), 15×15×1 k-points, 650 eV, 5 s (median of 4 runs) on one NVIDIA H100 GPU
```

### Limits

Only Γ was calculated, so these modes say nothing of distortions that enlarge the cell. They are harmonic, at 0 K.

## The vibrations under pressure: polymorph S2 of Os5Pd3

The modes are from r²SCAN+rVV10, in our DFT code. The log of the vibrations tells of the occupations.

Pressure shortens bonds and usually raises their frequencies, and a mode that falls instead may point to a coming distortion. The elastic constants and the atoms' shifts under strain, from strained cells, gave the cell and the atoms for a small pressure of each sign. Each of those cells then had its force constants calculated as the relaxed one had, by displacements of 0.015 Å in r²SCAN+rVV10, in our DFT code.

The relaxed cell was strained in each of the six ways, in both senses, with the atoms held at their fractional places. The stress in GPa, positive in tension, and the forces in eV/Å are from r²SCAN+rVV10 on a mesh of 16×16×1 k-points. Shears are engineering strains, and tensors are listed as xx, yy, zz, yz, xz and xy. Our DFT code returned:

```
strain xx +1%
stress 5.6339 1.9720 2.1757 0.0960 0.0049 0.0092
Pd1 -0.00027 -0.00078 0.00940
Pd2 -0.00088 0.00188 0.05072
Pd3 0.00016 -0.00054 -0.01140
Pd4 -0.00052 0.00187 -0.00766
Pd5 0.00117 0.02138 0.00528
Pd6 0.00177 -0.00028 -0.04136
Os1 -0.00131 -0.03469 -0.01174
Os2 0.00288 0.04264 0.01562
Os3 -0.00143 -0.02864 -0.04890
Os4 0.00220 0.03858 0.03634
Os5 0.00146 -0.04527 0.06130
Os6 0.00271 0.03561 0.01381
Os7 -0.00450 -0.04059 -0.03682
Os8 0.00090 0.02829 0.03374
Os9 0.00047 0.02081 -0.04786
Os10 -0.00482 -0.04028 -0.02045

strain xx -1%
stress -6.5899 -2.4047 -1.7064 -0.0970 0.0047 0.0089
Pd1 -0.00047 0.00039 0.01130
Pd2 -0.00121 -0.00403 0.04131
Pd3 0.00044 0.00092 -0.00338
Pd4 0.00009 -0.00209 -0.01295
Pd5 0.00033 -0.02180 -0.00372
Pd6 0.00221 0.00257 0.01042
Os1 -0.00124 0.03469 -0.01357
Os2 0.00385 -0.04091 -0.02346
Os3 -0.00192 0.02947 -0.04659
Os4 0.00322 -0.03819 0.03424
Os5 0.00054 0.04910 0.06587
Os6 0.00319 -0.03398 0.01600
Os7 -0.00574 0.03760 -0.02996
Os8 0.00139 -0.03001 0.03852
Os9 0.00143 -0.01989 -0.12939
Os10 -0.00610 0.03615 0.04536

strain yy +1%
stress 1.9351 5.6705 2.1754 -0.0932 -0.0016 0.0062
Pd1 -0.00073 0.00029 0.00925
Pd2 -0.00169 -0.00359 0.05045
Pd3 0.00106 0.00106 -0.01130
Pd4 -0.00005 -0.00210 -0.00767
Pd5 0.00025 -0.02072 0.00576
Pd6 0.00249 0.00310 -0.04113
Os1 -0.00068 0.03210 -0.01205
Os2 0.00288 -0.03833 0.01655
Os3 -0.00160 0.02604 -0.04911
Os4 0.00283 -0.03482 0.03630
Os5 0.00084 0.04568 0.06048
Os6 0.00278 -0.03113 0.01394
Os7 -0.00545 0.03408 -0.03683
Os8 0.00096 -0.02648 0.03443
Os9 0.00108 -0.01926 -0.04734
Os10 -0.00497 0.03406 -0.02172

strain yy -1%
stress -2.4469 -6.5474 -1.7061 0.1062 0.0105 0.0102
Pd1 -0.00016 -0.00069 0.01143
Pd2 -0.00068 0.00267 0.04157
Pd3 -0.00038 -0.00107 -0.00344
Pd4 -0.00025 0.00214 -0.01292
Pd5 0.00125 0.02255 -0.00430
Pd6 0.00141 -0.00011 0.01030
Os1 -0.00216 -0.03814 -0.01395
Os2 0.00411 0.04656 -0.02445
Os3 -0.00181 -0.03260 -0.04620
Os4 0.00243 0.04236 0.03441
Os5 0.00070 -0.04933 0.06669
Os6 0.00343 0.03916 0.01648
Os7 -0.00466 -0.04442 -0.02990
Os8 0.00139 0.03245 0.03762
Os9 0.00121 0.02204 -0.12977
Os10 -0.00585 -0.04356 0.04643

strain zz +1%
stress 1.6898 1.6789 6.7888 0.0048 0.0083 0.0095
Pd1 -0.00038 -0.00022 0.00988
Pd2 -0.00071 -0.00041 0.12661
Pd3 -0.00003 -0.00002 0.00161
Pd4 0.00012 0.00007 -0.00925
Pd5 0.00060 0.00035 -0.00992
Pd6 0.00152 0.00088 -0.08706
Os1 -0.00198 -0.00115 -0.01425
Os2 0.00432 0.00249 0.01202
Os3 -0.00192 -0.00111 -0.02826
Os4 0.00243 0.00140 0.00982
Os5 0.00031 0.00018 0.02372
Os6 0.00339 0.00196 0.01635
Os7 -0.00453 -0.00262 -0.00197
Os8 0.00138 0.00080 0.01748
Os9 0.00136 0.00079 0.10329
Os10 -0.00589 -0.00340 -0.17008

strain zz -1%
stress -2.2176 -2.2271 -6.7078 0.0000 -0.0001 0.0082
Pd1 -0.00047 -0.00027 0.01057
Pd2 -0.00164 -0.00095 -0.04036
Pd3 0.00068 0.00040 -0.01835
Pd4 -0.00042 -0.00024 -0.01115
Pd5 0.00095 0.00055 0.01358
Pd6 0.00221 0.00127 0.05912
Os1 -0.00049 -0.00028 -0.01649
Os2 0.00263 0.00152 -0.02506
Os3 -0.00136 -0.00079 -0.06948
Os4 0.00262 0.00152 0.06376
Os5 0.00146 0.00084 0.11180
Os6 0.00257 0.00148 0.01664
Os7 -0.00543 -0.00313 -0.06581
Os8 0.00065 0.00037 0.05636
Os9 0.00080 0.00046 -0.29352
Os10 -0.00476 -0.00275 0.20838

strain yz +2%
stress 0.0068 -0.4637 0.0327 3.7783 0.0083 0.0153
Pd1 -0.00024 0.00259 0.00948
Pd2 -0.00114 0.04762 0.04291
Pd3 0.00003 0.01168 -0.00837
Pd4 -0.00041 0.00018 -0.00943
Pd5 0.00113 -0.00941 0.00186
Pd6 0.00169 -0.03856 -0.01234
Os1 -0.00043 -0.01326 -0.00878
Os2 0.00262 0.04509 -0.00150
Os3 -0.00165 -0.00448 -0.05129
Os4 0.00247 -0.01177 0.03609
Os5 0.00110 -0.04946 0.06212
Os6 0.00227 0.01681 0.01125
Os7 -0.00505 0.01415 -0.03469
Os8 0.00100 -0.00632 0.03927
Os9 0.00111 0.17980 -0.09470
Os10 -0.00450 -0.18466 0.01813

strain yz -2%
stress -0.3831 -0.0594 0.0242 -3.7478 0.0010 0.0026
Pd1 -0.00046 -0.00218 0.01013
Pd2 -0.00100 -0.04664 0.04270
Pd3 0.00055 -0.00998 -0.00794
Pd4 -0.00018 -0.00143 -0.01062
Pd5 0.00049 0.01848 0.00217
Pd6 0.00238 0.04536 -0.01148
Os1 -0.00184 -0.01382 -0.01058
Os2 0.00396 -0.01515 -0.00107
Os3 -0.00161 -0.02322 -0.05125
Os4 0.00284 0.03954 0.03680
Os5 0.00093 0.02718 0.06207
Os6 0.00342 0.01234 0.01309
Os7 -0.00505 -0.04513 -0.03513
Os8 0.00110 0.03347 0.03857
Os9 0.00076 -0.17546 -0.09519
Os10 -0.00627 0.15663 0.01775

strain xz +2%
stress -0.2511 -0.2108 0.0374 -0.0066 3.7713 0.2145
Pd1 0.00211 -0.00054 0.00919
Pd2 0.04602 -0.00177 0.04294
Pd3 0.01082 -0.00078 -0.00852
Pd4 0.00039 0.00018 -0.00899
Pd5 -0.01275 -0.00327 0.00222
Pd6 -0.04032 -0.00139 -0.01268
Os1 -0.00005 0.01291 -0.00875
Os2 0.03259 -0.01186 -0.00127
Os3 0.00770 0.01194 -0.05158
Os4 -0.02311 -0.01094 0.03635
Os5 -0.03721 0.01240 0.06179
Os6 0.00445 -0.01182 0.01123
Os7 0.02448 0.00958 -0.03504
Os8 -0.01881 -0.01236 0.03980
Os9 0.17867 -0.00097 -0.09452
Os10 -0.17497 0.00869 0.01783

strain xz -2%
stress -0.2520 -0.1868 0.0204 -0.0137 -3.7631 -0.1968
Pd1 -0.00291 -0.00074 0.01033
Pd2 -0.04809 -0.00164 0.04265
Pd3 -0.01025 -0.00026 -0.00781
Pd4 -0.00097 0.00040 -0.01105
Pd5 0.01445 -0.00389 0.00206
Pd6 0.04438 -0.00071 -0.01106
Os1 -0.00220 0.01152 -0.01071
Os2 -0.02610 -0.01052 -0.00121
Os3 -0.01098 0.01196 -0.05081
Os4 0.02860 -0.01058 0.03649
Os5 0.03925 0.01221 0.06235
Os6 0.00127 -0.01070 0.01329
Os7 -0.03477 0.00961 -0.03484
Os8 0.02104 -0.01228 0.03790
Os9 -0.17699 -0.00132 -0.09529
Os10 0.16427 0.00694 0.01771

strain xy +2%
stress -0.2564 -0.4643 0.2626 0.0063 0.2043 3.9368
Pd1 -0.00130 -0.00011 0.01104
Pd2 0.00553 0.00048 0.04362
Pd3 -0.00228 -0.00024 -0.00734
Pd4 0.00361 -0.00063 -0.01062
Pd5 0.04458 0.00138 0.00006
Pd6 -0.00149 -0.00016 -0.01254
Os1 -0.07125 0.00108 -0.00892
Os2 0.08644 0.00010 -0.00222
Os3 -0.05911 0.00090 -0.04711
Os4 0.07671 -0.00066 0.03257
Os5 -0.09199 0.00264 0.06028
Os6 0.07222 -0.00048 0.01262
Os7 -0.08003 -0.00059 -0.03283
Os8 0.05881 -0.00094 0.03659
Os9 0.04046 -0.00089 -0.08454
Os10 -0.08091 -0.00188 0.00933

strain xy -2%
stress -0.2555 -0.4575 0.2577 -0.0054 -0.1979 -3.9283
Pd1 0.00006 -0.00089 0.01043
Pd2 -0.00784 -0.00086 0.04290
Pd3 0.00305 0.00141 -0.00701
Pd4 -0.00363 0.00014 -0.01064
Pd5 -0.04377 -0.00031 0.00171
Pd6 0.00578 0.00121 -0.01226
Os1 0.06750 0.00243 -0.01024
Os2 -0.07912 0.00003 0.00015
Os3 0.05560 0.00076 -0.04764
Os4 -0.07148 0.00024 0.03290
Os5 0.09321 0.00179 0.05815
Os6 -0.06527 -0.00068 0.01323
Os7 0.06999 -0.00210 -0.03309
Os8 -0.05631 -0.00088 0.03860
Os9 -0.03786 -0.00006 -0.08366
Os10 0.07008 -0.00223 0.00647
```

### The squeezed cell

Its vectors, as rows in Å, are:

```
-2.7208   0.0002  -0.0002
 1.3606  -2.3566   0.0000
 1.3633   0.7871  35.0099
```

It returned this stress in GPa, positive in tension:

```
-3.8666  -0.0002  -0.0006
-0.0002  -3.8663  -0.0004
-0.0006  -0.0004  -3.9093
```

So its pressure is +3.8808 GPa from the relaxed cell's -0.0001, at a volume -1.20% from it. The largest force left on an atom is 5.4 meV/Å. Its displaced cells returned these forces in eV/Å, with the shifts in Å:

```
at rest
Pd1 0.00007 0.00004 0.00040
Pd2 -0.00003 -0.00002 0.00087
Pd3 0.00006 0.00003 0.00007
Pd4 0.00005 0.00003 -0.00065
Pd5 -0.00003 -0.00002 0.00096
Pd6 -0.00021 -0.00012 -0.00306
Os1 -0.00010 -0.00006 0.00195
Os2 -0.00002 -0.00001 -0.00048
Os3 0.00001 0.00001 0.00199
Os4 -0.00004 -0.00002 -0.00277
Os5 -0.00027 -0.00016 -0.00123
Os6 0.00001 0.00001 -0.00164
Os7 0.00017 0.00010 0.00327
Os8 -0.00014 -0.00008 -0.00237
Os9 0.00011 0.00007 0.00536
Os10 0.00034 0.00020 -0.00266

Pd1 moved by -0.01500 0.00000 0.00000
Pd1 0.03033 0.00010 0.00019
Pd2 0.00124 -0.00004 0.00097
Pd3 -0.01609 0.00024 0.00071
Pd4 -0.01666 -0.00025 -0.00108
Pd5 0.00172 0.00003 0.00089
Pd6 -0.00011 -0.00019 -0.00309
Os1 -0.00001 -0.00011 0.00198
Os2 -0.00008 0.00005 -0.00056
Os3 0.00002 -0.00001 0.00204
Os4 -0.00006 0.00001 -0.00281
Os5 -0.00028 -0.00020 -0.00118
Os6 -0.00015 0.00008 -0.00166
Os7 0.00035 0.00009 0.00330
Os8 -0.00016 -0.00010 -0.00240
Os9 -0.00030 0.00012 0.00530
Os10 0.00026 0.00018 -0.00260

Pd1 moved by 0.01500 0.00000 0.00000
Pd1 -0.03018 -0.00007 0.00060
Pd2 -0.00130 -0.00001 0.00083
Pd3 0.01621 0.00028 0.00041
Pd4 0.01676 -0.00012 -0.00116
Pd5 -0.00179 -0.00004 0.00095
Pd6 -0.00030 -0.00005 -0.00303
Os1 -0.00018 0.00000 0.00191
Os2 0.00004 -0.00007 -0.00039
Os3 0.00001 0.00002 0.00195
Os4 -0.00002 -0.00005 -0.00273
Os5 -0.00027 -0.00012 -0.00130
Os6 0.00018 -0.00007 -0.00160
Os7 0.00000 0.00011 0.00323
Os8 -0.00011 -0.00006 -0.00235
Os9 0.00054 0.00003 0.00542
Os10 0.00042 0.00022 -0.00274

Pd1 moved by 0.00058 0.00034 0.01498
Pd1 -0.00088 -0.00051 -0.17172
Pd2 0.00001 0.00001 0.00206
Pd3 0.00047 0.00027 0.08654
Pd4 0.00056 0.00032 0.08416
Pd5 -0.00003 -0.00002 0.00093
Pd6 -0.00026 -0.00015 -0.00388
Os1 -0.00008 -0.00005 0.00205
Os2 -0.00002 -0.00001 -0.00022
Os3 -0.00002 -0.00001 0.00166
Os4 -0.00002 -0.00001 -0.00275
Os5 -0.00027 -0.00016 0.00010
Os6 0.00001 0.00001 -0.00152
Os7 0.00015 0.00009 0.00289
Os8 -0.00011 -0.00006 -0.00243
Os9 0.00010 0.00006 0.00399
Os10 0.00040 0.00023 -0.00186

Pd1 moved by -0.00058 -0.00034 -0.01498
Pd1 0.00104 0.00060 0.17238
Pd2 -0.00007 -0.00004 -0.00031
Pd3 -0.00029 -0.00017 -0.08189
Pd4 -0.00053 -0.00031 -0.08994
Pd5 -0.00003 -0.00001 0.00107
Pd6 -0.00014 -0.00008 -0.00221
Os1 -0.00011 -0.00007 0.00185
Os2 -0.00002 -0.00001 -0.00075
Os3 0.00004 0.00003 0.00233
Os4 -0.00006 -0.00004 -0.00281
Os5 -0.00028 -0.00016 -0.00251
Os6 0.00002 0.00001 -0.00175
Os7 0.00020 0.00011 0.00362
Os8 -0.00017 -0.00010 -0.00231
Os9 0.00013 0.00008 0.00672
Os10 0.00027 0.00016 -0.00351

Pd2 moved by -0.01500 0.00000 0.00000
Pd1 0.00134 0.00004 0.00031
Pd2 0.03669 -0.00014 0.00079
Pd3 -0.01513 -0.00017 -0.00029
Pd4 0.00017 -0.00004 -0.00060
Pd5 -0.00014 0.00001 0.00099
Pd6 -0.00015 -0.00006 -0.00308
Os1 0.00034 -0.00001 0.00202
Os2 -0.00004 0.00001 -0.00052
Os3 -0.00005 -0.00001 0.00202
Os4 -0.00022 -0.00004 -0.00278
Os5 -0.00609 -0.00009 -0.00123
Os6 -0.00010 0.00008 -0.00176
Os7 0.00016 0.00010 0.00334
Os8 -0.00013 -0.00018 -0.00238
Os9 -0.01694 0.00035 0.00585
Os10 0.00028 0.00017 -0.00267

Pd2 moved by 0.01500 0.00000 0.00000
Pd1 -0.00120 0.00007 0.00048
Pd2 -0.03673 -0.00010 0.00065
Pd3 0.01524 -0.00020 -0.00046
Pd4 -0.00007 0.00010 -0.00068
Pd5 0.00007 -0.00005 0.00092
Pd6 -0.00025 -0.00017 -0.00304
Os1 -0.00054 -0.00010 0.00187
Os2 0.00000 -0.00003 -0.00045
Os3 0.00008 0.00002 0.00196
Os4 0.00014 -0.00001 -0.00275
Os5 0.00555 -0.00016 -0.00137
Os6 0.00013 -0.00005 -0.00153
Os7 0.00018 0.00010 0.00328
Os8 -0.00015 0.00003 -0.00245
Os9 0.01717 0.00033 0.00623
Os10 0.00040 0.00022 -0.00266

Pd2 moved by 0.00058 0.00034 0.01498
Pd1 -0.00005 -0.00003 0.00161
Pd2 -0.00152 -0.00088 -0.19689
Pd3 0.00067 0.00039 0.07819
Pd4 0.00008 0.00005 -0.00124
Pd5 -0.00005 -0.00003 0.00120
Pd6 -0.00017 -0.00010 -0.00341
Os1 -0.00010 -0.00006 0.00225
Os2 -0.00003 -0.00002 -0.00033
Os3 -0.00003 -0.00002 0.00196
Os4 0.00002 0.00001 -0.00281
Os5 -0.00008 -0.00004 0.02406
Os6 0.00003 0.00002 -0.00123
Os7 0.00018 0.00011 -0.00060
Os8 -0.00018 -0.00010 0.00186
Os9 0.00090 0.00052 0.09793
Os10 0.00032 0.00019 -0.00256

Pd2 moved by -0.00058 -0.00034 -0.01498
Pd1 0.00020 0.00011 -0.00077
Pd2 0.00144 0.00083 0.19657
Pd3 -0.00063 -0.00036 -0.08261
Pd4 0.00002 0.00001 -0.00003
Pd5 -0.00001 -0.00001 0.00071
Pd6 -0.00024 -0.00014 -0.00272
Os1 -0.00009 -0.00005 0.00161
Os2 -0.00001 -0.00001 -0.00061
Os3 0.00006 0.00003 0.00204
Os4 -0.00010 -0.00006 -0.00277
Os5 -0.00046 -0.00026 -0.02560
Os6 0.00000 0.00000 -0.00196
Os7 0.00016 0.00009 0.00703
Os8 -0.00010 -0.00006 -0.00664
Os9 -0.00059 -0.00034 -0.08147
Os10 0.00036 0.00021 -0.00278

Pd3 moved by -0.01500 0.00000 0.00000
Pd1 -0.01609 -0.00019 0.00020
Pd2 -0.01522 0.00023 0.00125
Pd3 0.02982 0.00002 -0.00010
Pd4 0.00177 0.00013 -0.00072
Pd5 -0.00011 -0.00012 0.00091
Pd6 -0.00019 -0.00010 -0.00304
Os1 -0.00022 -0.00007 0.00188
Os2 0.00013 -0.00002 -0.00044
Os3 -0.00012 -0.00001 0.00199
Os4 0.00007 0.00000 -0.00273
Os5 -0.00159 -0.00017 -0.00134
Os6 0.00021 -0.00002 -0.00159
Os7 -0.00006 0.00006 0.00327
Os8 0.00003 0.00000 -0.00238
Os9 0.00125 0.00005 0.00550
Os10 0.00031 0.00021 -0.00268

Pd3 moved by 0.01500 0.00000 0.00000
Pd1 0.01622 -0.00016 -0.00028
Pd2 0.01516 0.00020 0.00139
Pd3 -0.02969 -0.00004 0.00021
Pd4 -0.00166 -0.00005 -0.00063
Pd5 0.00004 0.00008 0.00099
Pd6 -0.00021 -0.00013 -0.00308
Os1 0.00002 -0.00004 0.00203
Os2 -0.00017 -0.00001 -0.00051
Os3 0.00015 0.00002 0.00198
Os4 -0.00015 -0.00004 -0.00282
Os5 0.00104 -0.00013 -0.00118
Os6 -0.00018 0.00004 -0.00169
Os7 0.00040 0.00013 0.00327
Os8 -0.00031 -0.00015 -0.00236
Os9 -0.00101 0.00009 0.00532
Os10 0.00037 0.00018 -0.00265

Pd3 moved by 0.00058 0.00034 0.01498
Pd1 0.00052 0.00030 0.08235
Pd2 0.00051 0.00030 0.08362
Pd3 -0.00094 -0.00054 -0.16973
Pd4 0.00004 0.00002 -0.00055
Pd5 -0.00004 -0.00002 0.00035
Pd6 -0.00027 -0.00016 -0.00270
Os1 -0.00006 -0.00003 0.00203
Os2 -0.00003 -0.00001 -0.00069
Os3 0.00006 0.00004 0.00216
Os4 -0.00012 -0.00007 -0.00289
Os5 -0.00018 -0.00010 -0.00089
Os6 -0.00002 -0.00001 -0.00145
Os7 0.00023 0.00013 0.00290
Os8 -0.00019 -0.00011 -0.00254
Os9 0.00011 0.00006 0.01068
Os10 0.00037 0.00021 -0.00266

Pd3 moved by -0.00058 -0.00034 -0.01498
Pd1 -0.00043 -0.00025 -0.08606
Pd2 -0.00050 -0.00029 -0.07720
Pd3 0.00104 0.00060 0.16935
Pd4 0.00006 0.00004 -0.00065
Pd5 -0.00002 -0.00001 0.00162
Pd6 -0.00014 -0.00008 -0.00344
Os1 -0.00013 -0.00008 0.00187
Os2 -0.00001 -0.00001 -0.00025
Os3 -0.00004 -0.00002 0.00183
Os4 0.00004 0.00002 -0.00268
Os5 -0.00037 -0.00021 -0.00153
Os6 0.00005 0.00003 -0.00181
Os7 0.00012 0.00007 0.00363
Os8 -0.00009 -0.00005 -0.00225
Os9 0.00012 0.00007 0.00027
Os10 0.00031 0.00018 -0.00269

Pd4 moved by -0.01500 0.00000 0.00000
Pd1 -0.01664 0.00019 0.00098
Pd2 0.00009 -0.00008 0.00084
Pd3 0.00177 0.00011 0.00005
Pd4 0.02781 0.00002 -0.00086
Pd5 -0.01211 -0.00022 0.00067
Pd6 -0.00076 -0.00007 -0.00303
Os1 -0.00023 0.00002 0.00195
Os2 -0.00003 -0.00007 -0.00033
Os3 -0.00005 0.00001 0.00192
Os4 0.00001 -0.00005 -0.00277
Os5 -0.00010 -0.00013 -0.00127
Os6 0.00011 -0.00005 -0.00160
Os7 0.00021 0.00013 0.00322
Os8 -0.00030 -0.00011 -0.00233
Os9 -0.00019 0.00007 0.00535
Os10 0.00040 0.00023 -0.00278

Pd4 moved by 0.01500 0.00000 0.00000
Pd1 0.01678 0.00032 0.00078
Pd2 -0.00014 0.00005 0.00090
Pd3 -0.00166 -0.00007 0.00017
Pd4 -0.02771 0.00005 -0.00059
Pd5 0.01204 -0.00023 0.00034
Pd6 0.00035 -0.00016 -0.00308
Os1 0.00004 -0.00013 0.00196
Os2 -0.00002 0.00004 -0.00061
Os3 0.00007 0.00000 0.00206
Os4 -0.00009 0.00001 -0.00279
Os5 -0.00045 -0.00020 -0.00120
Os6 -0.00008 0.00006 -0.00166
Os7 0.00014 0.00007 0.00331
Os8 0.00002 -0.00005 -0.00242
Os9 0.00043 0.00008 0.00537
Os10 0.00028 0.00015 -0.00255

Pd4 moved by 0.00058 0.00034 0.01498
Pd1 0.00071 0.00041 0.08969
Pd2 -0.00007 -0.00004 0.00026
Pd3 0.00003 0.00002 0.00008
Pd4 -0.00089 -0.00052 -0.17019
Pd5 0.00030 0.00017 0.07876
Pd6 -0.00008 -0.00005 -0.00035
Os1 -0.00011 -0.00006 0.00205
Os2 -0.00006 -0.00004 -0.00006
Os3 0.00004 0.00002 0.00228
Os4 -0.00003 -0.00002 -0.00329
Os5 -0.00029 -0.00017 -0.00117
Os6 0.00003 0.00002 -0.00147
Os7 0.00019 0.00011 0.00329
Os8 -0.00015 -0.00009 -0.00266
Os9 0.00012 0.00007 0.00626
Os10 0.00027 0.00015 -0.00350

Pd4 moved by -0.00058 -0.00034 -0.01498
Pd1 -0.00050 -0.00029 -0.08440
Pd2 0.00002 0.00001 0.00146
Pd3 0.00008 0.00005 -0.00002
Pd4 0.00097 0.00056 0.16883
Pd5 -0.00041 -0.00024 -0.08125
Pd6 -0.00033 -0.00019 -0.00579
Os1 -0.00008 -0.00005 0.00184
Os2 0.00003 0.00002 -0.00090
Os3 -0.00002 -0.00001 0.00168
Os4 -0.00005 -0.00003 -0.00225
Os5 -0.00026 -0.00015 -0.00129
Os6 -0.00001 0.00000 -0.00181
Os7 0.00016 0.00009 0.00325
Os8 -0.00013 -0.00007 -0.00210
Os9 0.00011 0.00006 0.00453
Os10 0.00041 0.00024 -0.00180

Pd5 moved by -0.01500 0.00000 0.00000
Pd1 0.00183 0.00008 0.00036
Pd2 -0.00013 0.00001 0.00090
Pd3 -0.00002 -0.00007 0.00009
Pd4 -0.01203 0.00025 -0.00023
Pd5 0.02233 -0.00036 0.00076
Pd6 -0.01071 0.00011 -0.00342
Os1 0.00003 -0.00010 0.00198
Os2 -0.00043 0.00002 -0.00066
Os3 -0.00014 0.00004 0.00198
Os4 -0.00019 -0.00005 -0.00271
Os5 -0.00014 -0.00012 -0.00120
Os6 -0.00015 0.00000 -0.00172
Os7 0.00029 0.00011 0.00331
Os8 -0.00010 -0.00007 -0.00239
Os9 -0.00008 0.00004 0.00542
Os10 -0.00037 0.00012 -0.00246

Pd5 moved by 0.01500 0.00000 0.00000
Pd1 -0.00169 0.00000 0.00049
Pd2 0.00007 -0.00005 0.00085
Pd3 0.00013 0.00013 0.00006
Pd4 0.01214 0.00024 -0.00045
Pd5 -0.02240 -0.00058 0.00124
Pd6 0.01031 0.00013 -0.00338
Os1 -0.00023 -0.00001 0.00195
Os2 0.00038 -0.00007 -0.00025
Os3 0.00016 -0.00002 0.00201
Os4 0.00011 0.00001 -0.00288
Os5 -0.00040 -0.00020 -0.00127
Os6 0.00018 0.00001 -0.00155
Os7 0.00006 0.00009 0.00322
Os8 -0.00018 -0.00009 -0.00235
Os9 0.00031 0.00009 0.00531
Os10 0.00105 0.00030 -0.00299

Pd5 moved by 0.00058 0.00034 0.01498
Pd1 0.00003 0.00002 0.00028
Pd2 -0.00006 -0.00003 0.00112
Pd3 0.00010 0.00006 -0.00058
Pd4 0.00038 0.00022 0.08157
Pd5 -0.00065 -0.00038 -0.16221
Pd6 0.00004 0.00002 0.07347
Os1 -0.00015 -0.00009 0.00208
Os2 0.00008 0.00004 0.00022
Os3 -0.00001 0.00000 0.00253
Os4 0.00001 0.00000 -0.00341
Os5 -0.00032 -0.00018 -0.00130
Os6 0.00000 0.00000 -0.00145
Os7 0.00014 0.00008 0.00318
Os8 -0.00011 -0.00006 -0.00231
Os9 0.00017 0.00010 0.00529
Os10 0.00036 0.00021 0.00151

Pd5 moved by -0.00058 -0.00034 -0.01498
Pd1 0.00011 0.00007 0.00042
Pd2 0.00001 0.00000 0.00062
Pd3 0.00001 0.00000 0.00069
Pd4 -0.00022 -0.00013 -0.07845
Pd5 0.00059 0.00034 0.16458
Pd6 -0.00051 -0.00029 -0.08417
Os1 -0.00005 -0.00003 0.00179
Os2 -0.00011 -0.00007 -0.00114
Os3 0.00003 0.00002 0.00143
Os4 -0.00009 -0.00005 -0.00212
Os5 -0.00023 -0.00013 -0.00117
Os6 0.00003 0.00002 -0.00181
Os7 0.00021 0.00012 0.00336
Os8 -0.00017 -0.00010 -0.00246
Os9 0.00005 0.00003 0.00546
Os10 0.00033 0.00019 -0.00705

Pd6 moved by -0.01500 0.00000 0.00000
Pd1 0.00017 -0.00002 0.00044
Pd2 0.00002 0.00004 0.00084
Pd3 0.00006 0.00004 0.00014
Pd4 -0.00050 0.00008 -0.00077
Pd5 -0.01054 -0.00026 0.00152
Pd6 0.04010 -0.00028 -0.00255
Os1 -0.00082 -0.00006 0.00189
Os2 0.00215 0.00011 -0.00022
Os3 0.00170 0.00000 0.00212
Os4 0.00003 -0.00001 -0.00294
Os5 -0.00051 -0.00020 -0.00122
Os6 0.00011 0.00000 -0.00142
Os7 -0.00023 0.00014 0.00315
Os8 0.00011 -0.00007 -0.00241
Os9 0.00039 0.00006 0.00537
Os10 -0.03225 0.00043 -0.00391

Pd6 moved by 0.01500 0.00000 0.00000
Pd1 -0.00002 0.00012 0.00033
Pd2 -0.00007 -0.00007 0.00091
Pd3 0.00005 0.00002 0.00001
Pd4 0.00061 -0.00001 -0.00056
Pd5 0.01046 -0.00023 0.00126
Pd6 -0.04050 -0.00019 -0.00262
Os1 0.00063 -0.00007 0.00210
Os2 -0.00219 0.00011 -0.00060
Os3 -0.00168 -0.00001 0.00201
Os4 -0.00011 -0.00003 -0.00280
Os5 -0.00003 -0.00013 -0.00124
Os6 -0.00009 0.00002 -0.00184
Os7 0.00058 0.00005 0.00334
Os8 -0.00039 -0.00008 -0.00232
Os9 -0.00017 0.00008 0.00535
Os10 0.03292 0.00042 -0.00334

Pd6 moved by 0.00058 0.00034 0.01498
Pd1 0.00010 0.00006 -0.00045
Pd2 -0.00001 -0.00001 0.00053
Pd3 0.00003 0.00002 0.00044
Pd4 0.00004 0.00003 0.00208
Pd5 0.00042 0.00024 0.08200
Pd6 -0.00175 -0.00101 -0.19689
Os1 -0.00008 -0.00004 0.00030
Os2 -0.00012 -0.00007 0.01292
Os3 -0.00007 -0.00004 0.01005
Os4 -0.00002 -0.00001 -0.00558
Os5 -0.00021 -0.00012 -0.00171
Os6 0.00001 0.00001 -0.00076
Os7 0.00020 0.00012 0.00357
Os8 -0.00017 -0.00010 -0.00241
Os9 0.00006 0.00004 0.00600
Os10 0.00155 0.00089 0.08991

Pd6 moved by -0.00058 -0.00034 -0.01498
Pd1 0.00005 0.00003 0.00123
Pd2 -0.00004 -0.00002 0.00121
Pd3 0.00008 0.00004 -0.00030
Pd4 0.00006 0.00003 -0.00337
Pd5 -0.00043 -0.00025 -0.07563
Pd6 0.00142 0.00082 0.19290
Os1 -0.00012 -0.00007 0.00356
Os2 0.00010 0.00006 -0.01415
Os3 0.00010 0.00006 -0.00624
Os4 -0.00007 -0.00004 0.00013
Os5 -0.00033 -0.00019 -0.00071
Os6 0.00002 0.00001 -0.00250
Os7 0.00014 0.00008 0.00297
Os8 -0.00011 -0.00006 -0.00238
Os9 0.00016 0.00009 0.00471
Os10 -0.00101 -0.00058 -0.10144

Os1 moved by -0.01500 0.00000 0.00000
Pd1 0.00016 -0.00001 0.00038
Pd2 0.00041 0.00003 0.00084
Pd3 -0.00006 0.00002 0.00003
Pd4 -0.00008 0.00010 -0.00063
Pd5 0.00010 -0.00007 0.00100
Pd6 -0.00093 -0.00011 -0.00308
Os1 0.15716 -0.00022 0.00225
Os2 0.00242 0.00009 -0.00065
Os3 0.00194 -0.00022 0.00185
Os4 -0.07873 0.00024 -0.00096
Os5 0.00006 0.00004 -0.00133
Os6 -0.08189 0.00014 -0.00409
Os7 0.00194 -0.00005 0.00368
Os8 -0.00013 -0.00015 -0.00221
Os9 -0.00052 0.00000 0.00539
Os10 -0.00183 0.00019 -0.00248

Os1 moved by 0.01500 0.00000 0.00000
Pd1 -0.00001 0.00010 0.00041
Pd2 -0.00047 -0.00006 0.00087
Pd3 0.00018 0.00004 0.00010
Pd4 0.00019 -0.00004 -0.00067
Pd5 -0.00016 0.00003 0.00091
Pd6 0.00052 -0.00012 -0.00310
Os1 -0.15730 0.00023 0.00192
Os2 -0.00246 -0.00012 -0.00028
Os3 -0.00192 -0.00010 0.00185
Os4 0.07864 -0.00005 -0.00113
Os5 -0.00062 -0.00038 -0.00154
Os6 0.08190 0.00033 -0.00329
Os7 -0.00160 -0.00022 0.00340
Os8 -0.00015 0.00001 -0.00238
Os9 0.00076 0.00015 0.00559
Os10 0.00250 0.00020 -0.00268

Os1 moved by 0.00058 0.00034 0.01498
Pd1 0.00004 0.00002 0.00050
Pd2 -0.00012 -0.00007 0.00120
Pd3 0.00014 0.00008 0.00014
Pd4 0.00006 0.00003 -0.00055
Pd5 -0.00005 -0.00003 0.00109
Pd6 -0.00007 -0.00004 -0.00469
Os1 -0.00634 -0.00366 -0.30972
Os2 -0.00019 -0.00011 0.02194
Os3 0.00000 0.00000 0.01626
Os4 0.00290 0.00168 0.12924
Os5 -0.00063 -0.00036 -0.00904
Os6 0.00354 0.00205 0.12103
Os7 0.00013 0.00007 0.01792
Os8 -0.00022 -0.00013 0.02043
Os9 0.00034 0.00020 0.00422
Os10 0.00046 0.00027 -0.01000

Os1 moved by -0.00058 -0.00034 -0.01498
Pd1 0.00011 0.00006 0.00030
Pd2 0.00007 0.00004 0.00054
Pd3 -0.00002 -0.00001 -0.00002
Pd4 0.00004 0.00002 -0.00075
Pd5 -0.00001 -0.00001 0.00081
Pd6 -0.00034 -0.00019 -0.00142
Os1 0.00618 0.00357 0.31401
Os2 0.00014 0.00008 -0.02273
Os3 0.00002 0.00001 -0.01223
Os4 -0.00274 -0.00158 -0.12302
Os5 0.00010 0.00006 0.00650
Os6 -0.00381 -0.00220 -0.13677
Os7 0.00024 0.00014 -0.01112
Os8 -0.00006 -0.00004 -0.02520
Os9 -0.00013 -0.00007 0.00650
Os10 0.00021 0.00012 0.00459

Os2 moved by -0.01500 0.00000 0.00000
Pd1 0.00001 0.00010 0.00041
Pd2 -0.00004 0.00001 0.00088
Pd3 0.00021 0.00003 0.00006
Pd4 0.00004 -0.00002 -0.00062
Pd5 -0.00044 0.00004 0.00089
Pd6 0.00196 -0.00004 -0.00315
Os1 0.00233 0.00003 0.00217
Os2 0.16901 -0.00011 -0.00020
Os3 -0.08045 -0.00025 -0.00041
Os4 -0.00089 0.00014 -0.00235
Os5 -0.00047 -0.00023 -0.00138
Os6 0.00047 0.00016 -0.00199
Os7 0.00118 0.00005 0.00334
Os8 -0.00110 -0.00008 -0.00222
Os9 -0.00014 0.00007 0.00541
Os10 -0.09172 0.00012 -0.00085

Os2 moved by 0.01500 0.00000 0.00000
Pd1 0.00013 -0.00001 0.00041
Pd2 -0.00001 -0.00003 0.00086
Pd3 -0.00010 0.00004 0.00006
Pd4 0.00005 0.00009 -0.00071
Pd5 0.00038 -0.00005 0.00105
Pd6 -0.00238 -0.00004 -0.00319
Os1 -0.00253 -0.00018 0.00204
Os2 -0.16903 0.00008 -0.00044
Os3 0.08046 -0.00021 -0.00048
Os4 0.00081 0.00023 -0.00215
Os5 -0.00010 -0.00012 -0.00136
Os6 -0.00043 -0.00012 -0.00207
Os7 -0.00084 0.00016 0.00360
Os8 0.00082 -0.00008 -0.00240
Os9 0.00038 0.00008 0.00548
Os10 0.09239 0.00016 -0.00069

Os2 moved by 0.00058 0.00034 0.01498
Pd1 0.00016 0.00009 0.00068
Pd2 0.00001 0.00000 0.00105
Pd3 0.00002 0.00001 -0.00017
Pd4 -0.00008 -0.00005 -0.00025
Pd5 0.00019 0.00011 0.00163
Pd6 -0.00049 -0.00028 0.01052
Os1 -0.00002 -0.00001 0.02413
Os2 -0.00667 -0.00385 -0.35796
Os3 0.00286 0.00165 0.12387
Os4 -0.00007 -0.00004 0.01346
Os5 -0.00034 -0.00020 -0.00107
Os6 0.00000 0.00000 -0.00877
Os7 0.00016 0.00009 -0.00036
Os8 -0.00008 -0.00004 0.00089
Os9 0.00017 0.00010 0.00411
Os10 0.00419 0.00242 0.18823

Os2 moved by -0.00058 -0.00034 -0.01498
Pd1 -0.00002 -0.00001 0.00016
Pd2 -0.00006 -0.00004 0.00077
Pd3 0.00010 0.00006 0.00027
Pd4 0.00019 0.00011 -0.00109
Pd5 -0.00025 -0.00015 0.00029
Pd6 0.00007 0.00004 -0.01657
Os1 -0.00019 -0.00011 -0.02051
Os2 0.00666 0.00385 0.35504
Os3 -0.00310 -0.00179 -0.13256
Os4 0.00001 0.00000 -0.01801
Os5 -0.00022 -0.00013 -0.00129
Os6 0.00003 0.00002 0.00527
Os7 0.00017 0.00010 0.00704
Os8 -0.00019 -0.00011 -0.00565
Os9 0.00007 0.00004 0.00645
Os10 -0.00327 -0.00189 -0.17960

Os3 moved by -0.01500 0.00000 0.00000
Pd1 0.00008 0.00003 0.00043
Pd2 -0.00009 -0.00003 0.00092
Pd3 -0.00008 0.00001 0.00002
Pd4 -0.00001 0.00004 -0.00067
Pd5 -0.00018 0.00000 0.00098
Pd6 0.00148 -0.00013 -0.00302
Os1 0.00184 -0.00027 0.00205
Os2 -0.08048 0.00020 0.00157
Os3 0.14907 0.00002 0.00177
Os4 -0.07168 0.00019 -0.00449
Os5 -0.00101 -0.00018 -0.00113
Os6 0.00038 -0.00002 -0.00158
Os7 -0.00194 0.00003 0.00321
Os8 0.00079 0.00003 -0.00236
Os9 0.00080 0.00007 0.00523
Os10 0.00101 0.00002 -0.00294

Os3 moved by 0.01500 0.00000 0.00000
Pd1 0.00007 0.00006 0.00037
Pd2 0.00003 0.00000 0.00083
Pd3 0.00019 0.00005 0.00011
Pd4 0.00011 0.00002 -0.00062
Pd5 0.00012 -0.00005 0.00093
Pd6 -0.00189 -0.00014 -0.00306
Os1 -0.00202 -0.00015 0.00219
Os2 0.08044 0.00025 0.00128
Os3 -0.14903 0.00003 0.00173
Os4 0.07158 0.00006 -0.00423
Os5 0.00046 -0.00013 -0.00136
Os6 -0.00036 0.00003 -0.00188
Os7 0.00228 0.00016 0.00324
Os8 -0.00107 -0.00020 -0.00226
Os9 -0.00057 0.00008 0.00548
Os10 -0.00033 -0.00008 -0.00276

Os3 moved by 0.00058 0.00034 0.01498
Pd1 0.00003 0.00001 0.00006
Pd2 -0.00005 -0.00003 0.00083
Pd3 0.00006 0.00003 0.00024
Pd4 0.00013 0.00007 -0.00035
Pd5 -0.00001 -0.00001 0.00150
Pd6 -0.00033 -0.00019 0.00511
Os1 -0.00017 -0.00010 0.01621
Os2 0.00322 0.00186 0.13403
Os3 -0.00580 -0.00335 -0.29328
Os4 0.00284 0.00164 0.10583
Os5 -0.00026 -0.00015 0.00169
Os6 -0.00014 -0.00008 0.02062
Os7 0.00019 0.00011 -0.00437
Os8 -0.00017 -0.00010 -0.00564
Os9 0.00014 0.00008 0.00433
Os10 0.00032 0.00019 0.01318

Os3 moved by -0.00058 -0.00034 -0.01498
Pd1 0.00012 0.00007 0.00073
Pd2 0.00000 0.00000 0.00092
Pd3 0.00005 0.00003 -0.00009
Pd4 -0.00002 -0.00001 -0.00095
Pd5 -0.00005 -0.00003 0.00040
Pd6 -0.00009 -0.00005 -0.01117
Os1 -0.00002 -0.00001 -0.01229
Os2 -0.00295 -0.00171 -0.12242
Os3 0.00580 0.00335 0.29524
Os4 -0.00317 -0.00183 -0.12168
Os5 -0.00029 -0.00017 -0.00428
Os6 0.00018 0.00010 -0.02427
Os7 0.00014 0.00008 0.01099
Os8 -0.00011 -0.00006 0.00103
Os9 0.00009 0.00005 0.00643
Os10 0.00032 0.00018 -0.01858

Os4 moved by -0.01500 0.00000 0.00000
Pd1 0.00005 0.00008 0.00038
Pd2 -0.00021 -0.00003 0.00078
Pd3 0.00017 0.00005 0.00015
Pd4 0.00010 0.00000 -0.00066
Pd5 -0.00019 -0.00005 0.00091
Pd6 -0.00013 -0.00012 -0.00299
Os1 -0.07879 0.00003 0.00053
Os2 -0.00087 0.00015 -0.00042
Os3 -0.07160 -0.00002 0.00346
Os4 0.14694 -0.00054 -0.00264
Os5 0.00138 -0.00025 -0.00142
Os6 0.00101 0.00030 -0.00192
Os7 0.00439 0.00019 0.00334
Os8 -0.00252 -0.00005 -0.00235
Os9 -0.00188 0.00008 0.00564
Os10 0.00215 0.00017 -0.00279

Os4 moved by 0.01500 0.00000 0.00000
Pd1 0.00009 0.00001 0.00042
Pd2 0.00015 0.00000 0.00089
Pd3 -0.00005 0.00001 -0.00001
Pd4 0.00000 0.00006 -0.00064
Pd5 0.00012 0.00001 0.00099
Pd6 -0.00027 -0.00013 -0.00293
Os1 0.07859 -0.00025 0.00007
Os2 0.00083 0.00023 -0.00056
Os3 0.07165 -0.00014 0.00391
Os4 -0.14699 0.00000 -0.00278
Os5 -0.00192 -0.00006 -0.00118
Os6 -0.00097 0.00012 -0.00170
Os7 -0.00410 -0.00001 0.00359
Os8 0.00224 -0.00011 -0.00256
Os9 0.00211 0.00004 0.00532
Os10 -0.00148 0.00021 -0.00284

Os4 moved by 0.00058 0.00034 0.01498
Pd1 0.00011 0.00007 0.00042
Pd2 0.00000 0.00000 0.00085
Pd3 0.00001 0.00001 -0.00004
Pd4 0.00004 0.00002 -0.00118
Pd5 -0.00011 -0.00006 0.00031
Pd6 -0.00014 -0.00008 -0.00588
Os1 0.00274 0.00158 0.12207
Os2 0.00011 0.00007 0.01508
Os3 0.00304 0.00176 0.12106
Os4 -0.00579 -0.00334 -0.30387
Os5 -0.00014 -0.00008 -0.00432
Os6 -0.00012 -0.00007 0.01296
Os7 0.00009 0.00005 0.02736
Os8 -0.00006 -0.00003 -0.01039
Os9 0.00006 0.00004 0.00869
Os10 0.00014 0.00008 0.01686

Os4 moved by -0.00058 -0.00034 -0.01498
Pd1 0.00003 0.00002 0.00037
Pd2 -0.00005 -0.00003 0.00090
Pd3 0.00010 0.00006 0.00018
Pd4 0.00006 0.00004 -0.00014
Pd5 0.00005 0.00003 0.00159
Pd6 -0.00028 -0.00016 -0.00018
Os1 -0.00319 -0.00184 -0.13016
Os2 -0.00015 -0.00009 -0.01636
Os3 -0.00277 -0.00160 -0.10646
Os4 0.00573 0.00331 0.29978
Os5 -0.00041 -0.00023 0.00194
Os6 0.00015 0.00009 -0.01628
Os7 0.00026 0.00015 -0.02086
Os8 -0.00022 -0.00013 0.00565
Os9 0.00016 0.00009 0.00197
Os10 0.00053 0.00030 -0.02196

Os5 moved by -0.01500 0.00000 0.00000
Pd1 0.00007 0.00000 0.00041
Pd2 -0.00585 0.00004 0.00108
Pd3 -0.00126 0.00000 0.00001
Pd4 0.00022 0.00006 -0.00064
Pd5 0.00010 0.00003 0.00101
Pd6 -0.00044 -0.00016 -0.00309
Os1 0.00023 0.00014 0.00265
Os2 -0.00020 -0.00005 -0.00030
Os3 -0.00072 -0.00001 0.00200
Os4 0.00161 -0.00013 -0.00321
Os5 0.16935 -0.00021 -0.00129
Os6 0.00248 0.00005 -0.00193
Os7 -0.00145 -0.00008 0.00248
Os8 -0.08376 0.00017 0.00038
Os9 -0.08028 -0.00008 0.00321
Os10 -0.00012 0.00022 -0.00276

Os5 moved by 0.01500 0.00000 0.00000
Pd1 0.00008 0.00008 0.00041
Pd2 0.00579 -0.00002 0.00101
Pd3 0.00137 0.00004 0.00010
Pd4 -0.00013 0.00000 -0.00066
Pd5 -0.00016 -0.00006 0.00092
Pd6 0.00003 -0.00009 -0.00299
Os1 -0.00044 -0.00028 0.00196
Os2 0.00017 0.00006 -0.00044
Os3 0.00074 0.00004 0.00197
Os4 -0.00168 0.00007 -0.00282
Os5 -0.16992 -0.00027 -0.00155
Os6 -0.00245 -0.00002 -0.00148
Os7 0.00180 -0.00008 0.00280
Os8 0.08349 0.00011 -0.00014
Os9 0.08052 0.00028 0.00367
Os10 0.00079 0.00016 -0.00278

Os5 moved by 0.00058 0.00034 0.01498
Pd1 0.00001 0.00001 0.00173
Pd2 0.00013 0.00007 0.02570
Pd3 0.00019 0.00011 0.00039
Pd4 0.00008 0.00005 -0.00060
Pd5 -0.00008 -0.00005 0.00090
Pd6 -0.00020 -0.00012 -0.00355
Os1 -0.00023 -0.00013 -0.00573
Os2 0.00001 0.00001 -0.00038
Os3 -0.00008 -0.00005 0.00499
Os4 0.00003 0.00002 -0.00599
Os5 -0.00699 -0.00404 -0.35888
Os6 0.00022 0.00012 0.02106
Os7 0.00023 0.00013 0.01774
Os8 0.00303 0.00175 0.13519
Os9 0.00330 0.00190 0.17063
Os10 0.00036 0.00021 -0.00319

Os5 moved by -0.00058 -0.00034 -0.01498
Pd1 0.00013 0.00007 -0.00087
Pd2 -0.00018 -0.00010 -0.02396
Pd3 -0.00007 -0.00004 -0.00025
Pd4 0.00002 0.00001 -0.00071
Pd5 0.00001 0.00001 0.00103
Pd6 -0.00021 -0.00012 -0.00257
Os1 0.00002 0.00001 0.00982
Os2 -0.00002 -0.00001 -0.00058
Os3 0.00010 0.00006 -0.00099
Os4 -0.00009 -0.00005 0.00026
Os5 0.00641 0.00370 0.35908
Os6 -0.00018 -0.00010 -0.02408
Os7 0.00009 0.00005 -0.01215
Os8 -0.00303 -0.00175 -0.12724
Os9 -0.00328 -0.00190 -0.17466
Os10 0.00029 0.00017 -0.00213

Os6 moved by -0.01500 0.00000 0.00000
Pd1 -0.00009 0.00011 0.00041
Pd2 -0.00014 0.00005 0.00089
Pd3 0.00025 0.00001 0.00009
Pd4 0.00014 -0.00002 -0.00067
Pd5 -0.00020 -0.00003 0.00098
Pd6 -0.00011 -0.00012 -0.00304
Os1 -0.08199 -0.00039 0.00351
Os2 0.00044 0.00015 -0.00030
Os3 0.00038 -0.00002 0.00209
Os4 0.00096 0.00030 -0.00300
Os5 0.00219 -0.00013 -0.00155
Os6 0.15748 -0.00015 -0.00143
Os7 -0.07865 0.00004 0.00160
Os8 0.00181 0.00003 -0.00217
Os9 -0.00261 0.00005 0.00543
Os10 0.00012 0.00013 -0.00287

Os6 moved by 0.01500 0.00000 0.00000
Pd1 0.00024 -0.00003 0.00040
Pd2 0.00009 -0.00008 0.00092
Pd3 -0.00014 0.00006 0.00004
Pd4 -0.00004 0.00009 -0.00062
Pd5 0.00013 -0.00002 0.00094
Pd6 -0.00030 -0.00011 -0.00304
Os1 0.08181 -0.00020 0.00451
Os2 -0.00047 -0.00014 -0.00029
Os3 -0.00035 0.00004 0.00181
Os4 -0.00103 0.00011 -0.00319
Os5 -0.00275 -0.00020 -0.00095
Os6 -0.15749 0.00009 -0.00213
Os7 0.07899 -0.00013 0.00143
Os8 -0.00209 0.00018 -0.00224
Os9 0.00285 0.00009 0.00516
Os10 0.00055 0.00025 -0.00273

Os6 moved by 0.00058 0.00034 0.01498
Pd1 0.00010 0.00006 0.00051
Pd2 0.00009 0.00005 0.00125
Pd3 0.00000 0.00000 0.00025
Pd4 0.00002 0.00001 -0.00048
Pd5 0.00006 0.00003 0.00113
Pd6 -0.00041 -0.00024 -0.00213
Os1 0.00363 0.00209 0.13708
Os2 -0.00008 -0.00005 -0.00747
Os3 -0.00015 -0.00009 0.02448
Os4 0.00002 0.00001 0.01169
Os5 -0.00014 -0.00008 0.02124
Os6 -0.00645 -0.00373 -0.31413
Os7 0.00300 0.00173 0.12381
Os8 -0.00021 -0.00012 0.01203
Os9 0.00013 0.00007 -0.00405
Os10 0.00041 0.00024 -0.00521

Os6 moved by -0.00058 -0.00034 -0.01498
Pd1 0.00004 0.00002 0.00028
Pd2 -0.00014 -0.00008 0.00054
Pd3 0.00011 0.00007 -0.00011
Pd4 0.00008 0.00005 -0.00082
Pd5 -0.00012 -0.00007 0.00077
Pd6 0.00001 0.00000 -0.00390
Os1 -0.00352 -0.00203 -0.12073
Os2 0.00004 0.00002 0.00657
Os3 0.00018 0.00010 -0.02041
Os4 -0.00012 -0.00007 -0.01753
Os5 -0.00040 -0.00023 -0.02390
Os6 0.00645 0.00373 0.31049
Os7 -0.00291 -0.00168 -0.12911
Os8 -0.00007 -0.00004 -0.01676
Os9 0.00010 0.00006 0.01479
Os10 0.00027 0.00015 -0.00019

Os7 moved by -0.01500 0.00000 0.00000
Pd1 0.00024 0.00004 0.00041
Pd2 -0.00004 -0.00002 0.00082
Pd3 -0.00017 0.00000 0.00002
Pd4 0.00009 0.00005 -0.00066
Pd5 0.00008 -0.00001 0.00098
Pd6 -0.00060 -0.00007 -0.00301
Os1 0.00167 -0.00019 0.00212
Os2 0.00099 -0.00006 -0.00046
Os3 -0.00210 -0.00006 0.00218
Os4 0.00423 0.00008 -0.00313
Os5 -0.00190 -0.00035 -0.00124
Os6 -0.07880 0.00015 0.00009
Os7 0.14522 0.00009 0.00327
Os8 -0.07018 0.00006 -0.00423
Os9 0.00247 0.00004 0.00557
Os10 -0.00120 0.00025 -0.00274

Os7 moved by 0.01500 0.00000 0.00000
Pd1 -0.00010 0.00005 0.00038
Pd2 -0.00003 -0.00002 0.00084
Pd3 0.00029 0.00007 0.00012
Pd4 0.00001 0.00000 -0.00063
Pd5 -0.00015 -0.00003 0.00092
Pd6 0.00020 -0.00015 -0.00298
Os1 -0.00186 -0.00035 0.00215
Os2 -0.00103 0.00005 -0.00040
Os3 0.00211 0.00007 0.00206
Os4 -0.00425 -0.00011 -0.00296
Os5 0.00135 -0.00036 -0.00123
Os6 0.07885 -0.00001 -0.00011
Os7 -0.14492 0.00058 0.00310
Os8 0.06988 -0.00002 -0.00376
Os9 -0.00222 0.00009 0.00539
Os10 0.00187 0.00014 -0.00289

Os7 moved by 0.00058 0.00034 0.01498
Pd1 0.00003 0.00002 0.00004
Pd2 -0.00006 -0.00004 -0.00291
Pd3 0.00007 0.00004 -0.00027
Pd4 0.00010 0.00005 -0.00063
Pd5 -0.00008 -0.00005 0.00086
Pd6 -0.00009 -0.00005 -0.00278
Os1 -0.00031 -0.00018 0.01649
Os2 0.00007 0.00004 -0.00420
Os3 0.00011 0.00006 -0.00567
Os4 -0.00009 -0.00005 0.02133
Os5 -0.00005 -0.00003 0.01394
Os6 0.00311 0.00180 0.13081
Os7 -0.00554 -0.00320 -0.29737
Os8 0.00259 0.00150 0.10468
Os9 -0.00017 -0.00010 0.02509
Os10 0.00032 0.00018 0.00059

Os7 moved by -0.00058 -0.00034 -0.01498
Pd1 0.00011 0.00006 0.00076
Pd2 0.00000 0.00000 0.00470
Pd3 0.00005 0.00003 0.00044
Pd4 0.00000 0.00000 -0.00066
Pd5 0.00002 0.00001 0.00104
Pd6 -0.00031 -0.00018 -0.00336
Os1 0.00011 0.00006 -0.01256
Os2 -0.00010 -0.00006 0.00321
Os3 -0.00009 -0.00005 0.00969
Os4 0.00000 0.00000 -0.02689
Os5 -0.00050 -0.00029 -0.01591
Os6 -0.00283 -0.00163 -0.12209
Os7 0.00587 0.00339 0.30248
Os8 -0.00311 -0.00179 -0.12004
Os9 0.00042 0.00024 -0.01491
Os10 0.00036 0.00021 -0.00590

Os8 moved by -0.01500 0.00000 0.00000
Pd1 0.00005 0.00003 0.00036
Pd2 -0.00002 -0.00013 0.00091
Pd3 0.00023 0.00010 0.00011
Pd4 -0.00011 0.00000 -0.00063
Pd5 0.00001 -0.00001 0.00093
Pd6 0.00004 -0.00011 -0.00304
Os1 -0.00008 -0.00014 0.00212
Os2 -0.00098 -0.00001 -0.00048
Os3 0.00094 0.00013 0.00194
Os4 -0.00242 0.00000 -0.00276
Os5 -0.08391 -0.00033 -0.00290
Os6 0.00196 0.00009 -0.00182
Os7 -0.06984 -0.00002 0.00469
Os8 0.14997 -0.00014 -0.00212
Os9 0.00318 0.00041 0.00543
Os10 0.00098 0.00011 -0.00272

Os8 moved by 0.01500 0.00000 0.00000
Pd1 0.00010 0.00006 0.00042
Pd2 -0.00004 0.00008 0.00082
Pd3 -0.00012 -0.00005 0.00002
Pd4 0.00021 0.00006 -0.00066
Pd5 -0.00007 -0.00003 0.00099
Pd6 -0.00045 -0.00012 -0.00308
Os1 -0.00011 0.00002 0.00196
Os2 0.00094 -0.00001 -0.00044
Os3 -0.00091 -0.00010 0.00196
Os4 0.00234 -0.00006 -0.00278
Os5 0.08336 -0.00038 -0.00334
Os6 -0.00194 0.00024 -0.00182
Os7 0.07022 -0.00010 0.00495
Os8 -0.15028 -0.00009 -0.00198
Os9 -0.00294 0.00019 0.00559
Os10 -0.00030 0.00027 -0.00261

Os8 moved by 0.00058 0.00034 0.01498
Pd1 0.00010 0.00006 0.00034
Pd2 -0.00006 -0.00004 0.00515
Pd3 0.00006 0.00003 -0.00007
Pd4 0.00001 0.00001 -0.00094
Pd5 -0.00001 -0.00001 0.00103
Pd6 -0.00017 -0.00010 -0.00308
Os1 -0.00018 -0.00011 0.02498
Os2 -0.00007 -0.00004 0.00285
Os3 0.00002 0.00001 -0.00141
Os4 -0.00005 -0.00003 -0.01086
Os5 0.00255 0.00147 0.12363
Os6 -0.00010 -0.00006 0.01272
Os7 0.00324 0.00187 0.12074
Os8 -0.00587 -0.00339 -0.29738
Os9 0.00019 0.00011 0.02607
Os10 0.00034 0.00020 -0.00378

Os8 moved by -0.00058 -0.00034 -0.01498
Pd1 0.00004 0.00002 0.00047
Pd2 0.00000 0.00000 -0.00335
Pd3 0.00006 0.00003 0.00022
Pd4 0.00009 0.00005 -0.00038
Pd5 -0.00005 -0.00003 0.00089
Pd6 -0.00024 -0.00014 -0.00304
Os1 -0.00002 -0.00001 -0.02066
Os2 0.00004 0.00002 -0.00370
Os3 0.00000 0.00000 0.00526
Os4 -0.00002 -0.00001 0.00518
Os5 -0.00341 -0.00197 -0.13883
Os6 0.00013 0.00007 -0.01608
Os7 -0.00266 -0.00154 -0.10397
Os8 0.00564 0.00325 0.29501
Os9 0.00009 0.00005 -0.01544
Os10 0.00033 0.00019 -0.00158

Os9 moved by -0.01500 0.00000 0.00000
Pd1 -0.00035 0.00008 0.00044
Pd2 -0.01709 -0.00021 0.00044
Pd3 0.00119 0.00000 0.00000
Pd4 -0.00026 0.00002 -0.00063
Pd5 -0.00023 -0.00004 0.00091
Pd6 0.00008 -0.00013 -0.00300
Os1 -0.00074 -0.00014 0.00193
Os2 -0.00028 -0.00001 -0.00044
Os3 0.00070 0.00000 0.00193
Os4 -0.00203 -0.00001 -0.00278
Os5 -0.08070 0.00006 -0.00017
Os6 -0.00271 0.00000 -0.00157
Os7 0.00252 0.00007 0.00314
Os8 0.00292 0.00024 -0.00202
Os9 0.09580 -0.00015 0.00452
Os10 0.00117 0.00021 -0.00270

Os9 moved by 0.01500 0.00000 0.00000
Pd1 0.00049 -0.00002 0.00037
Pd2 0.01703 -0.00024 0.00062
Pd3 -0.00107 0.00005 0.00007
Pd4 0.00036 0.00003 -0.00065
Pd5 0.00016 0.00001 0.00101
Pd6 -0.00048 -0.00010 -0.00308
Os1 0.00054 0.00002 0.00234
Os2 0.00025 0.00001 -0.00036
Os3 -0.00067 0.00001 0.00203
Os4 0.00196 -0.00005 -0.00303
Os5 0.08014 0.00041 0.00018
Os6 0.00274 0.00004 -0.00176
Os7 -0.00217 0.00012 0.00273
Os8 -0.00320 0.00001 -0.00167
Os9 -0.09557 -0.00047 0.00396
Os10 -0.00050 0.00017 -0.00278

Os9 moved by 0.00058 0.00034 0.01498
Pd1 0.00015 0.00008 -0.00094
Pd2 0.00077 0.00044 0.08817
Pd3 -0.00008 -0.00004 0.00520
Pd4 0.00008 0.00004 0.00022
Pd5 -0.00008 -0.00005 0.00088
Pd6 -0.00022 -0.00012 -0.00245
Os1 0.00003 0.00002 0.00084
Os2 0.00003 0.00002 -0.00163
Os3 0.00011 0.00006 0.00095
Os4 -0.00012 -0.00007 0.00051
Os5 0.00321 0.00186 0.17911
Os6 -0.00001 -0.00001 -0.01089
Os7 -0.00002 -0.00001 0.02284
Os8 -0.00019 -0.00011 0.01865
Os9 -0.00396 -0.00228 -0.29965
Os10 0.00029 0.00017 -0.00182

Os9 moved by -0.00058 -0.00034 -0.01498
Pd1 -0.00001 0.00000 0.00179
Pd2 -0.00092 -0.00053 -0.09118
Pd3 0.00020 0.00011 -0.00522
Pd4 0.00003 0.00002 -0.00150
Pd5 0.00001 0.00000 0.00105
Pd6 -0.00018 -0.00010 -0.00373
Os1 -0.00023 -0.00013 0.00311
Os2 -0.00006 -0.00003 0.00071
Os3 -0.00009 -0.00005 0.00306
Os4 0.00005 0.00003 -0.00622
Os5 -0.00348 -0.00201 -0.16613
Os6 0.00005 0.00003 0.00796
Os7 0.00035 0.00020 -0.01716
Os8 -0.00010 -0.00005 -0.02288
Os9 0.00401 0.00232 0.29984
Os10 0.00038 0.00022 -0.00349

Os10 moved by -0.01500 0.00000 0.00000
Pd1 -0.00001 0.00002 0.00034
Pd2 -0.00008 -0.00004 0.00089
Pd3 0.00002 0.00005 0.00004
Pd4 0.00011 0.00007 -0.00059
Pd5 -0.00075 -0.00012 0.00102
Pd6 -0.03278 -0.00013 -0.00202
Os1 -0.00226 -0.00007 0.00189
Os2 -0.09208 -0.00010 -0.00229
Os3 0.00069 -0.00013 0.00173
Os4 0.00177 -0.00004 -0.00245
Os5 -0.00073 -0.00014 -0.00131
Os6 -0.00020 -0.00005 -0.00180
Os7 -0.00137 0.00014 0.00342
Os8 0.00050 -0.00015 -0.00240
Os9 0.00096 0.00010 0.00542
Os10 0.12620 0.00058 -0.00188

Os10 moved by 0.01500 0.00000 0.00000
Pd1 0.00016 0.00006 0.00046
Pd2 0.00003 0.00001 0.00084
Pd3 0.00009 0.00001 0.00010
Pd4 -0.00001 0.00000 -0.00073
Pd5 0.00068 0.00006 0.00099
Pd6 0.03238 -0.00014 -0.00198
Os1 0.00206 -0.00006 0.00197
Os2 0.09204 -0.00006 -0.00197
Os3 -0.00066 -0.00023 0.00179
Os4 -0.00185 0.00000 -0.00269
Os5 0.00018 -0.00020 -0.00126
Os6 0.00023 0.00007 -0.00168
Os7 0.00171 0.00004 0.00327
Os8 -0.00078 0.00001 -0.00234
Os9 -0.00072 0.00005 0.00539
Os10 -0.12552 0.00037 -0.00216

Os10 moved by 0.00058 0.00034 0.01498
Pd1 0.00001 0.00000 0.00126
Pd2 -0.00002 -0.00001 0.00099
Pd3 0.00007 0.00004 0.00007
Pd4 0.00017 0.00010 -0.00154
Pd5 -0.00028 -0.00016 0.00538
Pd6 0.00143 0.00082 0.09547
Os1 -0.00012 -0.00007 -0.00539
Os2 0.00350 0.00202 0.17640
Os3 0.00008 0.00005 0.01741
Os4 -0.00014 -0.00008 0.01700
Os5 -0.00027 -0.00016 -0.00171
Os6 0.00009 0.00005 -0.00420
Os7 0.00016 0.00009 0.00655
Os8 -0.00010 -0.00006 -0.00350
Os9 0.00005 0.00003 0.00615
Os10 -0.00464 -0.00268 -0.31035

Os10 moved by -0.00058 -0.00034 -0.01498
Pd1 0.00014 0.00008 -0.00041
Pd2 -0.00004 -0.00002 0.00078
Pd3 0.00004 0.00002 0.00005
Pd4 -0.00006 -0.00003 0.00018
Pd5 0.00020 0.00011 -0.00320
Pd6 -0.00167 -0.00096 -0.09586
Os1 -0.00009 -0.00005 0.00918
Os2 -0.00379 -0.00219 -0.19146
Os3 -0.00005 -0.00003 -0.01436
Os4 0.00006 0.00003 -0.02180
Os5 -0.00029 -0.00017 -0.00066
Os6 -0.00006 -0.00004 0.00083
Os7 0.00019 0.00011 0.00007
Os8 -0.00017 -0.00010 -0.00130
Os9 0.00019 0.00011 0.00448
Os10 0.00540 0.00312 0.31347
```

### The stretched cell

Its vectors, as rows in Å, are:

```
-2.7403   0.0002  -0.0003
 1.3703  -2.3734   0.0000
 1.3743   0.7934  35.3537
```

It returned this stress in GPa, positive in tension:

```
 3.6286   0.0008  -0.0005
 0.0008   3.6276  -0.0003
-0.0005  -0.0003   3.6454
```

So its pressure is -3.6338 GPa from the relaxed cell's -0.0001, at a volume +1.20% from it. The largest force left on an atom is 3.8 meV/Å. Its displaced cells returned these forces in eV/Å, with the shifts in Å:

```
at rest
Pd1 0.00006 0.00003 -0.00087
Pd2 0.00000 0.00000 0.00384
Pd3 0.00002 0.00001 -0.00024
Pd4 0.00000 0.00000 0.00132
Pd5 -0.00001 -0.00001 -0.00100
Pd6 0.00007 0.00004 -0.00266
Os1 -0.00002 -0.00001 -0.00165
Os2 -0.00003 -0.00002 0.00118
Os3 -0.00005 -0.00003 -0.00163
Os4 0.00026 0.00015 0.00241
Os5 0.00002 0.00001 0.00073
Os6 0.00005 0.00003 0.00125
Os7 -0.00045 -0.00026 -0.00279
Os8 0.00014 0.00008 0.00184
Os9 -0.00002 -0.00001 0.00073
Os10 -0.00004 -0.00002 -0.00247

Pd1 moved by -0.01500 0.00000 0.00000
Pd1 0.02439 0.00006 -0.00109
Pd2 0.00104 -0.00002 0.00392
Pd3 -0.01299 0.00018 0.00032
Pd4 -0.01343 -0.00022 0.00097
Pd5 0.00143 0.00005 -0.00105
Pd6 0.00013 -0.00002 -0.00267
Os1 0.00006 -0.00005 -0.00163
Os2 -0.00007 0.00004 0.00110
Os3 -0.00004 -0.00004 -0.00159
Os4 0.00024 0.00018 0.00238
Os5 0.00000 -0.00002 0.00078
Os6 -0.00010 0.00009 0.00124
Os7 -0.00029 -0.00027 -0.00276
Os8 0.00011 0.00006 0.00181
Os9 -0.00036 0.00003 0.00068
Os10 -0.00010 -0.00004 -0.00241

Pd1 moved by 0.01500 0.00000 0.00000
Pd1 -0.02428 -0.00004 -0.00066
Pd2 -0.00103 0.00000 0.00379
Pd3 0.01304 0.00020 0.00001
Pd4 0.01343 -0.00011 0.00089
Pd5 -0.00145 -0.00003 -0.00101
Pd6 0.00002 0.00010 -0.00264
Os1 -0.00010 0.00003 -0.00168
Os2 0.00001 -0.00007 0.00125
Os3 -0.00006 -0.00002 -0.00166
Os4 0.00028 0.00013 0.00245
Os5 0.00003 0.00004 0.00067
Os6 0.00020 -0.00003 0.00127
Os7 -0.00061 -0.00026 -0.00281
Os8 0.00017 0.00010 0.00186
Os9 0.00032 -0.00005 0.00079
Os10 0.00002 0.00000 -0.00253

Pd1 moved by 0.00058 0.00034 0.01498
Pd1 -0.00065 -0.00038 -0.14145
Pd2 0.00003 0.00002 0.00478
Pd3 0.00031 0.00018 0.07022
Pd4 0.00039 0.00023 0.07061
Pd5 -0.00002 -0.00001 -0.00103
Pd6 0.00003 0.00002 -0.00326
Os1 -0.00001 0.00000 -0.00155
Os2 -0.00003 -0.00002 0.00139
Os3 -0.00007 -0.00004 -0.00190
Os4 0.00028 0.00016 0.00243
Os5 0.00002 0.00001 0.00186
Os6 0.00005 0.00003 0.00134
Os7 -0.00047 -0.00027 -0.00310
Os8 0.00016 0.00009 0.00182
Os9 -0.00004 -0.00002 -0.00035
Os10 0.00001 0.00000 -0.00180

Pd1 moved by -0.00058 -0.00034 -0.01498
Pd1 0.00078 0.00045 0.13965
Pd2 -0.00004 -0.00002 0.00291
Pd3 -0.00022 -0.00013 -0.06673
Pd4 -0.00046 -0.00027 -0.07194
Pd5 0.00000 0.00000 -0.00092
Pd6 0.00012 0.00007 -0.00203
Os1 -0.00003 -0.00002 -0.00174
Os2 -0.00003 -0.00002 0.00094
Os3 -0.00002 -0.00001 -0.00135
Os4 0.00024 0.00014 0.00239
Os5 0.00001 0.00001 -0.00036
Os6 0.00005 0.00003 0.00116
Os7 -0.00043 -0.00025 -0.00249
Os8 0.00011 0.00007 0.00186
Os9 -0.00001 0.00000 0.00180
Os10 -0.00009 -0.00005 -0.00316

Pd2 moved by -0.01500 0.00000 0.00000
Pd1 0.00109 0.00004 -0.00095
Pd2 0.03144 -0.00012 0.00373
Pd3 -0.01237 -0.00015 -0.00053
Pd4 0.00008 -0.00007 0.00136
Pd5 -0.00008 0.00001 -0.00098
Pd6 0.00012 0.00009 -0.00266
Os1 0.00037 0.00003 -0.00159
Os2 -0.00003 0.00000 0.00114
Os3 -0.00013 -0.00005 -0.00160
Os4 0.00013 0.00014 0.00241
Os5 -0.00563 0.00007 0.00074
Os6 -0.00004 0.00009 0.00116
Os7 -0.00048 -0.00026 -0.00273
Os8 0.00015 0.00000 0.00183
Os9 -0.01452 0.00022 0.00115
Os10 -0.00010 -0.00005 -0.00248

Pd2 moved by 0.01500 0.00000 0.00000
Pd1 -0.00098 0.00005 -0.00080
Pd2 -0.03143 -0.00010 0.00361
Pd3 0.01241 -0.00018 -0.00070
Pd4 -0.00009 0.00006 0.00129
Pd5 0.00006 -0.00003 -0.00103
Pd6 0.00003 0.00000 -0.00265
Os1 -0.00040 -0.00005 -0.00172
Os2 -0.00003 -0.00003 0.00120
Os3 0.00003 -0.00001 -0.00166
Os4 0.00040 0.00017 0.00244
Os5 0.00566 0.00002 0.00060
Os6 0.00014 -0.00003 0.00134
Os7 -0.00042 -0.00026 -0.00277
Os8 0.00012 0.00017 0.00177
Os9 0.01447 0.00022 0.00152
Os10 0.00001 -0.00001 -0.00245

Pd2 moved by 0.00058 0.00034 0.01498
Pd1 -0.00004 -0.00002 0.00009
Pd2 -0.00127 -0.00074 -0.16393
Pd3 0.00050 0.00029 0.06294
Pd4 0.00003 0.00002 0.00086
Pd5 -0.00002 -0.00001 -0.00078
Pd6 0.00009 0.00005 -0.00299
Os1 -0.00003 -0.00002 -0.00141
Os2 -0.00003 -0.00002 0.00129
Os3 -0.00009 -0.00005 -0.00161
Os4 0.00032 0.00018 0.00238
Os5 0.00021 0.00012 0.02437
Os6 0.00007 0.00004 0.00161
Os7 -0.00044 -0.00026 -0.00621
Os8 0.00011 0.00006 0.00566
Os9 0.00066 0.00038 0.08010
Os10 -0.00006 -0.00003 -0.00237

Pd2 moved by -0.00058 -0.00034 -0.01498
Pd1 0.00017 0.00010 -0.00179
Pd2 0.00125 0.00072 0.16951
Pd3 -0.00052 -0.00030 -0.06735
Pd4 -0.00003 -0.00002 0.00179
Pd5 0.00000 0.00000 -0.00123
Pd6 0.00006 0.00003 -0.00234
Os1 -0.00001 0.00000 -0.00192
Os2 -0.00003 -0.00002 0.00107
Os3 -0.00001 0.00000 -0.00163
Os4 0.00020 0.00012 0.00242
Os5 -0.00016 -0.00009 -0.02207
Os6 0.00003 0.00002 0.00097
Os7 -0.00045 -0.00026 0.00055
Os8 0.00016 0.00009 -0.00201
Os9 -0.00064 -0.00037 -0.07341
Os10 -0.00002 -0.00001 -0.00257

Pd3 moved by -0.01500 0.00000 0.00000
Pd1 -0.01296 -0.00015 -0.00100
Pd2 -0.01239 0.00020 0.00417
Pd3 0.02419 -0.00002 -0.00043
Pd4 0.00141 0.00009 0.00127
Pd5 -0.00007 -0.00010 -0.00104
Pd6 0.00009 0.00006 -0.00265
Os1 -0.00013 -0.00003 -0.00171
Os2 0.00011 -0.00001 0.00120
Os3 -0.00017 -0.00005 -0.00162
Os4 0.00037 0.00018 0.00245
Os5 -0.00113 0.00000 0.00064
Os6 0.00022 0.00001 0.00129
Os7 -0.00065 -0.00030 -0.00278
Os8 0.00027 0.00015 0.00183
Os9 0.00093 -0.00002 0.00085
Os10 -0.00008 -0.00001 -0.00248

Pd3 moved by 0.01500 0.00000 0.00000
Pd1 0.01308 -0.00013 -0.00147
Pd2 0.01239 0.00017 0.00424
Pd3 -0.02414 -0.00005 -0.00008
Pd4 -0.00141 -0.00008 0.00133
Pd5 0.00005 0.00009 -0.00097
Pd6 0.00006 0.00003 -0.00266
Os1 0.00010 0.00001 -0.00158
Os2 -0.00017 -0.00002 0.00115
Os3 0.00007 -0.00001 -0.00164
Os4 0.00016 0.00013 0.00238
Os5 0.00117 0.00003 0.00078
Os6 -0.00012 0.00005 0.00121
Os7 -0.00025 -0.00023 -0.00279
Os8 0.00000 0.00002 0.00185
Os9 -0.00098 0.00001 0.00070
Os10 -0.00001 -0.00004 -0.00246

Pd3 moved by 0.00058 0.00034 0.01498
Pd1 0.00038 0.00022 0.06562
Pd2 0.00042 0.00024 0.07100
Pd3 -0.00073 -0.00042 -0.13835
Pd4 -0.00001 -0.00001 0.00148
Pd5 -0.00001 -0.00001 -0.00135
Pd6 0.00002 0.00001 -0.00236
Os1 0.00002 0.00001 -0.00152
Os2 -0.00003 -0.00002 0.00100
Os3 0.00000 0.00000 -0.00151
Os4 0.00019 0.00011 0.00230
Os5 0.00011 0.00006 0.00110
Os6 0.00002 0.00001 0.00139
Os7 -0.00040 -0.00023 -0.00320
Os8 0.00010 0.00006 0.00184
Os9 -0.00004 -0.00002 0.00505
Os10 -0.00001 -0.00001 -0.00251

Pd3 moved by -0.00058 -0.00034 -0.01498
Pd1 -0.00031 -0.00018 -0.07132
Pd2 -0.00036 -0.00021 -0.05930
Pd3 0.00076 0.00044 0.13751
Pd4 0.00001 0.00000 0.00123
Pd5 -0.00001 0.00000 -0.00062
Pd6 0.00013 0.00007 -0.00298
Os1 -0.00005 -0.00003 -0.00178
Os2 -0.00002 -0.00001 0.00136
Os3 -0.00009 -0.00005 -0.00174
Os4 0.00033 0.00019 0.00251
Os5 -0.00007 -0.00004 0.00040
Os6 0.00008 0.00005 0.00112
Os7 -0.00050 -0.00029 -0.00237
Os8 0.00018 0.00010 0.00180
Os9 -0.00001 -0.00001 -0.00338
Os10 -0.00007 -0.00004 -0.00244

Pd4 moved by -0.01500 0.00000 0.00000
Pd1 -0.01337 0.00015 -0.00038
Pd2 0.00009 -0.00006 0.00380
Pd3 0.00143 0.00009 -0.00026
Pd4 0.02218 -0.00003 0.00109
Pd5 -0.00956 -0.00015 -0.00118
Pd6 -0.00036 0.00009 -0.00263
Os1 -0.00013 0.00006 -0.00164
Os2 -0.00004 -0.00007 0.00130
Os3 -0.00011 -0.00003 -0.00169
Os4 0.00031 0.00013 0.00242
Os5 0.00016 0.00004 0.00069
Os6 0.00014 -0.00002 0.00127
Os7 -0.00042 -0.00024 -0.00283
Os8 0.00001 0.00006 0.00188
Os9 -0.00027 -0.00001 0.00073
Os10 -0.00005 0.00000 -0.00257

Pd4 moved by 0.01500 0.00000 0.00000
Pd1 0.01349 0.00026 -0.00057
Pd2 -0.00008 0.00006 0.00387
Pd3 -0.00139 -0.00009 -0.00016
Pd4 -0.02219 0.00004 0.00142
Pd5 0.00954 -0.00019 -0.00156
Pd6 0.00050 0.00001 -0.00267
Os1 0.00010 -0.00007 -0.00165
Os2 -0.00002 0.00003 0.00105
Os3 0.00002 -0.00003 -0.00156
Os4 0.00022 0.00017 0.00240
Os5 -0.00013 -0.00002 0.00077
Os6 -0.00004 0.00007 0.00124
Os7 -0.00047 -0.00028 -0.00275
Os8 0.00027 0.00010 0.00179
Os9 0.00022 -0.00001 0.00074
Os10 -0.00004 -0.00006 -0.00237

Pd4 moved by 0.00058 0.00034 0.01498
Pd1 0.00056 0.00032 0.07240
Pd2 -0.00004 -0.00002 0.00336
Pd3 -0.00001 0.00000 -0.00014
Pd4 -0.00069 -0.00040 -0.13684
Pd5 0.00020 0.00012 0.06157
Pd6 0.00018 0.00010 -0.00037
Os1 -0.00003 -0.00001 -0.00156
Os2 -0.00007 -0.00004 0.00157
Os3 -0.00003 -0.00001 -0.00136
Os4 0.00027 0.00016 0.00194
Os5 0.00000 0.00000 0.00077
Os6 0.00007 0.00004 0.00142
Os7 -0.00044 -0.00025 -0.00276
Os8 0.00013 0.00008 0.00155
Os9 -0.00002 -0.00001 0.00151
Os10 -0.00010 -0.00006 -0.00305

Pd4 moved by -0.00058 -0.00034 -0.01498
Pd1 -0.00039 -0.00022 -0.07015
Pd2 0.00004 0.00002 0.00429
Pd3 0.00005 0.00003 -0.00039
Pd4 0.00066 0.00038 0.13935
Pd5 -0.00026 -0.00015 -0.06740
Pd6 -0.00003 -0.00002 -0.00498
Os1 -0.00001 0.00000 -0.00174
Os2 0.00001 0.00001 0.00077
Os3 -0.00007 -0.00004 -0.00190
Os4 0.00025 0.00015 0.00289
Os5 0.00003 0.00002 0.00070
Os6 0.00003 0.00002 0.00109
Os7 -0.00046 -0.00026 -0.00280
Os8 0.00014 0.00008 0.00211
Os9 -0.00003 -0.00002 0.00001
Os10 0.00001 0.00001 -0.00184

Pd5 moved by -0.01500 0.00000 0.00000
Pd1 0.00150 0.00007 -0.00090
Pd2 -0.00007 0.00002 0.00385
Pd3 -0.00004 -0.00008 -0.00023
Pd4 -0.00956 0.00018 0.00170
Pd5 0.01788 -0.00028 -0.00121
Pd6 -0.00838 0.00023 -0.00295
Os1 0.00010 -0.00005 -0.00163
Os2 -0.00040 0.00000 0.00101
Os3 -0.00017 0.00001 -0.00164
Os4 0.00013 0.00012 0.00248
Os5 0.00013 0.00005 0.00075
Os6 -0.00010 0.00002 0.00117
Os7 -0.00036 -0.00025 -0.00275
Os8 0.00017 0.00009 0.00183
Os9 -0.00019 -0.00004 0.00079
Os10 -0.00065 -0.00009 -0.00228

Pd5 moved by 0.01500 0.00000 0.00000
Pd1 -0.00138 -0.00001 -0.00081
Pd2 0.00008 -0.00002 0.00382
Pd3 0.00008 0.00011 -0.00024
Pd4 0.00955 0.00014 0.00144
Pd5 -0.01791 -0.00044 -0.00071
Pd6 0.00853 0.00025 -0.00292
Os1 -0.00014 0.00003 -0.00165
Os2 0.00034 -0.00006 0.00137
Os3 0.00008 -0.00006 -0.00160
Os4 0.00040 0.00018 0.00232
Os5 -0.00010 -0.00003 0.00070
Os6 0.00019 0.00004 0.00133
Os7 -0.00054 -0.00027 -0.00283
Os8 0.00011 0.00008 0.00185
Os9 0.00014 0.00001 0.00067
Os10 0.00056 0.00006 -0.00276

Pd5 moved by 0.00058 0.00034 0.01498
Pd1 0.00002 0.00001 -0.00095
Pd2 -0.00002 -0.00001 0.00407
Pd3 0.00006 0.00004 -0.00061
Pd4 0.00019 0.00011 0.06773
Pd5 -0.00044 -0.00025 -0.13304
Pd6 0.00026 0.00015 0.05928
Os1 -0.00006 -0.00004 -0.00159
Os2 0.00006 0.00003 0.00184
Os3 -0.00007 -0.00004 -0.00107
Os4 0.00031 0.00018 0.00185
Os5 -0.00003 -0.00002 0.00069
Os6 0.00003 0.00002 0.00145
Os7 -0.00048 -0.00028 -0.00286
Os8 0.00017 0.00010 0.00188
Os9 0.00003 0.00002 0.00061
Os10 -0.00003 -0.00002 0.00072

Pd5 moved by -0.00058 -0.00034 -0.01498
Pd1 0.00009 0.00005 -0.00085
Pd2 0.00003 0.00001 0.00361
Pd3 -0.00002 -0.00001 0.00012
Pd4 -0.00015 -0.00009 -0.06124
Pd5 0.00042 0.00024 0.13138
Pd6 -0.00015 -0.00009 -0.06857
Os1 0.00003 0.00002 -0.00174
Os2 -0.00012 -0.00007 0.00053
Os3 -0.00003 -0.00002 -0.00220
Os4 0.00022 0.00012 0.00300
Os5 0.00007 0.00004 0.00077
Os6 0.00006 0.00004 0.00107
Os7 -0.00042 -0.00024 -0.00270
Os8 0.00011 0.00006 0.00178
Os9 -0.00008 -0.00005 0.00087
Os10 -0.00005 -0.00003 -0.00584

Pd6 moved by -0.01500 0.00000 0.00000
Pd1 0.00012 -0.00002 -0.00084
Pd2 0.00004 0.00004 0.00381
Pd3 0.00004 0.00003 -0.00018
Pd4 -0.00043 0.00004 0.00121
Pd5 -0.00847 -0.00020 -0.00052
Pd6 0.03515 -0.00011 -0.00217
Os1 -0.00071 -0.00002 -0.00170
Os2 0.00198 0.00010 0.00139
Os3 0.00149 -0.00004 -0.00150
Os4 0.00038 0.00016 0.00225
Os5 -0.00022 -0.00003 0.00076
Os6 0.00015 0.00003 0.00145
Os7 -0.00085 -0.00022 -0.00290
Os8 0.00040 0.00008 0.00180
Os9 0.00025 -0.00002 0.00072
Os10 -0.02929 0.00016 -0.00360

Pd6 moved by 0.01500 0.00000 0.00000
Pd1 0.00001 0.00010 -0.00093
Pd2 -0.00004 -0.00004 0.00385
Pd3 0.00000 0.00000 -0.00029
Pd4 0.00043 -0.00004 0.00139
Pd5 0.00844 -0.00018 -0.00075
Pd6 -0.03498 -0.00004 -0.00222
Os1 0.00068 -0.00002 -0.00152
Os2 -0.00204 0.00009 0.00106
Os3 -0.00158 -0.00004 -0.00162
Os4 0.00015 0.00015 0.00241
Os5 0.00026 0.00004 0.00071
Os6 -0.00006 0.00003 0.00106
Os7 -0.00004 -0.00031 -0.00272
Os8 -0.00012 0.00008 0.00189
Os9 -0.00030 0.00000 0.00073
Os10 0.02920 0.00017 -0.00307

Pd6 moved by 0.00058 0.00034 0.01498
Pd1 0.00008 0.00004 -0.00150
Pd2 0.00000 0.00000 0.00352
Pd3 0.00001 0.00001 0.00007
Pd4 -0.00001 0.00000 0.00362
Pd5 0.00035 0.00020 0.06484
Pd6 -0.00126 -0.00073 -0.16729
Os1 0.00000 0.00000 -0.00312
Os2 -0.00012 -0.00007 0.01391
Os3 -0.00012 -0.00007 0.00579
Os4 0.00027 0.00016 -0.00013
Os5 0.00007 0.00004 0.00030
Os6 0.00005 0.00003 0.00200
Os7 -0.00042 -0.00024 -0.00251
Os8 0.00011 0.00006 0.00184
Os9 -0.00007 -0.00004 0.00128
Os10 0.00105 0.00060 0.07738

Pd6 moved by -0.00058 -0.00034 -0.01498
Pd1 0.00004 0.00002 -0.00026
Pd2 0.00000 0.00000 0.00417
Pd3 0.00003 0.00002 -0.00054
Pd4 0.00000 0.00000 -0.00099
Pd5 -0.00033 -0.00019 -0.06300
Pd6 0.00148 0.00086 0.16411
Os1 -0.00004 -0.00002 -0.00020
Os2 0.00008 0.00005 -0.01183
Os3 0.00003 0.00002 -0.00921
Os4 0.00025 0.00014 0.00505
Os5 -0.00004 -0.00002 0.00120
Os6 0.00005 0.00003 0.00052
Os7 -0.00048 -0.00028 -0.00306
Os8 0.00017 0.00010 0.00181
Os9 0.00002 0.00001 0.00017
Os10 -0.00126 -0.00073 -0.08793

Os1 moved by -0.01500 0.00000 0.00000
Pd1 0.00014 -0.00001 -0.00089
Pd2 0.00039 0.00004 0.00381
Pd3 -0.00009 -0.00001 -0.00027
Pd4 -0.00012 0.00006 0.00133
Pd5 0.00011 -0.00004 -0.00096
Pd6 -0.00062 0.00005 -0.00268
Os1 0.14994 -0.00020 -0.00134
Os2 0.00238 0.00008 0.00101
Os3 0.00188 -0.00024 -0.00175
Os4 -0.07481 0.00043 0.00411
Os5 0.00012 0.00020 0.00066
Os6 -0.07777 0.00018 -0.00107
Os7 0.00092 -0.00042 -0.00240
Os8 0.00022 0.00001 0.00198
Os9 -0.00040 -0.00008 0.00075
Os10 -0.00227 -0.00004 -0.00231

Os1 moved by 0.01500 0.00000 0.00000
Pd1 -0.00002 0.00008 -0.00086
Pd2 -0.00039 -0.00004 0.00382
Pd3 0.00014 0.00003 -0.00021
Pd4 0.00011 -0.00007 0.00131
Pd5 -0.00013 0.00003 -0.00105
Pd6 0.00077 0.00005 -0.00269
Os1 -0.14993 0.00020 -0.00169
Os2 -0.00244 -0.00012 0.00135
Os3 -0.00197 -0.00013 -0.00176
Os4 0.07532 0.00013 0.00397
Os5 -0.00009 -0.00020 0.00043
Os6 0.07786 0.00037 -0.00033
Os7 -0.00183 -0.00055 -0.00262
Os8 0.00005 0.00016 0.00185
Os9 0.00037 0.00007 0.00096
Os10 0.00218 -0.00002 -0.00248

Os1 moved by 0.00058 0.00034 0.01498
Pd1 0.00004 0.00002 -0.00078
Pd2 -0.00008 -0.00004 0.00410
Pd3 0.00009 0.00005 -0.00011
Pd4 -0.00001 0.00000 0.00141
Pd5 -0.00003 -0.00001 -0.00093
Pd6 0.00020 0.00011 -0.00413
Os1 -0.00596 -0.00344 -0.28898
Os2 -0.00020 -0.00012 0.02273
Os3 -0.00003 -0.00002 0.01216
Os4 0.00305 0.00176 0.12337
Os5 -0.00028 -0.00016 -0.00678
Os6 0.00338 0.00195 0.11245
Os7 -0.00046 -0.00027 0.01146
Os8 0.00005 0.00003 0.02374
Os9 0.00016 0.00009 -0.00031
Os10 0.00009 0.00005 -0.00941

Os1 moved by -0.00058 -0.00034 -0.01498
Pd1 0.00008 0.00005 -0.00096
Pd2 0.00008 0.00005 0.00358
Pd3 -0.00005 -0.00003 -0.00037
Pd4 0.00000 0.00000 0.00123
Pd5 0.00001 0.00000 -0.00108
Pd6 -0.00004 -0.00002 -0.00119
Os1 0.00596 0.00344 0.28599
Os2 0.00013 0.00008 -0.02026
Os3 -0.00006 -0.00003 -0.01536
Os4 -0.00229 -0.00132 -0.10732
Os5 0.00033 0.00019 0.00818
Os6 -0.00356 -0.00205 -0.12179
Os7 -0.00041 -0.00024 -0.01677
Os8 0.00022 0.00013 -0.02008
Os9 -0.00022 -0.00013 0.00177
Os10 -0.00018 -0.00010 0.00443

Os2 moved by -0.01500 0.00000 0.00000
Pd1 0.00002 0.00009 -0.00086
Pd2 0.00000 0.00002 0.00384
Pd3 0.00016 0.00001 -0.00024
Pd4 -0.00001 -0.00005 0.00135
Pd5 -0.00037 0.00004 -0.00106
Pd6 0.00208 0.00013 -0.00274
Os1 0.00239 0.00008 -0.00144
Os2 0.16173 -0.00006 0.00144
Os3 -0.07664 -0.00031 -0.00395
Os4 -0.00089 0.00031 0.00285
Os5 0.00001 -0.00006 0.00059
Os6 0.00028 0.00018 0.00090
Os7 0.00088 -0.00031 -0.00270
Os8 -0.00086 0.00008 0.00199
Os9 -0.00049 -0.00001 0.00078
Os10 -0.08828 -0.00012 -0.00073

Os2 moved by 0.01500 0.00000 0.00000
Pd1 0.00010 -0.00002 -0.00086
Pd2 0.00000 -0.00001 0.00383
Pd3 -0.00012 0.00001 -0.00024
Pd4 0.00001 0.00005 0.00126
Pd5 0.00036 -0.00002 -0.00091
Pd6 -0.00194 0.00012 -0.00278
Os1 -0.00242 -0.00012 -0.00158
Os2 -0.16176 0.00014 0.00121
Os3 0.07653 -0.00026 -0.00400
Os4 0.00142 0.00039 0.00303
Os5 0.00001 0.00005 0.00062
Os6 -0.00017 -0.00010 0.00086
Os7 -0.00179 -0.00019 -0.00248
Os8 0.00114 0.00007 0.00179
Os9 0.00045 0.00000 0.00083
Os10 0.08819 -0.00009 -0.00060

Os2 moved by 0.00058 0.00034 0.01498
Pd1 0.00013 0.00008 -0.00064
Pd2 0.00003 0.00002 0.00398
Pd3 -0.00001 0.00000 -0.00043
Pd4 -0.00013 -0.00007 0.00170
Pd5 0.00019 0.00011 -0.00034
Pd6 -0.00018 -0.00010 0.01025
Os1 0.00005 0.00003 0.01969
Os2 -0.00638 -0.00368 -0.33257
Os3 0.00265 0.00153 0.10883
Os4 0.00026 0.00015 0.01840
Os5 -0.00005 -0.00003 0.00090
Os6 0.00003 0.00002 -0.00559
Os7 -0.00047 -0.00027 -0.00615
Os8 0.00021 0.00012 0.00491
Os9 0.00003 0.00002 -0.00049
Os10 0.00362 0.00209 0.17754

Os2 moved by -0.00058 -0.00034 -0.01498
Pd1 -0.00002 -0.00001 -0.00107
Pd2 -0.00003 -0.00002 0.00376
Pd3 0.00005 0.00003 -0.00007
Pd4 0.00012 0.00007 0.00089
Pd5 -0.00021 -0.00012 -0.00164
Pd6 0.00031 0.00018 -0.01551
Os1 -0.00009 -0.00005 -0.02327
Os2 0.00634 0.00366 0.33290
Os3 -0.00299 -0.00173 -0.12416
Os4 0.00028 0.00016 -0.01256
Os5 0.00007 0.00004 0.00067
Os6 0.00007 0.00004 0.00790
Os7 -0.00044 -0.00025 0.00073
Os8 0.00008 0.00005 -0.00126
Os9 -0.00006 -0.00004 0.00180
Os10 -0.00349 -0.00201 -0.16910

Os3 moved by -0.01500 0.00000 0.00000
Pd1 0.00007 0.00002 -0.00085
Pd2 -0.00008 -0.00002 0.00388
Pd3 -0.00010 -0.00001 -0.00028
Pd4 -0.00007 -0.00001 0.00131
Pd5 -0.00013 0.00002 -0.00098
Pd6 0.00161 0.00003 -0.00263
Os1 0.00191 -0.00021 -0.00158
Os2 -0.07662 0.00021 0.00311
Os3 0.14149 -0.00006 -0.00186
Os4 -0.06746 0.00038 0.00082
Os5 -0.00075 -0.00001 0.00082
Os6 0.00041 -0.00001 0.00132
Os7 -0.00266 -0.00032 -0.00282
Os8 0.00107 0.00017 0.00184
Os9 0.00073 -0.00001 0.00061
Os10 0.00057 -0.00019 -0.00272

Os3 moved by 0.01500 0.00000 0.00000
Pd1 0.00005 0.00005 -0.00090
Pd2 0.00008 0.00002 0.00380
Pd3 0.00014 0.00003 -0.00020
Pd4 0.00006 0.00000 0.00134
Pd5 0.00012 -0.00004 -0.00103
Pd6 -0.00146 0.00003 -0.00266
Os1 -0.00193 -0.00010 -0.00140
Os2 0.07657 0.00027 0.00282
Os3 -0.14157 -0.00005 -0.00189
Os4 0.06796 0.00024 0.00103
Os5 0.00079 0.00003 0.00062
Os6 -0.00031 0.00005 0.00102
Os7 0.00176 -0.00020 -0.00281
Os8 -0.00080 -0.00003 0.00195
Os9 -0.00077 -0.00001 0.00085
Os10 -0.00066 -0.00029 -0.00255

Os3 moved by 0.00058 0.00034 0.01498
Pd1 0.00002 0.00001 -0.00115
Pd2 -0.00003 -0.00002 0.00385
Pd3 0.00002 0.00001 -0.00011
Pd4 0.00006 0.00004 0.00159
Pd5 0.00002 0.00001 -0.00045
Pd6 -0.00005 -0.00003 0.00487
Os1 -0.00009 -0.00005 0.01212
Os2 0.00305 0.00176 0.12366
Os3 -0.00554 -0.00320 -0.27157
Os4 0.00297 0.00171 0.09936
Os5 0.00003 0.00002 0.00348
Os6 -0.00009 -0.00005 0.02260
Os7 -0.00043 -0.00025 -0.01013
Os8 0.00011 0.00006 -0.00113
Os9 0.00000 0.00000 -0.00030
Os10 -0.00006 -0.00004 0.01333

Os3 moved by -0.00058 -0.00034 -0.01498
Pd1 0.00010 0.00006 -0.00060
Pd2 0.00003 0.00002 0.00383
Pd3 0.00002 0.00001 -0.00036
Pd4 -0.00007 -0.00004 0.00106
Pd5 -0.00003 -0.00002 -0.00157
Pd6 0.00020 0.00011 -0.01013
Os1 0.00007 0.00004 -0.01541
Os2 -0.00282 -0.00163 -0.10936
Os3 0.00542 0.00313 0.26627
Os4 -0.00268 -0.00154 -0.10421
Os5 0.00000 0.00000 -0.00214
Os6 0.00019 0.00011 -0.02044
Os7 -0.00049 -0.00028 0.00464
Os8 0.00017 0.00010 0.00495
Os9 -0.00005 -0.00003 0.00180
Os10 -0.00006 -0.00003 -0.01833

Os4 moved by -0.01500 0.00000 0.00000
Pd1 0.00004 0.00006 -0.00089
Pd2 -0.00013 -0.00001 0.00375
Pd3 0.00013 0.00003 -0.00017
Pd4 0.00004 -0.00003 0.00131
Pd5 -0.00015 -0.00003 -0.00105
Pd6 0.00019 0.00005 -0.00258
Os1 -0.07508 0.00007 -0.00299
Os2 -0.00119 0.00014 0.00120
Os3 -0.06775 -0.00006 -0.00023
Os4 0.13993 -0.00034 0.00255
Os5 0.00191 -0.00008 0.00055
Os6 0.00077 0.00029 0.00097
Os7 0.00395 -0.00015 -0.00270
Os8 -0.00233 0.00011 0.00187
Os9 -0.00222 0.00000 0.00099
Os10 0.00190 -0.00004 -0.00259

Os4 moved by 0.01500 0.00000 0.00000
Pd1 0.00008 0.00001 -0.00085
Pd2 0.00013 0.00001 0.00386
Pd3 -0.00008 -0.00001 -0.00030
Pd4 -0.00005 0.00002 0.00133
Pd5 0.00012 0.00002 -0.00097
Pd6 -0.00004 0.00004 -0.00255
Os1 0.07506 -0.00023 -0.00344
Os2 0.00113 0.00022 0.00109
Os3 0.06767 -0.00020 0.00017
Os4 -0.13939 0.00025 0.00240
Os5 -0.00187 0.00011 0.00079
Os6 -0.00067 0.00015 0.00121
Os7 -0.00489 -0.00038 -0.00245
Os8 0.00261 0.00005 0.00166
Os9 0.00218 -0.00004 0.00068
Os10 -0.00200 -0.00002 -0.00262

Os4 moved by 0.00058 0.00034 0.01498
Pd1 0.00009 0.00005 -0.00085
Pd2 0.00002 0.00001 0.00382
Pd3 -0.00002 -0.00001 -0.00035
Pd4 -0.00001 -0.00001 0.00084
Pd5 -0.00008 -0.00005 -0.00157
Pd6 0.00015 0.00008 -0.00522
Os1 0.00269 0.00155 0.10796
Os2 0.00011 0.00006 0.01648
Os3 0.00279 0.00161 0.10515
Os4 -0.00520 -0.00300 -0.27380
Os5 0.00012 0.00007 -0.00210
Os6 -0.00006 -0.00003 0.01548
Os7 -0.00053 -0.00031 0.02041
Os8 0.00022 0.00012 -0.00593
Os9 -0.00005 -0.00003 0.00391
Os10 -0.00024 -0.00014 0.01578

Os4 moved by -0.00058 -0.00034 -0.01498
Pd1 0.00003 0.00002 -0.00089
Pd2 -0.00002 -0.00001 0.00386
Pd3 0.00006 0.00004 -0.00013
Pd4 0.00000 0.00000 0.00179
Pd5 0.00006 0.00004 -0.00044
Pd6 0.00000 0.00000 -0.00004
Os1 -0.00296 -0.00171 -0.12269
Os2 -0.00017 -0.00010 -0.01444
Os3 -0.00266 -0.00153 -0.09842
Os4 0.00573 0.00331 0.28015
Os5 -0.00008 -0.00005 0.00365
Os6 0.00016 0.00009 -0.01301
Os7 -0.00035 -0.00020 -0.02599
Os8 0.00006 0.00003 0.00960
Os9 -0.00001 0.00000 -0.00251
Os10 0.00014 0.00008 -0.02048

Os5 moved by -0.01500 0.00000 0.00000
Pd1 0.00005 0.00000 -0.00087
Pd2 -0.00564 0.00005 0.00403
Pd3 -0.00113 -0.00002 -0.00029
Pd4 0.00014 0.00003 0.00133
Pd5 0.00010 0.00004 -0.00095
Pd6 -0.00017 0.00001 -0.00268
Os1 0.00008 0.00017 -0.00102
Os2 -0.00002 -0.00005 0.00134
Os3 -0.00081 -0.00004 -0.00161
Os4 0.00215 0.00005 0.00201
Os5 0.16240 -0.00012 0.00068
Os6 0.00251 0.00007 0.00099
Os7 -0.00237 -0.00043 -0.00355
Os8 -0.07939 0.00035 0.00447
Os9 -0.07727 -0.00010 -0.00131
Os10 -0.00063 0.00000 -0.00255

Os5 moved by 0.01500 0.00000 0.00000
Pd1 0.00007 0.00007 -0.00086
Pd2 0.00565 -0.00001 0.00395
Pd3 0.00117 0.00002 -0.00021
Pd4 -0.00015 -0.00004 0.00131
Pd5 -0.00012 -0.00005 -0.00104
Pd6 0.00031 0.00008 -0.00259
Os1 -0.00013 -0.00022 -0.00162
Os2 -0.00002 0.00005 0.00121
Os3 0.00072 0.00000 -0.00164
Os4 -0.00162 0.00024 0.00235
Os5 -0.16239 -0.00014 0.00045
Os6 -0.00240 -0.00001 0.00139
Os7 0.00148 -0.00043 -0.00326
Os8 0.07967 0.00029 0.00399
Os9 0.07723 0.00020 -0.00089
Os10 0.00053 -0.00006 -0.00257

Os5 moved by 0.00058 0.00034 0.01498
Pd1 0.00001 0.00000 0.00027
Pd2 0.00015 0.00009 0.02704
Pd3 0.00013 0.00008 0.00011
Pd4 0.00003 0.00002 0.00134
Pd5 -0.00004 -0.00002 -0.00103
Pd6 0.00006 0.00003 -0.00310
Os1 -0.00015 -0.00008 -0.00906
Os2 0.00000 0.00000 0.00127
Os3 -0.00012 -0.00007 0.00121
Os4 0.00032 0.00019 -0.00054
Os5 -0.00639 -0.00369 -0.33364
Os6 0.00023 0.00014 0.02302
Os7 -0.00038 -0.00022 0.01148
Os8 0.00313 0.00181 0.12722
Os9 0.00302 0.00175 0.15744
Os10 -0.00002 -0.00001 -0.00303

Os5 moved by -0.00058 -0.00034 -0.01498
Pd1 0.00011 0.00006 -0.00196
Pd2 -0.00015 -0.00009 -0.01941
Pd3 -0.00009 -0.00005 -0.00059
Pd4 -0.00003 -0.00002 0.00128
Pd5 0.00002 0.00001 -0.00095
Pd6 0.00009 0.00005 -0.00221
Os1 0.00010 0.00006 0.00592
Os2 -0.00003 -0.00002 0.00105
Os3 0.00002 0.00001 -0.00443
Os4 0.00022 0.00013 0.00520
Os5 0.00639 0.00369 0.33779
Os6 -0.00012 -0.00007 -0.02026
Os7 -0.00055 -0.00032 -0.01800
Os8 -0.00260 -0.00150 -0.11147
Os9 -0.00328 -0.00189 -0.17011
Os10 -0.00010 -0.00006 -0.00189

Os6 moved by -0.01500 0.00000 0.00000
Pd1 -0.00009 0.00009 -0.00086
Pd2 -0.00009 0.00006 0.00384
Pd3 0.00019 -0.00001 -0.00021
Pd4 0.00009 -0.00005 0.00130
Pd5 -0.00015 -0.00002 -0.00098
Pd6 0.00018 0.00005 -0.00264
Os1 -0.07782 -0.00037 -0.00015
Os2 0.00020 0.00014 0.00135
Os3 0.00031 -0.00006 -0.00154
Os4 0.00099 0.00044 0.00217
Os5 0.00247 0.00005 0.00044
Os6 0.15008 -0.00008 0.00146
Os7 -0.07546 -0.00030 -0.00436
Os8 0.00197 0.00018 0.00203
Os9 -0.00278 -0.00003 0.00080
Os10 -0.00008 -0.00009 -0.00266

Os6 moved by 0.01500 0.00000 0.00000
Pd1 0.00021 -0.00002 -0.00088
Pd2 0.00009 -0.00007 0.00388
Pd3 -0.00015 0.00004 -0.00027
Pd4 -0.00009 0.00004 0.00135
Pd5 0.00013 0.00000 -0.00101
Pd6 -0.00003 0.00005 -0.00263
Os1 0.07780 -0.00017 0.00076
Os2 -0.00025 -0.00014 0.00134
Os3 -0.00040 0.00000 -0.00179
Os4 -0.00046 0.00029 0.00202
Os5 -0.00245 -0.00003 0.00100
Os6 -0.15001 0.00017 0.00077
Os7 0.07456 -0.00053 -0.00450
Os8 -0.00169 0.00033 0.00196
Os9 0.00275 0.00002 0.00055
Os10 -0.00002 0.00003 -0.00253

Os6 moved by 0.00058 0.00034 0.01498
Pd1 0.00008 0.00005 -0.00079
Pd2 0.00010 0.00006 0.00417
Pd3 -0.00003 -0.00001 -0.00010
Pd4 -0.00002 -0.00001 0.00149
Pd5 0.00007 0.00004 -0.00082
Pd6 -0.00012 -0.00007 -0.00187
Os1 0.00350 0.00202 0.12139
Os2 -0.00006 -0.00004 -0.00555
Os3 -0.00021 -0.00012 0.01993
Os4 0.00034 0.00020 0.01651
Os5 0.00012 0.00007 0.02230
Os6 -0.00611 -0.00352 -0.28675
Os7 0.00223 0.00129 0.10720
Os8 0.00009 0.00005 0.01572
Os9 0.00001 0.00001 -0.00809
Os10 0.00000 0.00000 -0.00474

Os6 moved by -0.00058 -0.00034 -0.01498
Pd1 0.00004 0.00002 -0.00096
Pd2 -0.00009 -0.00005 0.00354
Pd3 0.00007 0.00004 -0.00037
Pd4 0.00001 0.00001 0.00116
Pd5 -0.00009 -0.00005 -0.00119
Pd6 0.00027 0.00016 -0.00337
Os1 -0.00325 -0.00188 -0.11287
Os2 0.00000 0.00000 0.00794
Os3 0.00012 0.00007 -0.02311
Os4 0.00016 0.00009 -0.01197
Os5 -0.00008 -0.00005 -0.02100
Os6 0.00618 0.00357 0.28896
Os7 -0.00337 -0.00195 -0.12404
Os8 0.00018 0.00011 -0.01203
Os9 -0.00006 -0.00004 0.00956
Os10 -0.00009 -0.00005 -0.00025

Os7 moved by -0.01500 0.00000 0.00000
Pd1 0.00022 0.00003 -0.00086
Pd2 -0.00004 -0.00001 0.00380
Pd3 -0.00017 -0.00002 -0.00028
Pd4 0.00002 0.00001 0.00131
Pd5 0.00008 0.00001 -0.00098
Pd6 -0.00033 0.00009 -0.00261
Os1 0.00135 -0.00015 -0.00151
Os2 0.00131 -0.00008 0.00119
Os3 -0.00226 -0.00009 -0.00145
Os4 0.00471 0.00027 0.00205
Os5 -0.00191 -0.00018 0.00073
Os6 -0.07496 0.00022 0.00290
Os7 0.13715 -0.00035 -0.00278
Os8 -0.06594 0.00024 0.00010
Os9 0.00254 -0.00003 0.00092
Os10 -0.00176 0.00002 -0.00253

Os7 moved by 0.01500 0.00000 0.00000
Pd1 -0.00010 0.00004 -0.00089
Pd2 0.00003 -0.00001 0.00380
Pd3 0.00022 0.00005 -0.00020
Pd4 -0.00003 -0.00003 0.00134
Pd5 -0.00010 -0.00002 -0.00103
Pd6 0.00048 0.00001 -0.00258
Os1 -0.00138 -0.00028 -0.00145
Os2 -0.00136 0.00004 0.00126
Os3 0.00215 0.00003 -0.00156
Os4 -0.00413 0.00005 0.00223
Os5 0.00194 -0.00017 0.00075
Os6 0.07507 0.00000 0.00270
Os7 -0.13808 0.00021 -0.00297
Os8 0.06620 0.00015 0.00052
Os9 -0.00257 0.00000 0.00076
Os10 0.00167 -0.00007 -0.00269

Os7 moved by 0.00058 0.00034 0.01498
Pd1 0.00003 0.00002 -0.00118
Pd2 -0.00002 -0.00001 0.00048
Pd3 0.00003 0.00001 -0.00064
Pd4 0.00003 0.00002 0.00134
Pd5 -0.00005 -0.00003 -0.00109
Pd6 0.00018 0.00011 -0.00239
Os1 -0.00018 -0.00011 0.01249
Os2 0.00004 0.00002 -0.00229
Os3 0.00005 0.00003 -0.00900
Os4 0.00020 0.00012 0.02559
Os5 0.00023 0.00014 0.01568
Os6 0.00299 0.00173 0.12258
Os7 -0.00586 -0.00338 -0.27869
Os8 0.00269 0.00155 0.09729
Os9 -0.00030 -0.00018 0.01918
Os10 -0.00005 -0.00003 0.00064

Os7 moved by -0.00058 -0.00034 -0.01498
Pd1 0.00009 0.00005 -0.00057
Pd2 0.00002 0.00001 0.00723
Pd3 0.00002 0.00001 0.00018
Pd4 -0.00004 -0.00002 0.00131
Pd5 0.00004 0.00002 -0.00092
Pd6 -0.00003 -0.00002 -0.00294
Os1 0.00015 0.00009 -0.01575
Os2 -0.00009 -0.00005 0.00460
Os3 -0.00014 -0.00008 0.00578
Os4 0.00031 0.00018 -0.02080
Os5 -0.00021 -0.00012 -0.01376
Os6 -0.00266 -0.00154 -0.10864
Os7 0.00495 0.00286 0.27163
Os8 -0.00264 -0.00152 -0.10358
Os9 0.00028 0.00016 -0.01822
Os10 -0.00004 -0.00003 -0.00554

Os8 moved by -0.01500 0.00000 0.00000
Pd1 0.00003 0.00002 -0.00090
Pd2 0.00001 -0.00010 0.00386
Pd3 0.00015 0.00008 -0.00021
Pd4 -0.00014 -0.00003 0.00133
Pd5 0.00002 0.00000 -0.00103
Pd6 0.00033 0.00005 -0.00264
Os1 0.00007 -0.00008 -0.00149
Os2 -0.00103 -0.00001 0.00116
Os3 0.00089 0.00008 -0.00167
Os4 -0.00221 0.00018 0.00242
Os5 -0.07952 -0.00017 -0.00084
Os6 0.00188 0.00010 0.00106
Os7 -0.06651 -0.00039 -0.00144
Os8 0.14258 0.00007 0.00210
Os9 0.00280 0.00031 0.00080
Os10 0.00063 -0.00010 -0.00253

Os8 moved by 0.01500 0.00000 0.00000
Pd1 0.00009 0.00006 -0.00085
Pd2 -0.00001 0.00008 0.00380
Pd3 -0.00011 -0.00006 -0.00028
Pd4 0.00013 0.00002 0.00131
Pd5 -0.00004 -0.00001 -0.00097
Pd6 -0.00019 0.00004 -0.00267
Os1 -0.00010 0.00006 -0.00165
Os2 0.00098 -0.00002 0.00122
Os3 -0.00098 -0.00011 -0.00166
Os4 0.00273 0.00012 0.00239
Os5 0.07955 -0.00024 -0.00126
Os6 -0.00178 0.00025 0.00111
Os7 0.06563 -0.00048 -0.00122
Os8 -0.14233 0.00012 0.00223
Os9 -0.00284 0.00012 0.00093
Os10 -0.00072 0.00004 -0.00242

Os8 moved by 0.00058 0.00034 0.01498
Pd1 0.00008 0.00005 -0.00089
Pd2 -0.00003 -0.00002 0.00768
Pd3 0.00003 0.00001 -0.00021
Pd4 -0.00004 -0.00002 0.00104
Pd5 0.00000 0.00000 -0.00095
Pd6 0.00011 0.00007 -0.00265
Os1 -0.00009 -0.00005 0.02046
Os2 -0.00008 -0.00005 0.00431
Os3 -0.00003 -0.00002 -0.00473
Os4 0.00026 0.00015 -0.00541
Os5 0.00271 0.00156 0.11403
Os6 -0.00006 -0.00004 0.01509
Os7 0.00243 0.00140 0.10245
Os8 -0.00528 -0.00305 -0.26762
Os9 0.00004 0.00002 0.02094
Os10 -0.00004 -0.00002 -0.00354

Os8 moved by -0.00058 -0.00034 -0.01498
Pd1 0.00003 0.00002 -0.00084
Pd2 0.00003 0.00001 0.00002
Pd3 0.00002 0.00001 -0.00025
Pd4 0.00003 0.00002 0.00159
Pd5 -0.00002 -0.00001 -0.00105
Pd6 0.00004 0.00002 -0.00267
Os1 0.00005 0.00003 -0.02337
Os2 0.00003 0.00002 -0.00187
Os3 -0.00006 -0.00004 0.00135
Os4 0.00028 0.00016 0.01012
Os5 -0.00297 -0.00171 -0.12469
Os6 0.00016 0.00009 -0.01266
Os7 -0.00311 -0.00180 -0.09841
Os8 0.00560 0.00323 0.27369
Os9 -0.00004 -0.00003 -0.01955
Os10 -0.00006 -0.00003 -0.00141

Os9 moved by -0.01500 0.00000 0.00000
Pd1 -0.00028 0.00007 -0.00084
Pd2 -0.01450 -0.00017 0.00345
Pd3 0.00098 -0.00001 -0.00029
Pd4 -0.00025 -0.00001 0.00133
Pd5 -0.00018 -0.00003 -0.00105
Pd6 0.00035 0.00004 -0.00260
Os1 -0.00040 -0.00009 -0.00164
Os2 -0.00050 -0.00001 0.00121
Os3 0.00070 -0.00003 -0.00168
Os4 -0.00194 0.00017 0.00240
Os5 -0.07726 0.00022 0.00174
Os6 -0.00271 0.00002 0.00131
Os7 0.00212 -0.00028 -0.00293
Os8 0.00296 0.00037 0.00221
Os9 0.08998 -0.00024 -0.00012
Os10 0.00093 -0.00001 -0.00250

Os9 moved by 0.01500 0.00000 0.00000
Pd1 0.00040 -0.00001 -0.00089
Pd2 0.01450 -0.00018 0.00364
Pd3 -0.00093 0.00002 -0.00024
Pd4 0.00024 0.00000 0.00132
Pd5 0.00015 0.00002 -0.00095
Pd6 -0.00019 0.00005 -0.00267
Os1 0.00036 0.00006 -0.00130
Os2 0.00044 0.00000 0.00127
Os3 -0.00080 -0.00003 -0.00157
Os4 0.00247 0.00013 0.00218
Os5 0.07728 0.00052 0.00208
Os6 0.00282 0.00007 0.00116
Os7 -0.00301 -0.00025 -0.00331
Os8 -0.00269 0.00019 0.00252
Os9 -0.09002 -0.00053 -0.00065
Os10 -0.00102 -0.00005 -0.00257

Os9 moved by 0.00058 0.00034 0.01498
Pd1 0.00012 0.00007 -0.00192
Pd2 0.00070 0.00040 0.07838
Pd3 -0.00009 -0.00005 0.00390
Pd4 0.00001 0.00001 0.00208
Pd5 -0.00007 -0.00004 -0.00111
Pd6 0.00007 0.00004 -0.00213
Os1 0.00010 0.00006 -0.00267
Os2 0.00002 0.00001 0.00004
Os3 0.00004 0.00002 -0.00266
Os4 0.00020 0.00011 0.00555
Os5 0.00335 0.00193 0.17184
Os6 0.00004 0.00002 -0.00740
Os7 -0.00064 -0.00037 0.01551
Os8 0.00009 0.00005 0.02236
Os9 -0.00384 -0.00222 -0.28022
Os10 -0.00010 -0.00006 -0.00154

Os9 moved by -0.00058 -0.00034 -0.01498
Pd1 -0.00001 -0.00001 0.00024
Pd2 -0.00078 -0.00045 -0.07507
Pd3 0.00014 0.00008 -0.00454
Pd4 -0.00002 -0.00001 0.00057
Pd5 0.00004 0.00002 -0.00086
Pd6 0.00008 0.00005 -0.00323
Os1 -0.00014 -0.00008 -0.00060
Os2 -0.00007 -0.00004 0.00232
Os3 -0.00014 -0.00008 -0.00056
Os4 0.00034 0.00019 -0.00087
Os5 -0.00305 -0.00176 -0.15566
Os6 0.00007 0.00004 0.01024
Os7 -0.00027 -0.00016 -0.02190
Os8 0.00019 0.00011 -0.01814
Os9 0.00362 0.00209 0.27143
Os10 0.00000 0.00000 -0.00337

Os10 moved by -0.01500 0.00000 0.00000
Pd1 0.00000 0.00001 -0.00091
Pd2 -0.00005 -0.00002 0.00385
Pd3 -0.00001 0.00002 -0.00026
Pd4 -0.00001 0.00003 0.00137
Pd5 -0.00062 -0.00008 -0.00094
Pd6 -0.02917 0.00005 -0.00171
Os1 -0.00224 -0.00003 -0.00171
Os2 -0.08827 -0.00008 -0.00055
Os3 0.00057 -0.00016 -0.00190
Os4 0.00221 0.00014 0.00273
Os5 -0.00057 0.00003 0.00067
Os6 0.00002 -0.00003 0.00111
Os7 -0.00217 -0.00022 -0.00264
Os8 0.00081 0.00001 0.00180
Os9 0.00095 0.00001 0.00078
Os10 0.11854 0.00030 -0.00168

Os10 moved by 0.01500 0.00000 0.00000
Pd1 0.00012 0.00005 -0.00082
Pd2 0.00006 0.00002 0.00381
Pd3 0.00005 0.00000 -0.00021
Pd4 0.00000 -0.00003 0.00126
Pd5 0.00059 0.00006 -0.00097
Pd6 0.02932 0.00006 -0.00166
Os1 0.00221 -0.00001 -0.00162
Os2 0.08821 -0.00005 -0.00025
Os3 -0.00066 -0.00026 -0.00185
Os4 -0.00169 0.00017 0.00252
Os5 0.00060 -0.00003 0.00070
Os6 0.00008 0.00009 0.00119
Os7 0.00127 -0.00031 -0.00277
Os8 -0.00054 0.00016 0.00187
Os9 -0.00100 -0.00002 0.00076
Os10 -0.11862 0.00010 -0.00194

Os10 moved by 0.00058 0.00034 0.01498
Pd1 0.00000 0.00000 -0.00016
Pd2 0.00002 0.00001 0.00396
Pd3 0.00003 0.00002 -0.00028
Pd4 0.00010 0.00006 0.00068
Pd5 -0.00023 -0.00013 0.00242
Pd6 0.00154 0.00089 0.08256
Os1 -0.00002 -0.00001 -0.00862
Os2 0.00332 0.00192 0.16773
Os3 0.00002 0.00001 0.01375
Os4 0.00017 0.00010 0.02092
Os5 0.00003 0.00001 0.00021
Os6 0.00012 0.00007 -0.00103
Os7 -0.00046 -0.00027 0.00035
Os8 0.00017 0.00010 0.00074
Os9 -0.00009 -0.00005 0.00160
Os10 -0.00471 -0.00272 -0.28482

Os10 moved by -0.00058 -0.00034 -0.01498
Pd1 0.00011 0.00007 -0.00154
Pd2 -0.00002 -0.00001 0.00375
Pd3 0.00001 0.00001 -0.00022
Pd4 -0.00010 -0.00006 0.00189
Pd5 0.00020 0.00012 -0.00416
Pd6 -0.00124 -0.00072 -0.08273
Os1 -0.00002 -0.00001 0.00520
Os2 -0.00362 -0.00209 -0.17893
Os3 -0.00010 -0.00006 -0.01791
Os4 0.00035 0.00020 -0.01533
Os5 0.00000 0.00000 0.00135
Os6 -0.00002 -0.00001 0.00346
Os7 -0.00043 -0.00025 -0.00583
Os8 0.00011 0.00007 0.00288
Os9 0.00005 0.00003 -0.00024
Os10 0.00471 0.00272 0.28836
```

### The modes' shifts

Each relaxed mode's eigenvector was applied to the two cells' dynamical matrices, which gives its frequency in each to first order and keeps the modes paired. The bulk modulus from the two cells is 7.5147/0.02400 = 313.1 GPa. For the highest mode the slope is (238.28 − 227.43)/7.5147 = 1.44 cm⁻¹ per GPa, and its Grüneisen parameter, the modulus times the slope over the frequency, is 313.1 × 1.44/232.8 = 1.94. An error bar is half the difference between the slopes from squeezing and from stretching, so it holds both the noise and the curvature.

| cm⁻¹ | Symmetry | Squeezed | Stretched | Slope (cm⁻¹ per GPa) | Grüneisen parameter | Kinetic energy and motion |
| --- | --- | --- | --- | --- | --- | --- |
| 25.30 | A″ | 26.11 | 24.52 | 0.21 ± 0.01 | 2.61 | Pd 56%, Os 44% |
| 25.31 | A′ | 26.09 | 24.56 | 0.20 ± 0.01 | 2.51 | Pd 53%, Os 47% |
| 25.78 | A″ | 26.60 | 24.99 | 0.21 ± 0.01 | 2.59 | Pd 55%, Os 45% |
| 25.80 | A′ | 26.64 | 24.99 | 0.22 ± 0.01 | 2.66 | Pd 57%, Os 43% |
| 46.60 | A″ | 48.53 | 44.74 | 0.50 ± 0.01 | 3.38 | Pd 72%, Os 28% |
| 46.93 | A′ | 48.86 | 45.08 | 0.50 ± 0.01 | 3.36 | Pd 72%, Os 28% |
| 49.87 | A′ | 51.10 | 48.70 | 0.32 ± 0.01 | 2.01 | Os 63%, Pd 37% |
| 50.00 | A″ | 51.21 | 48.83 | 0.32 ± 0.01 | 1.99 | Os 63%, Pd 37% |
| 51.56 | A′ | 52.88 | 50.25 | 0.35 ± 0.01 | 2.13 | Os 78%, Pd 22% |
| 57.75 | A′ | 59.74 | 55.81 | 0.52 ± 0.02 | 2.84 | Pd 69%, Os 31% |
| 65.87 | A′ | 68.71 | 63.15 | 0.74 ± 0.01 | 3.52 | Pd 72%, Os 28% |
| 66.03 | A″ | 68.81 | 63.36 | 0.73 ± 0.01 | 3.44 | Pd 72%, Os 28% |
| 70.59 | A′ | 72.45 | 68.80 | 0.49 ± 0.01 | 2.15 | Os 56%, Pd 44% |
| 70.79 | A″ | 72.63 | 69.03 | 0.48 ± 0.01 | 2.12 | Os 57%, Pd 43% |
| 84.17 | A″ | 87.76 | 80.74 | 0.93 ± 0.02 | 3.47 | Pd 83%, Os 17% |
| 84.24 | A′ | 87.82 | 80.80 | 0.93 ± 0.02 | 3.47 | Pd 83%, Os 17% |
| 87.45 | A′ | 89.99 | 85.02 | 0.66 ± 0.01 | 2.37 | Os 54%, Pd 46% |
| 87.67 | A″ | 90.25 | 85.19 | 0.67 ± 0.01 | 2.40 | Os 53%, Pd 47% |
| 95.96 | A″ | 100.51 | 91.59 | 1.19 ± 0.02 | 3.87 | Pd 89% |
| 96.22 | A′ | 100.85 | 91.79 | 1.21 ± 0.02 | 3.92 | Pd 91% |
| 100.25 | A′ | 103.01 | 97.56 | 0.73 ± 0.02 | 2.27 | Os 76%, Pd 24% |
| 105.28 | A′ | 107.12 | 103.47 | 0.49 ± 0.02 | 1.44 | Os 85%, Pd 15% |
| 105.33 | A″ | 107.19 | 103.52 | 0.49 ± 0.02 | 1.45 | Os 84%, Pd 16% |
| 109.77 | A′ | 113.44 | 106.15 | 0.97 ± 0.03 | 2.77 | Pd 67%, Os 33% |
| 122.36 | A′ | 124.12 | 120.63 | 0.47 ± 0.02 | 1.19 | Os 96% |
| 122.46 | A″ | 124.22 | 120.71 | 0.47 ± 0.02 | 1.19 | Os 96% |
| 141.96 | A′ | 143.69 | 140.24 | 0.46 ± 0.02 | 1.01 | Os 99% |
| 141.98 | A″ | 143.71 | 140.27 | 0.46 ± 0.02 | 1.01 | Os 99% |
| 143.79 | A′ | 147.71 | 139.94 | 1.03 ± 0.03 | 2.25 | Os 75%, Pd 25% |
| 152.43 | A′ | 157.47 | 147.50 | 1.33 ± 0.03 | 2.72 | Pd 59%, Os 41% |
| 157.68 | A′ | 159.53 | 155.85 | 0.49 ± 0.02 | 0.97 | Os 100% |
| 157.71 | A″ | 159.55 | 155.87 | 0.49 ± 0.02 | 0.97 | Os 100% |
| 164.28 | A′ | 166.25 | 162.30 | 0.53 ± 0.02 | 1.00 | Os 100% |
| 164.34 | A″ | 166.30 | 162.37 | 0.52 ± 0.02 | 1.00 | Os 100% |
| 166.98 | A′ | 169.20 | 164.76 | 0.59 ± 0.03 | 1.11 | Os 100% |
| 167.06 | A″ | 169.26 | 164.84 | 0.59 ± 0.03 | 1.10 | Os 100% |
| 173.86 | A′ | 178.89 | 168.94 | 1.32 ± 0.04 | 2.38 | Os 72%, Pd 28% |
| 178.88 | A′ | 183.13 | 174.69 | 1.12 ± 0.03 | 1.97 | Os 88% |
| 190.18 | A′ | 194.72 | 185.69 | 1.20 ± 0.04 | 1.98 | Os 93% |
| 193.24 | A′ | 200.39 | 186.23 | 1.88 ± 0.05 | 3.05 | Pd 63%, Os 37% |
| 209.63 | A′ | 218.55 | 200.90 | 2.35 ± 0.06 | 3.51 | Pd 77%, Os 23% |
| 213.46 | A′ | 218.68 | 208.31 | 1.38 ± 0.04 | 2.03 | Os 87% |
| 223.08 | A′ | 233.56 | 212.80 | 2.76 ± 0.07 | 3.88 | Pd 86% |
| 228.68 | A′ | 233.87 | 223.55 | 1.37 ± 0.04 | 1.88 | Os 89% |
| 232.82 | A′ | 238.28 | 227.43 | 1.44 ± 0.04 | 1.94 | Os 88% |

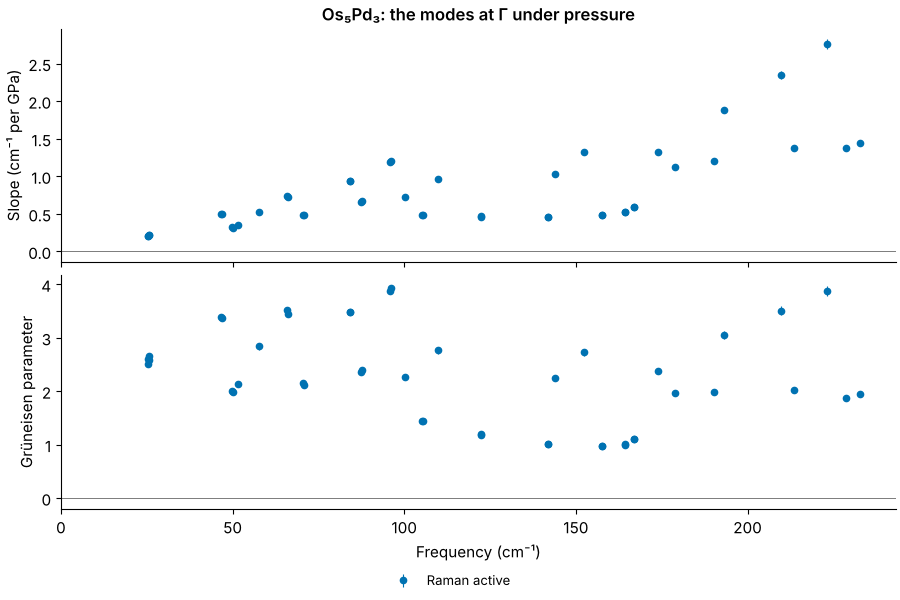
The slope with pressure (top) and the Grüneisen parameter (bottom) of each mode at Γ of polymorph S2 of Os5Pd3. An error bar is half the difference between the slopes from squeezing and from stretching.

The error bars are numerical, and rounded up. They leave out the functional's own error, which is usually the larger, and all effects of temperature.


```
Our DFT code, r²SCAN+rVV10, the stress and forces of a strained cell: 16 atoms (Cm at rest), 16×16×1 k-points, 500 eV, 10 s (median of 12 runs) on one NVIDIA H100 GPU
Our DFT code, r²SCAN+rVV10, the forces in the squeezed cell: 16 atoms (Cm at rest), 15×15×1 k-points, 500 eV, 4 s (median of 65 runs) on one NVIDIA H100 GPU
Our DFT code, r²SCAN+rVV10, the forces in the stretched cell: 16 atoms (Cm at rest), 15×15×1 k-points, 500 eV, 4 s (median of 65 runs) on one NVIDIA H100 GPU
```

## Thermal expansion and heat capacity of polymorph S2

The phonons here are calculated in the learned interatomic potential that was used for the structure search.

A harmonic crystal doesn't expand. A real one does because its frequencies change with strain, so that straining it can lower the phonons' free energy at the cost of some elastic energy. Two routes are taken. The first expands to first order about the static structure, which gives every direction. The second finds the least of the free energy over several volumes, which also gives the bulk modulus against temperature, but it keeps the static shape of the cell at each volume. Neither includes the change of frequency that the phonons' own amplitudes bring.

### Polymorph S2

The structure (R3m, 16 atoms) was taken from DFT and relaxed again in the learned potential, since phonons need a structure at rest in the forces that are used. Its volume went from 14.240 to 14.230 Å³ per atom, a change of −0.1%, and the furthest that an atom moved within the cell was 0.035 Å. The conventional cell is then a = 2.734, b = 2.734 and c = 105.486 Å, with α = 90.0°, β = 90.0° and γ = 120.0°.

The force constants come from moving each of the 16 atoms of the primitive cell by ±0.02 Å along three axes, in a supercell of 3168 atoms whose shortest repeat is 36.7 Å. On a mesh of 24×24×2 wave vectors, which avoids Γ, the frequencies reach 7.21 THz and average 4.86 THz. The lowest is 0.31 THz, so none is imaginary.

The mesh's modes are spread as follows, per atom of the crystal. Each mode is divided among the elements by their shares of its kinetic energy.

| Frequency (THz) | All | Pd | Os |
| --- | --- | --- | --- |
| 0.24 to 0.48 | 0.0005 | 0.0001 | 0.0004 |
| 0.48 to 0.72 | 0.0012 | 0.0004 | 0.0008 |
| 0.72 to 0.96 | 0.0030 | 0.0015 | 0.0015 |
| 0.96 to 1.20 | 0.0046 | 0.0024 | 0.0022 |
| 1.20 to 1.44 | 0.0082 | 0.0046 | 0.0036 |
| 1.44 to 1.68 | 0.0105 | 0.0064 | 0.0041 |
| 1.68 to 1.92 | 0.0166 | 0.0101 | 0.0065 |
| 1.92 to 2.16 | 0.0195 | 0.0118 | 0.0077 |
| 2.16 to 2.40 | 0.0293 | 0.0183 | 0.0110 |
| 2.40 to 2.64 | 0.0336 | 0.0201 | 0.0135 |
| 2.64 to 2.88 | 0.0468 | 0.0283 | 0.0185 |
| 2.88 to 3.12 | 0.0610 | 0.0368 | 0.0241 |
| 3.12 to 3.36 | 0.0949 | 0.0497 | 0.0452 |
| 3.36 to 3.60 | 0.1441 | 0.0692 | 0.0749 |
| 3.60 to 3.84 | 0.1658 | 0.0691 | 0.0967 |
| 3.84 to 4.08 | 0.2012 | 0.0764 | 0.1247 |
| 4.08 to 4.32 | 0.1976 | 0.0708 | 0.1268 |
| 4.32 to 4.56 | 0.1917 | 0.0719 | 0.1198 |
| 4.56 to 4.80 | 0.1948 | 0.0629 | 0.1319 |
| 4.80 to 5.04 | 0.1811 | 0.0528 | 0.1283 |
| 5.04 to 5.28 | 0.1802 | 0.0480 | 0.1323 |
| 5.28 to 5.52 | 0.2042 | 0.0547 | 0.1496 |
| 5.52 to 5.76 | 0.1823 | 0.0417 | 0.1406 |
| 5.76 to 6.00 | 0.1530 | 0.0391 | 0.1139 |
| 6.00 to 6.25 | 0.1647 | 0.0679 | 0.0968 |
| 6.25 to 6.49 | 0.2437 | 0.0898 | 0.1539 |
| 6.49 to 6.73 | 0.2051 | 0.0701 | 0.1350 |
| 6.73 to 6.97 | 0.0459 | 0.0357 | 0.0102 |
| 6.97 to 7.21 | 0.0148 | 0.0143 | 0.0004 |

#### Heat capacity and entropy

With x = hν/kT, a mode adds k·x²eˣ/(eˣ − 1)² to the heat capacity, k[x/(eˣ − 1) − ln(1 − e⁻ˣ)] to the entropy, and hν/2 + kT ln(1 − e⁻ˣ) to the free energy. These are averaged over the mesh, and given per atom. The mean square frequency is 25.11 THz², which corresponds to a Debye temperature of (h/k)·√(5⟨ν²⟩/3) = 310 K.

| T (K) | Free energy (meV) | Energy (meV) | Entropy (k) | Cv (k) | Cv (J/(g K)) |
| --- | --- | --- | --- | --- | --- |
| 0 | 30.14 | 30.14 | 0.0000 | 0.0000 | 0.0000 |
| 30 | 30.11 | 30.25 | 0.0519 | 0.1821 | 0.0095 |
| 40 | 30.03 | 30.50 | 0.1364 | 0.4318 | 0.0226 |
| 50 | 29.86 | 31.01 | 0.2651 | 0.7373 | 0.0386 |
| 75 | 28.84 | 33.40 | 0.7051 | 1.4497 | 0.0759 |
| 100 | 26.79 | 37.09 | 1.1943 | 1.9383 | 0.1015 |
| 125 | 23.71 | 41.62 | 1.6626 | 2.2470 | 0.1176 |
| 150 | 19.66 | 46.69 | 2.0911 | 2.4450 | 0.1280 |
| 200 | 9.01 | 57.76 | 2.8289 | 2.6678 | 0.1397 |
| 250 | −4.53 | 69.52 | 3.4376 | 2.7810 | 0.1456 |
| 300 | −20.48 | 81.66 | 3.9509 | 2.8454 | 0.1490 |
| 350 | −38.48 | 94.01 | 4.3927 | 2.8852 | 0.1511 |
| 400 | −58.26 | 106.50 | 4.7798 | 2.9116 | 0.1524 |
| 450 | −79.60 | 119.09 | 5.1238 | 2.9298 | 0.1534 |
| 500 | −102.36 | 131.74 | 5.4332 | 2.9430 | 0.1541 |
| 600 | −151.57 | 157.18 | 5.9715 | 2.9602 | 0.1550 |
| 700 | −205.04 | 182.74 | 6.4286 | 2.9707 | 0.1555 |
| 800 | −262.19 | 208.37 | 6.8258 | 2.9775 | 0.1559 |
| 900 | −322.55 | 234.05 | 7.1768 | 2.9822 | 0.1561 |
| 1000 | −385.78 | 259.76 | 7.4912 | 2.9856 | 0.1563 |

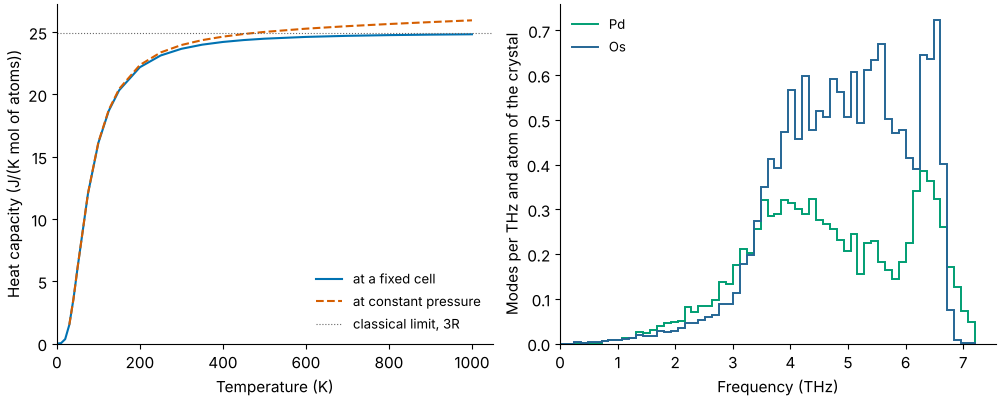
The lattice's heat capacity in S2 (left), and the density of the phonons from which it comes, divided among the elements by their shares of each mode's kinetic energy (right).

#### Stiffness

The cell was strained by ±0.6% in each of the six Voigt directions, with shears as engineering strains, and its atoms were relaxed each time. x, y and z are the Cartesian axes in which the conventional cell's unit vectors are a = (1.000, 0.000, 0.000), b = (−0.500, −0.866, 0.000), c = (0.000, 0.000, −1.000). Stresses are in GPa, and positive in tension.

| Strain | xx | yy | zz | yz | xz | xy | Energy (meV/atom) | Largest shift (Å) |
| --- | --- | --- | --- | --- | --- | --- | --- | --- |
| +xx | 3.347 | 1.177 | 0.941 | 0.080 | 0.000 | 0.000 | 0.901 | 0.015 |
| −xx | −3.566 | −1.215 | −0.966 | −0.084 | 0.000 | 0.000 | 0.940 | 0.015 |
| +yy | 1.160 | 3.363 | 0.942 | −0.081 | 0.000 | 0.000 | 0.904 | 0.015 |
| −yy | −1.233 | −3.548 | −0.966 | 0.084 | 0.000 | 0.000 | 0.937 | 0.015 |
| +zz | 0.922 | 0.922 | 3.006 | 0.000 | 0.000 | 0.000 | 0.810 | 0.024 |
| −zz | −0.986 | −0.986 | −3.209 | 0.000 | 0.000 | 0.000 | 0.846 | 0.023 |
| +yz | 0.077 | −0.084 | −0.027 | 0.608 | 0.000 | 0.000 | 0.161 | 0.038 |
| −yz | −0.088 | 0.080 | −0.027 | −0.589 | 0.000 | 0.000 | 0.158 | 0.039 |
| +xz | −0.002 | −0.005 | −0.027 | −0.010 | 0.599 | 0.082 | 0.160 | 0.038 |
| −xz | −0.002 | −0.005 | −0.027 | −0.010 | −0.599 | −0.082 | 0.160 | 0.038 |
| +xy | −0.008 | −0.026 | 0.001 | 0.000 | 0.082 | 1.129 | 0.301 | 0.015 |
| −xy | −0.008 | −0.025 | 0.001 | 0.000 | −0.082 | −1.129 | 0.301 | 0.015 |

Each column of the stiffness is the difference between two such stresses over 0.012. So C₁₁ = (3.347 − (−3.566))/0.012 = 576.1 GPa. Making the matrix symmetric and giving it the relaxed structure's symmetry changes no entry by more than 0.2 GPa.

| C (GPa) | xx | yy | zz | yz | xz | xy |
| --- | --- | --- | --- | --- | --- | --- |
| xx | 576.0 | 199.4 | 159.0 | 13.7 | 0.0 | 0.0 |
| yy | 199.4 | 576.0 | 159.0 | −13.7 | 0.0 | 0.0 |
| zz | 159.0 | 159.0 | 517.9 | 0.0 | 0.0 | 0.0 |
| yz | 13.7 | −13.7 | 0.0 | 99.8 | 0.0 | 0.0 |
| xz | 0.0 | 0.0 | 0.0 | 0.0 | 99.8 | 13.7 |
| xy | 0.0 | 0.0 | 0.0 | 0.0 | 13.7 | 188.3 |

Its least eigenvalue is 97.7 GPa, so it resists every strain. Its inverse is the compliance S, and one over the sum of S's upper left nine entries is the static bulk modulus under even pressure, 298.7 GPa.

#### Grüneisen parameters

The force constants were calculated again in each of the twelve strained cells. A mode with eigenvector e and angular frequency ω then has γᵢ = −⟨e|∂D/∂εᵢ|e⟩/(2ω²) = −∂ln ω/∂εᵢ, where D is the dynamical matrix, and its volume parameter is the mean of γ along x, y and z. The optical modes at Γ are these. Each tensor is given the relaxed structure's symmetry, since a supercell can have less. Modes within 0.005 THz share their mean.

| Mode | THz | Mostly | γ xx | γ yy | γ zz | γ volume |
| --- | --- | --- | --- | --- | --- | --- |
| 4 | 0.76 | Os 70% | 0.73 | 0.73 | 3.56 | 1.68 |
| 5 | 0.76 | Os 70% | 0.73 | 0.73 | 3.56 | 1.68 |
| 6 | 0.78 | Pd 75% | 0.98 | 0.98 | 5.99 | 2.65 |
| 7 | 0.78 | Pd 75% | 0.98 | 0.98 | 5.99 | 2.65 |
| 8 | 1.46 | Pd 71% | 0.97 | 0.97 | 6.20 | 2.71 |
| 9 | 1.46 | Pd 71% | 0.97 | 0.97 | 6.20 | 2.71 |
| 10 | 1.50 | Os 67% | 0.78 | 0.78 | 3.64 | 1.73 |
| 11 | 1.50 | Os 66% | 0.78 | 0.78 | 3.64 | 1.73 |
| 12 | 1.51 | Os 79% | 1.07 | 1.07 | 4.07 | 2.07 |
| 13 | 1.71 | Pd 67% | 1.28 | 1.28 | 4.82 | 2.46 |
| 14 | 2.08 | Pd 74% | 1.06 | 1.06 | 6.30 | 2.81 |
| 15 | 2.08 | Pd 74% | 1.06 | 1.06 | 6.30 | 2.81 |
| 16 | 2.18 | Os 61% | 0.83 | 0.83 | 3.78 | 1.81 |
| 17 | 2.18 | Os 61% | 0.83 | 0.83 | 3.78 | 1.81 |
| 18 | 2.66 | Pd 73% | 1.07 | 1.07 | 5.78 | 2.64 |
| 19 | 2.66 | Pd 74% | 1.07 | 1.07 | 5.78 | 2.64 |
| 20 | 2.69 | Pd 56% | 1.02 | 1.02 | 4.89 | 2.31 |
| 21 | 2.69 | Pd 56% | 1.02 | 1.02 | 4.89 | 2.31 |
| 22 | 2.95 | Os 76% | 1.13 | 1.13 | 4.17 | 2.14 |
| 23 | 3.01 | Pd 93% | 1.09 | 1.09 | 7.55 | 3.24 |
| 24 | 3.02 | Pd 93% | 1.09 | 1.09 | 7.55 | 3.24 |
| 25 | 3.15 | Os 78% | 0.88 | 0.88 | 2.97 | 1.58 |
| 26 | 3.15 | Os 78% | 0.88 | 0.88 | 2.97 | 1.58 |
| 27 | 3.26 | Pd 63% | 1.27 | 1.27 | 4.72 | 2.42 |
| 28 | 3.64 | Os 95% | 0.76 | 0.76 | 2.09 | 1.20 |
| 29 | 3.64 | Os 95% | 0.76 | 0.76 | 2.09 | 1.20 |
| 30 | 4.19 | Os 99% | 0.70 | 0.70 | 1.79 | 1.06 |
| 31 | 4.19 | Os 99% | 0.70 | 0.70 | 1.79 | 1.06 |
| 32 | 4.23 | Os 73% | 1.14 | 1.14 | 4.20 | 2.16 |
| 33 | 4.53 | Pd 50% | 1.20 | 1.20 | 4.35 | 2.25 |
| 34 | 4.62 | Os 99% | 0.69 | 0.69 | 1.71 | 1.03 |
| 35 | 4.62 | Os 99% | 0.69 | 0.69 | 1.71 | 1.03 |
| 36 | 4.81 | Os 100% | 0.68 | 0.68 | 1.80 | 1.05 |
| 37 | 4.81 | Os 100% | 0.68 | 0.68 | 1.80 | 1.05 |
| 38 | 4.96 | Os 100% | 0.65 | 0.65 | 1.85 | 1.05 |
| 39 | 4.96 | Os 100% | 0.65 | 0.65 | 1.85 | 1.05 |
| 40 | 5.19 | Os 64% | 1.23 | 1.23 | 4.50 | 2.32 |
| 41 | 5.31 | Os 88% | 0.82 | 0.82 | 3.61 | 1.75 |
| 42 | 5.70 | Os 94% | 0.73 | 0.73 | 3.80 | 1.76 |
| 43 | 5.82 | Pd 58% | 1.35 | 1.35 | 5.12 | 2.60 |
| 44 | 6.31 | Os 76% | 1.06 | 1.06 | 4.20 | 2.11 |
| 45 | 6.34 | Pd 53% | 1.37 | 1.37 | 5.07 | 2.60 |
| 46 | 6.68 | Os 84% | 1.02 | 1.02 | 3.90 | 1.98 |
| 47 | 6.76 | Pd 54% | 1.43 | 1.43 | 5.07 | 2.65 |
| 48 | 6.90 | Pd 64% | 1.57 | 1.57 | 5.43 | 2.86 |

Over the whole mesh, with the branches numbered by frequency at each wave vector:

| Branch | Range (THz) | Mean γ | Its standard deviation | Heat capacity at 300 K (k) | Mostly |
| --- | --- | --- | --- | --- | --- |
| 1 | 0.31 to 3.89 | 2.62 | 0.36 | 0.983 | Pd 84% |
| 2 | 0.34 to 4.00 | 2.41 | 0.32 | 0.979 | Pd 67% |
| 3 | 0.53 to 4.05 | 2.37 | 0.38 | 0.978 | Pd 56% |
| 4 | 0.65 to 4.16 | 2.29 | 0.33 | 0.977 | Pd 53% |
| 5 | 0.74 to 4.21 | 2.19 | 0.29 | 0.976 | Os 58% |
| 6 | 0.95 to 4.29 | 2.11 | 0.21 | 0.974 | Os 65% |
| 7 | 0.99 to 4.34 | 2.12 | 0.21 | 0.973 | Os 65% |
| 8 | 1.24 to 4.40 | 2.09 | 0.24 | 0.972 | Os 64% |
| 9 | 1.34 to 4.51 | 2.08 | 0.20 | 0.971 | Os 67% |
| 10 | 1.38 to 4.62 | 2.07 | 0.21 | 0.970 | Os 65% |
| 11 | 1.63 to 4.66 | 2.06 | 0.23 | 0.969 | Os 69% |
| 12 | 1.66 to 4.76 | 2.09 | 0.25 | 0.968 | Os 62% |
| 13 | 1.99 to 4.79 | 2.11 | 0.24 | 0.967 | Os 60% |
| 14 | 2.01 to 4.84 | 2.18 | 0.20 | 0.966 | Os 57% |
| 15 | 2.03 to 4.88 | 2.21 | 0.21 | 0.965 | Os 54% |
| 16 | 2.27 to 4.94 | 2.23 | 0.22 | 0.964 | Os 54% |
| 17 | 2.29 to 4.98 | 2.17 | 0.20 | 0.962 | Os 58% |
| 18 | 2.58 to 5.15 | 2.16 | 0.23 | 0.961 | Os 63% |
| 19 | 2.60 to 5.16 | 2.18 | 0.21 | 0.959 | Os 61% |
| 20 | 2.75 to 5.26 | 2.13 | 0.29 | 0.958 | Os 65% |
| 21 | 2.77 to 5.34 | 2.17 | 0.29 | 0.957 | Os 63% |
| 22 | 2.78 to 5.36 | 2.22 | 0.28 | 0.955 | Os 60% |
| 23 | 3.01 to 5.48 | 2.16 | 0.32 | 0.954 | Os 65% |
| 24 | 3.02 to 5.52 | 2.18 | 0.33 | 0.952 | Os 65% |
| 25 | 3.17 to 5.55 | 2.27 | 0.35 | 0.950 | Os 59% |
| 26 | 3.18 to 5.58 | 2.18 | 0.32 | 0.949 | Os 66% |
| 27 | 3.47 to 5.60 | 2.03 | 0.30 | 0.947 | Os 73% |
| 28 | 3.65 to 5.73 | 2.00 | 0.35 | 0.945 | Os 75% |
| 29 | 3.66 to 5.82 | 2.04 | 0.40 | 0.944 | Os 73% |
| 30 | 4.07 to 5.82 | 2.06 | 0.41 | 0.942 | Os 69% |
| 31 | 4.20 to 5.87 | 1.98 | 0.45 | 0.940 | Os 73% |
| 32 | 4.21 to 5.90 | 1.87 | 0.26 | 0.939 | Os 83% |
| 33 | 4.63 to 5.93 | 1.80 | 0.27 | 0.937 | Os 85% |
| 34 | 4.63 to 5.99 | 1.85 | 0.37 | 0.935 | Os 81% |
| 35 | 4.69 to 6.05 | 1.95 | 0.34 | 0.933 | Os 78% |
| 36 | 4.81 to 6.16 | 2.01 | 0.40 | 0.931 | Os 75% |
| 37 | 4.82 to 6.24 | 2.00 | 0.44 | 0.929 | Os 73% |
| 38 | 4.96 to 6.33 | 2.03 | 0.39 | 0.927 | Os 72% |
| 39 | 4.97 to 6.38 | 2.11 | 0.38 | 0.925 | Os 68% |
| 40 | 5.08 to 6.49 | 2.31 | 0.37 | 0.923 | Os 56% |
| 41 | 5.38 to 6.55 | 2.38 | 0.35 | 0.921 | Os 51% |
| 42 | 5.66 to 6.59 | 2.35 | 0.44 | 0.919 | Os 55% |
| 43 | 5.88 to 6.64 | 2.27 | 0.32 | 0.918 | Os 60% |
| 44 | 6.20 to 6.70 | 2.21 | 0.31 | 0.916 | Os 62% |
| 45 | 6.35 to 6.78 | 2.10 | 0.34 | 0.914 | Os 69% |
| 46 | 6.38 to 6.95 | 2.13 | 0.41 | 0.912 | Os 63% |
| 47 | 6.42 to 7.11 | 2.27 | 0.44 | 0.910 | Os 52% |
| 48 | 6.54 to 7.21 | 2.20 | 0.35 | 0.908 | Pd 50% |

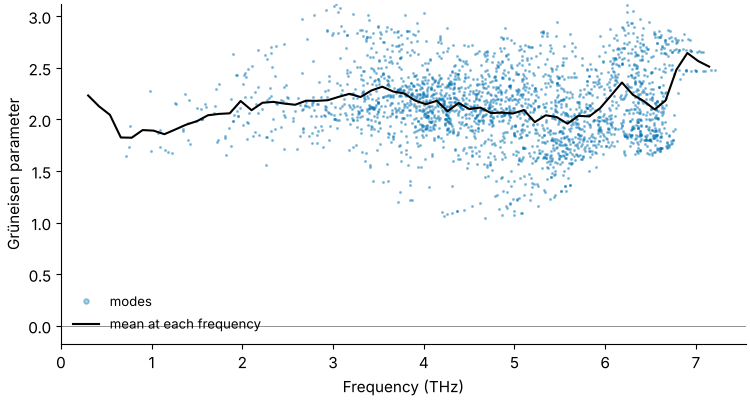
The volume Grüneisen parameters of 2,500 modes of S2 picked at random from the mesh, of which 8 lie outside the plot. A positive one softens as the crystal swells. Modes with a negative one hold 0.0% of the heat capacity at 300 K.

#### Expansion to first order

Warming at a fixed cell builds up a thermal pressure, positive in compression, whose slope with temperature is Σ c·γᵢ/V over the modes, where c is a mode's heat capacity. Letting the cell yield turns that into α = S·Σ c·γ/V. At 300 K, Cv = 2.8454 k per atom and V = 14.230 Å³ per atom, so Cv/V = 2.7607 MPa/K.

| Direction | γ, weighted by heat capacity | Thermal pressure's slope (MPa/K) | α (10⁻⁶/K) |
| --- | --- | --- | --- |
| xx | 2.096 | 5.787 | 5.73 |
| yy | 2.096 | 5.787 | 5.73 |
| zz | 2.244 | 6.195 | 8.44 |
| yz | 0.000 | 0.000 | 0.00 |
| xz | 0.000 | 0.000 | 0.00 |
| xy | 0.000 | 0.000 | 0.00 |

The first three add up to a volume coefficient of 19.9×10⁻⁶/K, and the shears are engineering strains. The tensor's principal values are 5.7, 5.7, 8.4×10⁻⁶/K. Zero-point motion alone swells the static cell by 0.25% in volume. The heat capacity at constant pressure adds T·V·α·C·α, which is 0.0367 k per atom at 300 K.

| T (K) | γ = αBV/Cv | α along a (10⁻⁶/K) | along b | along c | α volume | Volume over the static one (%) | Cp (J/(K mol of atoms)) |
| --- | --- | --- | --- | --- | --- | --- | --- |
| 30 | 2.155 | 0.37 | 0.37 | 0.53 | 1.27 | 0.246 | 1.514 |
| 40 | 2.157 | 0.91 | 0.91 | 1.22 | 3.03 | 0.248 | 3.592 |
| 50 | 2.155 | 1.54 | 1.54 | 2.07 | 5.16 | 0.252 | 6.134 |
| 75 | 2.152 | 2.99 | 2.99 | 4.15 | 10.14 | 0.271 | 12.073 |
| 100 | 2.152 | 3.96 | 3.96 | 5.63 | 13.55 | 0.301 | 16.163 |
| 125 | 2.153 | 4.57 | 4.57 | 6.58 | 15.71 | 0.338 | 18.761 |
| 150 | 2.153 | 4.95 | 4.95 | 7.19 | 17.10 | 0.379 | 20.441 |
| 200 | 2.153 | 5.39 | 5.39 | 7.89 | 18.66 | 0.469 | 22.360 |
| 250 | 2.153 | 5.61 | 5.61 | 8.24 | 19.45 | 0.565 | 23.365 |
| 300 | 2.154 | 5.73 | 5.73 | 8.44 | 19.90 | 0.663 | 23.963 |
| 350 | 2.154 | 5.81 | 5.81 | 8.57 | 20.18 | 0.763 | 24.355 |
| 400 | 2.154 | 5.86 | 5.86 | 8.65 | 20.37 | 0.865 | 24.634 |
| 450 | 2.154 | 5.89 | 5.89 | 8.71 | 20.50 | 0.967 | 24.845 |
| 500 | 2.154 | 5.92 | 5.92 | 8.75 | 20.59 | 1.070 | 25.013 |
| 600 | 2.154 | 5.95 | 5.95 | 8.80 | 20.71 | 1.276 | 25.273 |
| 700 | 2.154 | 5.97 | 5.97 | 8.84 | 20.78 | 1.484 | 25.476 |
| 800 | 2.154 | 5.99 | 5.99 | 8.86 | 20.83 | 1.692 | 25.647 |
| 900 | 2.154 | 6.00 | 6.00 | 8.87 | 20.87 | 1.900 | 25.801 |
| 1000 | 2.154 | 6.00 | 6.00 | 8.88 | 20.89 | 2.109 | 25.943 |

Under 30 K the mesh is too coarse for the few modes that count.

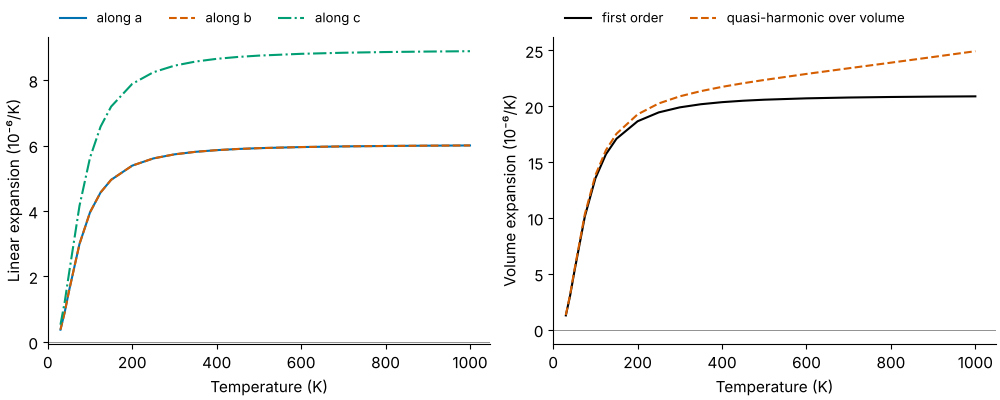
The coefficients of thermal expansion of S2, along the conventional cell's axes to first order (left) and of its volume (right). The quasi-harmonic curve ends where its least free energy leaves the volumes in the fit, or at 1,000 K.

#### The quasi-harmonic approximation over volume

At each of these volumes the cell's shape and the atoms were relaxed in the static potential, and the phonons were calculated again. Energies are in meV per atom, the static one being measured from the static minimum.

| Change (%) | Volume (Å³/atom) | Static energy | Static pressure (GPa) | Lowest mode (THz) | Mean (THz) | Phonons' free energy at 0 K | 300 K | 600 K | 900 K | In the fit |
| --- | --- | --- | --- | --- | --- | --- | --- | --- | --- | --- |
| −3.5 | 13.732 | 17.60 | 11.774 | 0.33 | 5.237 | 32.49 | −14.37 | −139.85 | −305.12 | yes |
| −2.0 | 13.945 | 5.55 | 6.394 | 0.32 | 5.072 | 31.47 | −16.97 | −144.83 | −312.53 | yes |
| −1.0 | 14.088 | 1.36 | 3.090 | 0.32 | 4.965 | 30.80 | −18.72 | −148.19 | −317.52 | yes |
| 0.0 | 14.230 | 0.00 | 0.000 | 0.31 | 4.859 | 30.14 | −20.48 | −151.57 | −322.55 | yes |
| 1.0 | 14.372 | 1.30 | −2.886 | 0.31 | 4.755 | 29.50 | −22.24 | −154.96 | −327.60 | yes |
| 2.0 | 14.515 | 5.07 | −5.578 | 0.30 | 4.654 | 28.87 | −24.00 | −158.36 | −332.67 | yes |
| 3.5 | 14.728 | 15.01 | −9.275 | 0.29 | 4.505 | 27.95 | −26.66 | −163.50 | −340.33 | yes |
| 5.0 | 14.941 | 29.61 | −12.585 | 0.29 | 4.362 | 27.06 | −29.33 | −168.68 | −348.06 | yes |
| 7.0 | 15.226 | 55.48 | −16.435 | 0.28 | 4.178 | 25.92 | −32.94 | −175.69 | −358.51 | yes |
| 9.5 | 15.582 | 96.53 | −20.382 | 0.26 | 3.960 | 24.56 | −37.56 | −184.71 | −371.99 | yes |

The static energy is fitted by a third-order Birch–Murnaghan curve, which gives the calculated pressures within 0.11 GPa, and the phonons' free energy by a parabola, which misses it at 300 K by at most 0.030 meV per atom. Their sum F is least at the equilibrium volume. There B = V·∂²F/∂V², α = (∂s/∂V)/B with s the entropy, and Cp = Cv + T·V·B·α².

| T (K) | Volume (Å³/atom) | B (GPa) | α volume (10⁻⁶/K) | The same to first order | Cp (J/(K mol of atoms)) |
| --- | --- | --- | --- | --- | --- |
| 0 | 14.2637 | 295.9 | 0.0 | 0.0 | 0.000 |
| 50 | 14.2647 | 295.5 | 5.3 | 5.2 | 6.205 |
| 75 | 14.2674 | 294.8 | 10.3 | 10.1 | 12.165 |
| 100 | 14.2721 | 293.9 | 13.8 | 13.6 | 16.249 |
| 125 | 14.2776 | 293.0 | 16.1 | 15.7 | 18.838 |
| 150 | 14.2836 | 291.9 | 17.5 | 17.1 | 20.510 |
| 200 | 14.2966 | 289.9 | 19.3 | 18.7 | 22.418 |
| 250 | 14.3109 | 287.7 | 20.3 | 19.5 | 23.418 |
| 300 | 14.3257 | 285.6 | 20.9 | 19.9 | 24.015 |
| 350 | 14.3405 | 283.4 | 21.4 | 20.2 | 24.410 |
| 400 | 14.3562 | 281.2 | 21.7 | 20.4 | 24.695 |
| 450 | 14.3719 | 279.0 | 22.1 | 20.5 | 24.913 |
| 500 | 14.3877 | 276.8 | 22.4 | 20.6 | 25.090 |
| 600 | 14.4205 | 272.3 | 22.9 | 20.7 | 25.375 |
| 700 | 14.4538 | 267.8 | 23.4 | 20.8 | 25.609 |
| 800 | 14.4880 | 263.2 | 23.9 | 20.8 | 25.820 |
| 900 | 14.5232 | 258.6 | 24.4 | 20.9 | 26.021 |
| 1000 | 14.5588 | 254.0 | 24.9 | 20.9 | 26.219 |

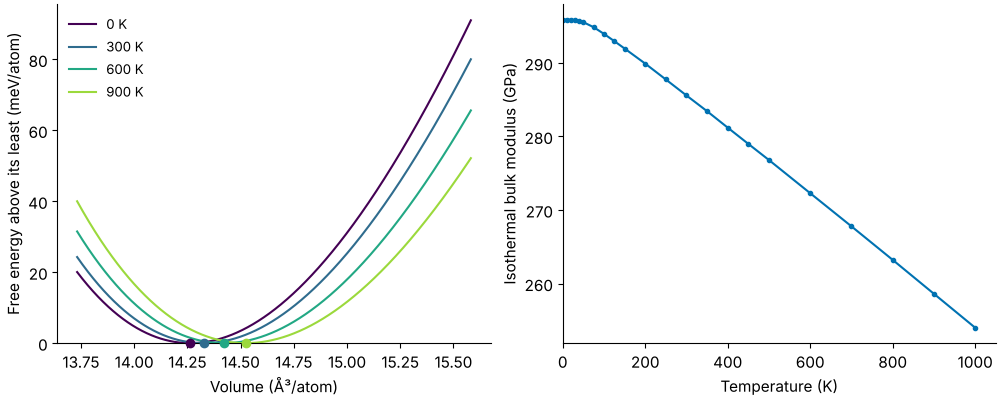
The fitted quasi-harmonic free energy of S2 against volume, each curve measured from its own lowest value, with a dot on each minimum that lies inside the range (left). The bulk modulus is the curvature at the minimum (right).

#### Error bars

The first-order calculation was repeated with a supercell of 1760 atoms, a mesh of 18×18×2 and strains of ±1.0%. Its lowest mode is 0.40 THz. At 300 K the two runs give the following.

| Run | α along a (10⁻⁶/K) | along b | along c | α volume | γ = αBV/Cv | Static B (GPa) | Cp (J/(K mol of atoms)) | Entropy (J/(K mol of atoms)) |
| --- | --- | --- | --- | --- | --- | --- | --- | --- |
| Main | 5.73 | 5.73 | 8.44 | 19.90 | 2.15 | 298.70 | 23.96 | 32.85 |
| Repeated | 5.73 | 5.73 | 8.43 | 19.88 | 2.15 | 298.87 | 23.96 | 32.85 |

The fit over volume was repeated without an outer volume.

| Fit | B (GPa) | α volume (10⁻⁶/K) |
| --- | --- | --- |
| All volumes | 285.57 | 20.89 |
| Without the smallest | 286.56 | 20.79 |
| Without the largest | 285.63 | 20.90 |

The potential was tested against r²SCAN+rVV10 in a cell of 16 atoms of S2, at rest and with every atom moved at random by about 0.06 Å along each axis, one way and then the opposite way. The part of the forces that changes sign is harmonic, and the part that keeps its sign is anharmonic.

| Part | DFT's rms force (eV/Å) | The potential's over DFT's, by least squares | Rms miss |
| --- | --- | --- | --- |
| Harmonic | 0.7446 | 0.98 | 3% |
| Anharmonic | 0.1321 | 0.95 | 12% |

Scaling each set of constants to match DFT gives a further row. The expansion goes as the cubic constants over the square of the harmonic ones, γ as their plain ratio, B as the harmonic ones, and the entropy as −1.5R times their logarithm.

| Value | Source | Arithmetic | Change |
| --- | --- | --- | --- |
| Volume expansion, first order (10⁻⁶/K) | supercell, mesh and strain | 19.88 − 19.90 | −0.02 |
| Volume expansion, first order (10⁻⁶/K) | the two theories | 20.89 − 19.90 | 0.99 |
| Volume expansion, first order (10⁻⁶/K) | the overall force ratio to DFT | 19.90 × (0.98²/0.95 − 1) | 0.22 |
| Volume expansion, quasi-harmonic over volume (10⁻⁶/K) | the two theories | 19.90 − 20.89 | −0.99 |
| Volume expansion, quasi-harmonic over volume (10⁻⁶/K) | the fit's range | 20.79 − 20.89 | −0.10 |
| Volume expansion, quasi-harmonic over volume (10⁻⁶/K) | the overall force ratio to DFT | 20.89 × (0.98²/0.95 − 1) | 0.23 |
| Grüneisen parameter, αBV/Cv | supercell, mesh and strain | 2.15 − 2.15 | 0.00 |
| Grüneisen parameter, αBV/Cv | the two theories | 0.99 × 0.1082, which is BV/Cv in 10⁶ K | 0.11 |
| Grüneisen parameter, αBV/Cv | the overall force ratio to DFT | 2.15 × (0.98/0.95 − 1) | 0.07 |
| Cp (J/(K mol of atoms)) | supercell, mesh and strain | 23.96 − 23.96 | 0.00 |
| Cp (J/(K mol of atoms)) | the expansion's bar | 2 × 1.01/19.90 × 0.30, which is Cp − Cv | 0.03 |
| Vibrational entropy (J/(K mol of atoms)) | supercell, mesh and strain | 32.85 − 32.85 | 0.00 |
| Vibrational entropy (J/(K mol of atoms)) | the overall force ratio to DFT | 1.5R × ln 0.98 | −0.25 |
| Static bulk modulus (GPa) | supercell, mesh and strain | 298.87 − 298.70 | 0.17 |
| Static bulk modulus (GPa) | the overall force ratio to DFT | 298.70 × (1/0.98 − 1) | 6.10 |
| Bulk modulus, quasi-harmonic over volume (GPa) | the fit's range | 286.56 − 285.57 | 0.99 |
| Bulk modulus, quasi-harmonic over volume (GPa) | the overall force ratio to DFT | 285.57 × (1/0.98 − 1) | 5.83 |

A value's bar is the root of the sum of the squares of its changes, and at least one in the last place that is printed.

### The polymorph's values

| At 300 K | Value | Error bar | The bar covers |
| --- | --- | --- | --- |
| Volume expansion, first order (10⁻⁶/K) | 19.9 | ±1.0 | supercell, mesh and strain; the two theories; the overall force ratio to DFT |
| Volume expansion, quasi-harmonic over volume (10⁻⁶/K) | 20.9 | ±1.0 | the two theories; the fit's range; the overall force ratio to DFT |
| Grüneisen parameter, αBV/Cv | 2.15 | ±0.13 | supercell, mesh and strain; the two theories; the overall force ratio to DFT |
| Cp (J/(K mol of atoms)) | 23.96 | ±0.03 | supercell, mesh and strain; the expansion's bar |
| Vibrational entropy (J/(K mol of atoms)) | 32.85 | ±0.25 | supercell, mesh and strain; the overall force ratio to DFT |
| Static bulk modulus (GPa) | 298.7 | ±6.1 | supercell, mesh and strain; the overall force ratio to DFT |
| Bulk modulus, quasi-harmonic over volume (GPa) | 285.6 | ±5.9 | the fit's range; the overall force ratio to DFT |
| Cp (J/(g K)) | 0.151 | ±0.001 | supercell, mesh and strain; the expansion's bar |
| Debye temperature of the hot limit, from the mean square frequency (K) | 310 | not calculated | nothing |

The linear expansion of S2 at 300 K, to first order and in 10⁻⁶/K, is:

| Run | Along a | Along b | Along c | Least principal value | Middle | Greatest |
| --- | --- | --- | --- | --- | --- | --- |
| Main | 5.7 | 5.7 | 8.4 | 5.7 | 5.7 | 8.4 |
| Repeated with other settings | 5.7 | 5.7 | 8.4 | 5.7 | 5.7 | 8.4 |

No bar covers anharmonicity beyond the quasi-harmonic level or the functional's error. The test against DFT enters only as overall ratios of the forces in a fixed cell, and strains nothing, so the potential's error can be far over these bars, most of all in the bulk modulus. Values above room temperature assume that the phase survives. The electrons' heat capacity is left out.

## Thermal conductivity of the lattice of polymorph S2

The phonons here are calculated in the learned interatomic potential that was used for the structure search.

Phonons carry heat in two ways. Each mode travels as a particle until it is scattered, which gives κ = Σ c·v·v·τ/V from its heat capacity c, group velocity v and lifetime τ. Where branches lie closer together than their widths, heat also passes between them like a wave. That second part, the coherence, comes from the terms of the Green–Kubo formula that join two different branches at one wave vector, each weighted by a Lorentzian of their difference in frequency with the sum of their widths. It is negligible in simple crystals, but its share grows with temperature, and it can dominate in large or soft cells. Both need the modes' widths, and so the cubic part of the energy.

### Polymorph S2

The structure (16 atoms in the primitive cell) is at rest in the potential, and its harmonic constants come from a supercell of 3168 atoms.

#### How anharmonic it is

Six supercells were drawn at each temperature from the harmonic phonons' own distribution of displacements, with zero-point motion and without modes under 0.3 THz. The measure is the rms of the force that the harmonic constants miss, over the rms of the whole force. The test's supercell is smaller than the phonons', and has harmonic constants of its own. Perturbation theory is taken here to be rough where that passes 0.4.

| T (K) | All atoms | Pd | Os |
| --- | --- | --- | --- |
| 100 | 0.087 | 0.107 | 0.080 |
| 300 | 0.136 | 0.170 | 0.123 |
| 600 | 0.195 | 0.250 | 0.173 |

#### Third-order force constants

Each atom of the primitive cell was moved by ±0.03 Å along each axis, together with each atom within 5.21 Å of it, in a supercell of 336 atoms. That took 27,216 supercells. From the force F on a third atom, Φ = −[F(+,+) − F(+,−) − F(−,+) + F(−,−)]/(4h²), where h is the step. The constants were kept for the 18,100 ordered sets of three atoms, the first in the primitive cell, that all lie within that range of one another. They should not depend on the order of the three, and averaging over the orders changed them by 0.89%. They should also sum to zero over any one atom, since moving the whole crystal costs nothing. The cut-off breaks that rule slightly, and restoring it changed them by 2.94%.

#### Widths

A mode decays into two others, or merges with one, at a rate given by the golden rule, and its width is that rate over 2π. The sum runs over a mesh of 768 wave vectors, of which 81 are distinct, with tetrahedra for the conservation of energy. Natural isotopes add a width that doesn't depend on temperature. Widths here are full widths in THz, and a lifetime is τ = 1/(2π × width). These are the optical modes at Γ. The rule fails for a mode that is wider than its frequency, and overstates the isotopes' width in a flat branch. Modes within 0.005 THz, as those are that symmetry makes equal, share their mean width.

| Mode | THz | Width at 100 K | 300 K | 600 K | From isotopes | Lifetime at 300 K (ps) |
| --- | --- | --- | --- | --- | --- | --- |
| 4 | 0.76 | 0.0008 | 0.0036 | 0.0074 | 0.0000 | 44.4 |
| 5 | 0.76 | 0.0008 | 0.0036 | 0.0074 | 0.0000 | 44.4 |
| 6 | 0.78 | 0.0015 | 0.0060 | 0.0123 | 0.0000 | 26.7 |
| 7 | 0.78 | 0.0015 | 0.0060 | 0.0123 | 0.0000 | 26.7 |
| 8 | 1.46 | 0.0032 | 0.0133 | 0.0276 | 0.0000 | 11.9 |
| 9 | 1.46 | 0.0032 | 0.0133 | 0.0276 | 0.0000 | 11.9 |
| 10 | 1.50 | 0.0024 | 0.0102 | 0.0211 | 0.0000 | 15.6 |
| 11 | 1.50 | 0.0024 | 0.0102 | 0.0211 | 0.0000 | 15.6 |
| 12 | 1.51 | 0.0014 | 0.0061 | 0.0127 | 0.0000 | 26.1 |
| 13 | 1.71 | 0.0018 | 0.0078 | 0.0162 | 0.0000 | 20.3 |
| 14 | 2.08 | 0.0054 | 0.0224 | 0.0463 | 0.0001 | 7.09 |
| 15 | 2.08 | 0.0054 | 0.0224 | 0.0463 | 0.0001 | 7.09 |
| 16 | 2.18 | 0.0041 | 0.0173 | 0.0359 | 0.0001 | 9.16 |
| 17 | 2.18 | 0.0041 | 0.0173 | 0.0359 | 0.0001 | 9.16 |
| 18 | 2.66 | 0.0056 | 0.0228 | 0.0471 | 0.0002 | 6.89 |
| 19 | 2.66 | 0.0056 | 0.0228 | 0.0471 | 0.0002 | 6.89 |
| 20 | 2.69 | 0.0053 | 0.0220 | 0.0456 | 0.0002 | 7.16 |
| 21 | 2.69 | 0.0053 | 0.0220 | 0.0456 | 0.0002 | 7.16 |
| 22 | 2.95 | 0.0044 | 0.0175 | 0.0362 | 0.0002 | 8.98 |
| 23 | 3.02 | 0.0063 | 0.0249 | 0.0511 | 0.0006 | 6.25 |
| 24 | 3.02 | 0.0063 | 0.0249 | 0.0511 | 0.0006 | 6.25 |
| 25 | 3.15 | 0.0033 | 0.0135 | 0.0277 | 0.0003 | 11.6 |
| 26 | 3.15 | 0.0033 | 0.0135 | 0.0277 | 0.0003 | 11.6 |
| 27 | 3.26 | 0.0044 | 0.0169 | 0.0348 | 0.0006 | 9.07 |
| 28 | 3.64 | 0.0019 | 0.0074 | 0.0151 | 0.0004 | 20.5 |
| 29 | 3.64 | 0.0019 | 0.0074 | 0.0151 | 0.0004 | 20.5 |
| 30 | 4.19 | 0.0013 | 0.0044 | 0.0090 | 0.0005 | 32.2 |
| 31 | 4.19 | 0.0013 | 0.0044 | 0.0090 | 0.0005 | 32.2 |
| 32 | 4.23 | 0.0019 | 0.0056 | 0.0111 | 0.0012 | 23.5 |
| 33 | 4.53 | 0.0023 | 0.0066 | 0.0132 | 0.0014 | 19.8 |
| 34 | 4.62 | 0.0012 | 0.0039 | 0.0079 | 0.0005 | 35.8 |
| 35 | 4.62 | 0.0012 | 0.0039 | 0.0079 | 0.0005 | 35.8 |
| 36 | 4.81 | 0.0011 | 0.0038 | 0.0077 | 0.0008 | 34.4 |
| 37 | 4.81 | 0.0011 | 0.0038 | 0.0077 | 0.0008 | 34.4 |
| 38 | 4.96 | 0.0008 | 0.0026 | 0.0053 | 0.0008 | 46.8 |
| 39 | 4.96 | 0.0008 | 0.0026 | 0.0053 | 0.0008 | 46.8 |
| 40 | 5.19 | 0.0060 | 0.0164 | 0.0325 | 0.0011 | 9.10 |
| 41 | 5.31 | 0.0029 | 0.0080 | 0.0158 | 0.0013 | 17.2 |
| 42 | 5.70 | 0.0042 | 0.0113 | 0.0223 | 0.0011 | 12.8 |
| 43 | 5.82 | 0.0100 | 0.0268 | 0.0529 | 0.0023 | 5.47 |
| 44 | 6.31 | 0.0100 | 0.0262 | 0.0516 | 0.0026 | 5.53 |
| 45 | 6.34 | 0.0126 | 0.0328 | 0.0646 | 0.0047 | 4.25 |
| 46 | 6.68 | 0.0090 | 0.0233 | 0.0459 | 0.0011 | 6.52 |
| 47 | 6.76 | 0.0184 | 0.0472 | 0.0929 | 0.0016 | 3.26 |
| 48 | 6.90 | 0.0219 | 0.0560 | 0.1101 | 0.0004 | 2.82 |

Over the whole mesh at 300 K, with the branches numbered by frequency and the means weighted by heat capacity:

| Branch | Mean THz | Heat capacity (kJ/(m³ K)) | Mean speed (km/s) | Mean width (THz) | Particle conductivity (mW/(m K)) |
| --- | --- | --- | --- | --- | --- |
| 1 | 2.75 | 59.5 | 1.352 | 0.0276 | 399.4 |
| 2 | 3.03 | 59.3 | 1.262 | 0.0225 | 388.1 |
| 3 | 3.14 | 59.2 | 1.221 | 0.0203 | 470.5 |
| 4 | 3.24 | 59.2 | 1.230 | 0.0195 | 401.8 |
| 5 | 3.33 | 59.2 | 1.157 | 0.0163 | 364.0 |
| 6 | 3.42 | 59.1 | 1.225 | 0.0147 | 410.6 |
| 7 | 3.49 | 59.0 | 1.224 | 0.0149 | 472.8 |
| 8 | 3.57 | 59.0 | 1.157 | 0.0144 | 455.0 |
| 9 | 3.64 | 58.9 | 1.162 | 0.0130 | 443.8 |
| 10 | 3.70 | 58.8 | 1.177 | 0.0135 | 464.9 |
| 11 | 3.78 | 58.8 | 1.152 | 0.0126 | 398.7 |
| 12 | 3.87 | 58.7 | 1.142 | 0.0127 | 419.6 |
| 13 | 3.93 | 58.6 | 1.077 | 0.0129 | 346.6 |
| 14 | 4.01 | 58.6 | 1.141 | 0.0133 | 351.6 |
| 15 | 4.08 | 58.5 | 1.094 | 0.0134 | 378.9 |
| 16 | 4.14 | 58.4 | 1.062 | 0.0134 | 339.4 |
| 17 | 4.22 | 58.4 | 1.014 | 0.0115 | 403.4 |
| 18 | 4.29 | 58.3 | 1.090 | 0.0109 | 462.9 |
| 19 | 4.38 | 58.2 | 1.023 | 0.0115 | 375.3 |
| 20 | 4.46 | 58.1 | 1.020 | 0.0095 | 626.2 |
| 21 | 4.54 | 58.0 | 1.124 | 0.0105 | 559.2 |
| 22 | 4.63 | 57.9 | 1.028 | 0.0107 | 463.3 |
| 23 | 4.71 | 57.8 | 0.984 | 0.0094 | 488.2 |
| 24 | 4.79 | 57.7 | 0.974 | 0.0103 | 505.9 |
| 25 | 4.88 | 57.6 | 0.993 | 0.0105 | 443.5 |
| 26 | 4.94 | 57.5 | 1.087 | 0.0094 | 527.3 |
| 27 | 5.04 | 57.4 | 1.053 | 0.0092 | 513.5 |
| 28 | 5.12 | 57.3 | 0.962 | 0.0094 | 479.6 |
| 29 | 5.20 | 57.2 | 0.978 | 0.0109 | 543.3 |
| 30 | 5.30 | 57.1 | 0.958 | 0.0103 | 548.0 |
| 31 | 5.37 | 57.0 | 0.801 | 0.0120 | 332.5 |
| 32 | 5.46 | 56.9 | 0.789 | 0.0094 | 333.4 |
| 33 | 5.54 | 56.8 | 0.755 | 0.0103 | 310.1 |
| 34 | 5.61 | 56.7 | 0.666 | 0.0125 | 221.7 |
| 35 | 5.71 | 56.6 | 0.687 | 0.0156 | 226.2 |
| 36 | 5.80 | 56.5 | 0.738 | 0.0217 | 173.6 |
| 37 | 5.89 | 56.3 | 0.774 | 0.0271 | 185.1 |
| 38 | 5.98 | 56.2 | 0.693 | 0.0280 | 153.4 |
| 39 | 6.05 | 56.1 | 0.683 | 0.0374 | 149.9 |
| 40 | 6.14 | 56.0 | 0.651 | 0.0380 | 98.7 |
| 41 | 6.22 | 55.9 | 0.727 | 0.0539 | 63.8 |
| 42 | 6.30 | 55.8 | 0.562 | 0.0494 | 38.9 |
| 43 | 6.37 | 55.7 | 0.518 | 0.0455 | 31.7 |
| 44 | 6.44 | 55.6 | 0.423 | 0.0461 | 17.6 |
| 45 | 6.52 | 55.4 | 0.409 | 0.0446 | 17.9 |
| 46 | 6.59 | 55.3 | 0.521 | 0.0472 | 23.9 |
| 47 | 6.68 | 55.2 | 0.550 | 0.0446 | 27.6 |
| 48 | 6.75 | 55.1 | 0.552 | 0.0506 | 20.5 |

The heat capacity comes to 2.76 MJ/(m³ K), and the last column to 15.9 W/(m K). The mean mode moves at 0.94 km/s and has a width of 0.020 THz, against a mean spacing between branches of 7.21/48 = 0.15 THz. Weighted by the particle conductivity, the median speed is 1.56 km/s, the median lifetime 16 ps and the median mean free path 26 nm.

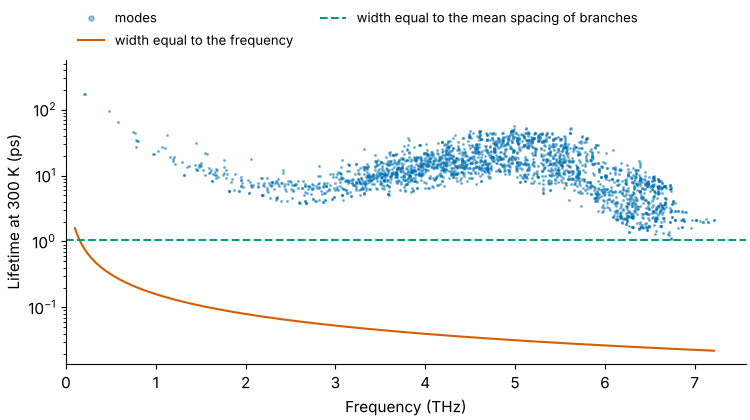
The lifetimes at 300 K of 2,500 modes of S2, picked at random from the mesh's distinct wave vectors. Modes below the dashed line overlap their neighbours, as do some above it where branches crowd. Below the solid line a mode would hardly oscillate, and none of those drawn lies there.

#### The conductivity

Conductivities are in W/(m K). x, y and z are the Cartesian axes in which the conventional cell's unit vectors are a = (1.000, 0.000, 0.000), b = (−0.500, −0.866, 0.000), c = (0.000, 0.000, −1.000).

| T (K) | xx | yy | zz | yz | xz | xy | Mean as particles | Mean between branches | Mean in total | Width ÷ frequency, capped at 100%, mean by heat capacity |
| --- | --- | --- | --- | --- | --- | --- | --- | --- | --- | --- |
| 50 | 84.560 | 84.560 | 35.110 | 0.000 | 0.000 | 0.000 | 68.031 | 0.046 | 68.077 | 0.0% |
| 100 | 47.502 | 47.502 | 14.490 | 0.000 | 0.000 | 0.000 | 36.355 | 0.143 | 36.498 | 0.1% |
| 150 | 36.349 | 36.349 | 10.264 | 0.000 | 0.000 | 0.000 | 27.442 | 0.212 | 27.654 | 0.2% |
| 200 | 29.492 | 29.492 | 8.120 | 0.000 | 0.000 | 0.000 | 22.104 | 0.264 | 22.368 | 0.3% |
| 300 | 21.388 | 21.388 | 5.864 | 0.000 | 0.000 | 0.000 | 15.872 | 0.341 | 16.213 | 0.4% |
| 400 | 16.793 | 16.793 | 4.689 | 0.000 | 0.000 | 0.000 | 12.362 | 0.396 | 12.758 | 0.5% |
| 500 | 13.847 | 13.847 | 3.972 | 0.000 | 0.000 | 0.000 | 10.118 | 0.438 | 10.555 | 0.7% |
| 600 | 11.801 | 11.801 | 3.491 | 0.000 | 0.000 | 0.000 | 8.561 | 0.470 | 9.031 | 0.8% |
| 750 | 9.687 | 9.687 | 3.011 | 0.000 | 0.000 | 0.000 | 6.955 | 0.507 | 7.462 | 1.0% |
| 900 | 8.239 | 8.239 | 2.691 | 0.000 | 0.000 | 0.000 | 5.856 | 0.534 | 6.390 | 1.2% |

At 300 K the principal values are 5.86, 21.4 and 21.4, and the terms between branches give 2% of the mean. From 300 to 600 K the mean goes as T to the power −0.84, where particles with a classical heat capacity would give −1. The value at 50 K hangs on few modes, and is the least sure.

With the heat capacity C, the mean conductivity gives the diffusivity κ/C, which sets how fast a change of temperature spreads, and the effusivity √(κC), which sets how much heat a surface takes up.

| T (K) | κ (W/(m K)) | C (MJ/(m³ K)) | Diffusivity (mm²/s) | Effusivity (W √s/(m² K)) |
| --- | --- | --- | --- | --- |
| 100 | 36.5 | 1.88 | 19.4 | 8280 |
| 300 | 16.2 | 2.76 | 5.87 | 6690 |
| 600 | 9.03 | 2.87 | 3.14 | 5090 |

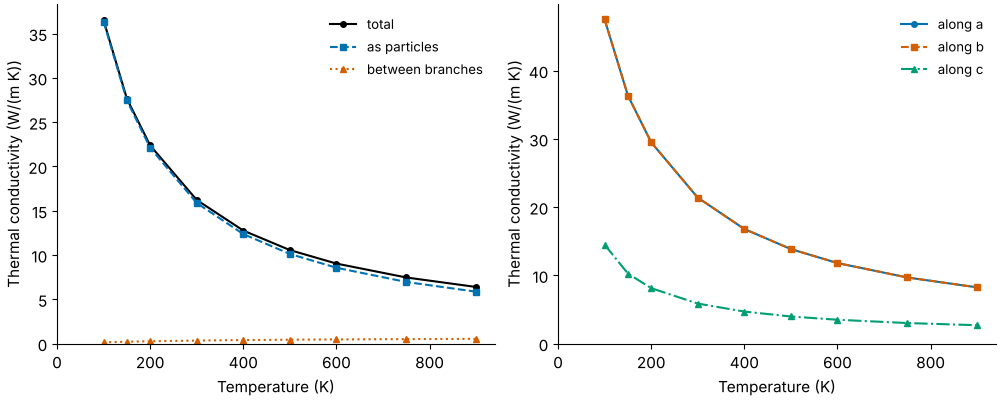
The lattice's thermal conductivity of S2, from the first run (on a mesh, with Lorentzian lines), as the mean over directions with its two parts (left), and in total along the conventional cell's axes (right).

#### Which phonons carry it

| Frequency (THz) | Particle conductivity at 300 K (mW/(m K)) |
| --- | --- |
| 0.00 to 0.36 | 54.3 |
| 0.36 to 0.72 | 116.8 |
| 0.72 to 1.08 | 377.8 |
| 1.08 to 1.44 | 291.6 |
| 1.44 to 1.80 | 712.1 |
| 1.80 to 2.16 | 336.5 |
| 2.16 to 2.52 | 510.1 |
| 2.52 to 2.89 | 598.4 |
| 2.89 to 3.25 | 885.4 |
| 3.25 to 3.61 | 1206.2 |
| 3.61 to 3.97 | 1748.0 |
| 3.97 to 4.33 | 1899.2 |
| 4.33 to 4.69 | 2004.9 |
| 4.69 to 5.05 | 1879.3 |
| 5.05 to 5.41 | 1664.8 |
| 5.41 to 5.77 | 987.6 |
| 5.77 to 6.13 | 371.3 |
| 6.13 to 6.49 | 151.8 |
| 6.49 to 6.85 | 65.5 |
| 6.85 to 7.21 | 10.4 |

| Mean free path up to (nm) | Share of the particle conductivity |
| --- | --- |
| 1.9 | 0.4% |
| 3.9 | 1.3% |
| 7.7 | 4.8% |
| 15 | 25.2% |
| 31 | 58.7% |
| 62 | 90.8% |
| 124 | 97.6% |
| 247 | 99.0% |

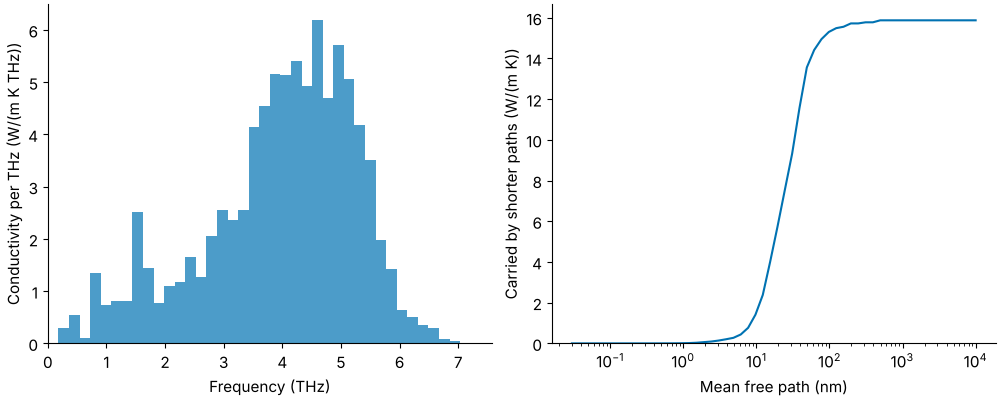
Which phonons of S2 carry the particle part of the conductivity at 300 K, by frequency (left) and accumulated over mean free path (right). Half of it comes from under 4.2 THz, and half from paths shorter than 26 nm.

Walls a distance L apart add a rate of about v/L to each mode. This is the mean conductivity with them, taking the terms between branches as unchanged, beside that of an isotopically pure crystal.

| T (K) | Large crystal | L = 10 nm | L = 30 nm | L = 100 nm | L = 1,000 nm | No isotopes |
| --- | --- | --- | --- | --- | --- | --- |
| 100 | 36.5 | 4.97 | 10.8 | 20.0 | 32.8 | 48.2 |
| 300 | 16.2 | 5.16 | 8.89 | 12.6 | 15.7 | 18.5 |
| 600 | 9.03 | 4.21 | 6.25 | 7.85 | 8.88 | 9.68 |

#### Convergence

At 300 K, as means over directions in W/(m K):

| Run | Wave vectors | Range of the constants (Å) | As particles | Between branches | Total |
| --- | --- | --- | --- | --- | --- |
| Main | 768 | 5.21 | 15.872 | 0.341 | 16.213 |
| Coarser mesh | 432 | 5.21 | 15.855 | 0.363 | 16.219 |
| Coarser mesh and shorter range | 432 | 4.29 | 19.188 | 0.339 | 19.527 |

The bar below also uses the test against r²SCAN+rVV10 that was made for the thermal expansion, in which the potential's harmonic forces were 0.98 times DFT's, and its anharmonic ones 0.95 times.

The runs' differences give an error bar on the mean at 300 K. Where the finer mesh gives more, what a mesh misses is taken to go as its spacing. The particle part goes as the harmonic constants to the power 3.5, over the square of the cubic ones, and the coherence roughly as the root of the harmonic ones. Scaling each set to match DFT's forces gives the last two rows.

| Source | Arithmetic | Change (W/(m K)) |
| --- | --- | --- |
| Mesh | 16.219 − 16.213 | 0.006 |
| Range of the constants | 19.527 − 16.219 | 3.308 |
| The potential against DFT, in the particle part | 15.872 × (0.95²/0.98^3.5 − 1) | −0.498 |
| The potential against DFT, in the coherence | 0.341 × (1/√0.98 − 1) | 0.003 |

The root of the sum of their squares is 3.345 W/(m K).

A finite mesh misses the longest sound waves, and relaxation times treat collisions that keep the crystal momentum as if they resisted the flow. Both tend to make the value too low, and leaving out four-phonon scattering and defects makes it too high.

### The polymorph's values

At 300 K the mean is 16 ± 3 W/(m K). That bar is the mean's alone, and covers the mesh and the range of the third-order constants, and the potential's difference from DFT. It doesn't cover the harmonic supercell's size, four-phonon scattering, the shift of frequencies with temperature or defects, which may matter more.

At 300 K S2 conducts 21.4, 21.4 and 5.86 W/(m K) along its conventional axes a, b and c. Half of its particle part comes from mean free paths under 26 nm, and grains of 30 nm would bring the mean down to 8.89 W/(m K).

In S2 a shorter range for the third-order constants changes the value by 20%, so it isn't converged in that range. This is the lattice's part alone. If it is a metal, as in the DFT that relaxed it, the electrons carry heat too and scatter the phonons, and both are left out. The values are for a perfect crystal, and assume that the phase survives at each temperature.



## Optical properties of Os5Pd3 in polymorph S2

It is one ordered structure, in space group R3m.

#### Set-up

The cell has 16 atoms, and these vectors in Å, which fix the axes x, y and z and all fractional coordinates: a₁ = (-2.7346, 0.0000, 0.0000); a₂ = (1.3673, -2.3682, 0.0000); a₃ = (1.3673, 0.7894, 35.1806). The ground state is that of r²SCAN+rVV10 in VASP, at 600 eV on a 14×14×1 mesh, with 268 valence electrons.

```
       N       E                     dE             d eps       ncg     rms          rms(c)
DAV:   1     0.604619356688E+04    0.60462E+04   -0.18130E+05 17626   0.246E+03
DAV:   2    -0.189496665712E+02   -0.60651E+04   -0.58396E+04 17066   0.103E+03
DAV:   3    -0.783062104173E+03   -0.76411E+03   -0.72552E+03 28332   0.403E+02
DAV:   4    -0.840366901554E+03   -0.57305E+02   -0.54125E+02 28828   0.121E+02
DAV:   5    -0.847205455391E+03   -0.68386E+01   -0.65127E+01 29324   0.265E+01
DAV:   6    -0.848578695818E+03   -0.13732E+01   -0.12957E+01 29855   0.851E+00    0.234E+02
DAV:   7    -0.674164578061E+03    0.17441E+03   -0.60147E+01 23748   0.525E+01    0.202E+02
DAV:   8    -0.794589756712E+03   -0.12043E+03   -0.22385E+02 29484   0.970E+01    0.200E+02
DAV:   9    -0.674428269005E+03    0.12016E+03   -0.23266E+02 25378   0.557E+01    0.117E+02
DAV:  10    -0.671036966532E+03    0.33913E+01   -0.13604E+02 25996   0.446E+01    0.681E+01
DAV:  11    -0.675539336493E+03   -0.45024E+01   -0.52195E+01 24189   0.256E+01    0.336E+01
DAV:  12    -0.672669517199E+03    0.28698E+01   -0.71782E+00 27204   0.129E+01    0.342E+01
DAV:  13    -0.666814473356E+03    0.58550E+01   -0.13575E+01 26836   0.285E+01    0.309E+01
DAV:  14    -0.667185068776E+03   -0.37060E+00   -0.11032E+01 25828   0.133E+01    0.261E+01
DAV:  15    -0.666708857719E+03    0.47621E+00   -0.10604E+00 23983   0.447E+00    0.253E+01
DAV:  16    -0.667201237299E+03   -0.49238E+00   -0.83561E-01 25164   0.429E+00    0.244E+01
DAV:  17    -0.665564402759E+03    0.16368E+01   -0.21128E+00 24933   0.576E+00    0.195E+01
DAV:  18    -0.667065881298E+03   -0.15015E+01   -0.33119E+01 25276   0.249E+01    0.118E+01
DAV:  19    -0.665458437537E+03    0.16074E+01   -0.37609E+00 27173   0.131E+01    0.107E+01
DAV:  20    -0.665472765940E+03   -0.14328E-01   -0.45520E-01 27028   0.318E+00    0.108E+01
DAV:  21    -0.665476818886E+03   -0.40529E-02   -0.55383E-02 28915   0.798E-01    0.109E+01
DAV:  22    -0.665406992976E+03    0.69826E-01   -0.14535E-02 26828   0.577E-01    0.105E+01
DAV:  23    -0.664743161998E+03    0.66383E+00   -0.71251E-01 27391   0.683E+00    0.755E+00
DAV:  24    -0.664570875326E+03    0.17229E+00   -0.33298E-01 27063   0.304E+00    0.586E+00
DAV:  25    -0.664588993397E+03   -0.18118E-01   -0.41247E-02 27162   0.111E+00    0.591E+00
DAV:  26    -0.664488139360E+03    0.10085E+00   -0.95424E-02 26628   0.148E+00    0.492E+00
DAV:  27    -0.664436346755E+03    0.51793E-01   -0.54660E-02 25583   0.130E+00    0.386E+00
DAV:  28    -0.664426002528E+03    0.10344E-01   -0.12485E-02 24447   0.683E-01    0.356E+00
DAV:  29    -0.664434437265E+03   -0.84347E-02   -0.37287E-02 23996   0.102E+00    0.346E+00
DAV:  30    -0.664381412183E+03    0.53025E-01   -0.10376E-01 24066   0.188E+00    0.201E+00
DAV:  31    -0.664371862408E+03    0.95498E-02   -0.31880E-02 26146   0.838E-01    0.145E+00
DAV:  32    -0.664369387897E+03    0.24745E-02   -0.63554E-03 25396   0.441E-01    0.125E+00
DAV:  33    -0.664372247760E+03   -0.28599E-02   -0.32081E-02 26522   0.816E-01    0.888E-01
DAV:  34    -0.664365298030E+03    0.69497E-02   -0.48138E-02 25812   0.908E-01    0.924E-01
DAV:  35    -0.664366410473E+03   -0.11124E-02   -0.16644E-02 24699   0.663E-01    0.601E-01
DAV:  36    -0.664365347577E+03    0.10629E-02   -0.16888E-03 24883   0.196E-01    0.551E-01
DAV:  37    -0.664365004744E+03    0.34283E-03   -0.20970E-03 25079   0.290E-01    0.507E-01
DAV:  38    -0.664365775687E+03   -0.77094E-03   -0.50150E-03 23780   0.387E-01    0.415E-01
DAV:  39    -0.664364815366E+03    0.96032E-03   -0.26369E-03 26340   0.219E-01    0.329E-01
DAV:  40    -0.664364459038E+03    0.35633E-03   -0.22944E-03 26050   0.302E-01    0.181E-01
DAV:  41    -0.664364474646E+03   -0.15608E-04   -0.74618E-04 25420   0.131E-01    0.157E-01
DAV:  42    -0.664364543715E+03   -0.69070E-04   -0.35571E-04 23858   0.107E-01    0.151E-01
DAV:  43    -0.664364541502E+03    0.22131E-05   -0.62282E-05 21084   0.434E-02    0.150E-01
DAV:  44    -0.664364440860E+03    0.10064E-03   -0.14401E-04 14127   0.649E-02    0.932E-02
DAV:  45    -0.664364409749E+03    0.31111E-04   -0.28213E-04 20780   0.716E-02    0.424E-02
DAV:  46    -0.664364411977E+03   -0.22279E-05   -0.74656E-05 18418   0.426E-02    0.402E-02
DAV:  47    -0.664364408200E+03    0.37768E-05   -0.91129E-06  9860   0.261E-02
   1 F= -.66436441E+03 E0= -.66431608E+03  d E =-.966478E-01
```

Its density was then held while many empty bands were found on other meshes. ε₂ is the sum of the squared dipoles of all the vertical transitions at each energy, broadened by Gaussians of 0.2 eV, and ε₁ follows from it by the Kramers–Kronig relation. This treats electrons and holes as independent, so it has no excitons, no local fields and no transitions that need a phonon. These are the optical run's main settings.

```
ENCUT = 600
NBANDS = 213
ISMEAR = 0
SIGMA = 0.2
METAGGA = R2SCAN
LUSE_VDW = True
BPARAM = 11.95
CPARAM = 0.0093
ICHARG = 11
LOPTICS = True
OMEGAMAX = 120
NEDOS = 12001
CSHIFT = 0.01
```

#### Convergence

Bands cross the Fermi level, so there is no gap, and the free electrons screen light with a plasma energy ωp, which their velocities at the Fermi level set. The run has no spin. Magnetic order or a larger cell, which it doesn't allow, could open a gap. A run is complete up to its top band's lowest level, measured from the Fermi level, and VASP rounds the number of bands up to suit its processors.

On the 8×8×2 mesh VASP gives this tensor of ωp², in eV²:

```
 plasma frequency squared (from intraband transitions)
      36.817      -0.000      -0.000
      -0.000      36.817      -0.000
      -0.000      -0.000      12.600
```

On the 9×9×2 mesh VASP gives this tensor of ωp², in eV²:

```
 plasma frequency squared (from intraband transitions)
      35.467      -0.000      -0.000
      -0.000      35.467      -0.000
      -0.000      -0.000       8.644
```

On the 10×10×2 mesh VASP gives this tensor of ωp², in eV²:

```
 plasma frequency squared (from intraband transitions)
      55.007      -0.000      -0.000
      -0.000      55.007      -0.000
      -0.000      -0.000       9.899
```

| Mesh | Distinct points | Bands | Complete to (eV) | ωp² along x (eV²) | Along y | Along z |
| --- | --- | --- | --- | --- | --- | --- |
| 8×8×2 | 37 | 216 | 21.75 | 36.82 | 36.82 | 12.60 |
| 9×9×2 | 50 | 216 | 21.88 | 35.47 | 35.47 | 8.64 |
| 10×10×2 | 56 | 224 | 23.46 | 55.01 | 55.01 | 9.90 |

A metal's sums are rough, so the meshes are averaged. The free electrons add −ωp² / (ω (ω + iγ)) to the tensor, with an assumed damping γ of 0.1 eV. VASP's mean ωp² is 31.747 eV², whose root is 5.63 eV. That is rough, and its filling is smeared by 0.2 eV. The calculation of the carriers, which interpolates the bands to a far denser mesh, gave principal plasma energies of 2.566, 6.567 and 6.567 eV. Those are used from here on, along their own axes: 2.566 eV along (0.00, 0.00, 1.00), 6.567 eV along (-0.49, 0.87, 0.00) and 6.567 eV along (0.87, 0.49, 0.00).

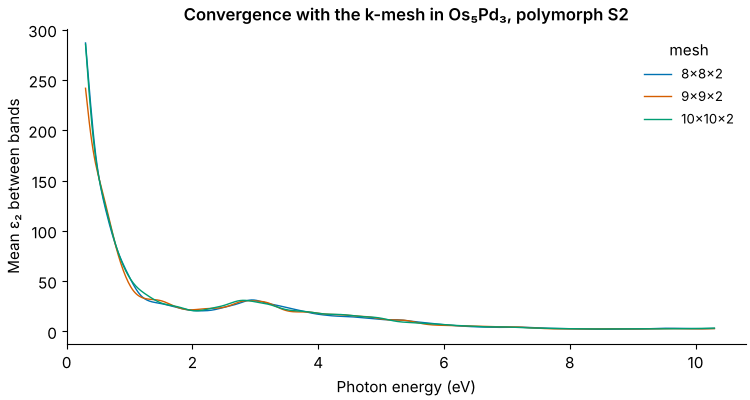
The mean ε₂ of transitions between bands on each k-mesh, as calculated, with no shift and no further smoothing.

#### The spectrum

 These are rows of VASP's imaginary part, every 0.1 eV and then every 0.5, on the 10×10×2 mesh, which has only the transitions between bands.

```
  frequency dependent IMAGINARY DIELECTRIC FUNCTION (independent particle, no local field effects) density-density
     E(ev)      X         Y         Z
    0.100000  207.499597  207.499597  349.648194
    0.200000  260.852102  260.852102  500.774779
    0.300000  200.407293  200.407293  455.841133
    0.400000  132.460608  132.460608  353.814381
    0.500000   94.223014   94.223014  282.941028
    0.600000   75.403597   75.403597  234.924312
    0.700000   63.406447   63.406447  185.344716
    0.800000   54.011398   54.011398  138.353770
    0.900000   46.377641   46.377641  103.716049
    1.000000   39.693454   39.693454   81.081321
    1.100000   33.665065   33.665065   68.069102
    1.200000   28.438691   28.438691   61.746202
    1.300000   24.358682   24.358682   56.882587
    1.400000   21.784415   21.784415   50.471449
    1.500000   20.661961   20.661961   43.754000
    1.600000   20.705468   20.705468   38.259428
    1.700000   21.331691   21.331691   33.575401
    1.800000   21.543604   21.543604   28.861839
    1.900000   20.959919   20.959919   24.400184
    2.000000   20.419934   20.419934   21.361257
    2.100000   20.825943   20.825943   20.279402
    2.200000   22.119829   22.119829   20.579786
    2.300000   23.740209   23.740209   21.283023
    2.400000   25.462386   25.462386   21.792720
    2.500000   27.669308   27.669308   22.143055
    2.600000   30.672690   30.672690   22.475661
    2.700000   33.538761   33.538761   22.860950
    2.800000   34.666013   34.666013   23.409879
    2.900000   33.718981   33.718981   24.034826
    3.000000   31.804161   31.804161   24.638933
    3.100000   29.924990   29.924990   25.217383
    3.200000   28.050690   28.050690   25.299383
    3.300000   25.857945   25.857945   24.227089
    3.400000   23.711806   23.711806   22.172514
    3.500000   22.348000   22.348000   20.023762
    3.600000   21.922544   21.922544   18.316354
    3.700000   21.877092   21.877092   17.034518
    3.800000   21.575663   21.575663   16.105415
    3.900000   20.741314   20.741314   15.432412
    4.000000   19.612521   19.612521   14.883830
    4.100000   18.754175   18.754175   14.488784
    4.200000   18.424811   18.424811   14.289870
    4.300000   18.389209   18.389209   14.042841
    4.400000   18.224657   18.224657   13.453461
    4.500000   17.647667   17.647667   12.688637
    4.600000   16.761083   16.761083   12.263112
    4.700000   15.863738   15.863738   12.483136
    4.800000   15.071969   15.071969   13.123379
    4.900000   14.229549   14.229549   13.566516
    5.000000   13.041460   13.041460   13.337430
    5.100000   11.482461   11.482461   12.499869
    5.200000    9.969497    9.969497   11.538807
    5.300000    8.863422    8.863422   10.974570
    5.400000    8.136199    8.136199   10.882161
    5.500000    7.632338    7.632338   10.784213
    5.600000    7.303371    7.303371   10.322513
    5.700000    7.121206    7.121206    9.625490
    5.800000    7.016419    7.016419    8.859096
    5.900000    6.872342    6.872342    8.041815
    6.000000    6.566740    6.566740    7.246445
    6.100000    6.157365    6.157365    6.588181
    6.200000    5.853130    5.853130    6.069789
    6.300000    5.687641    5.687641    5.583800
    6.400000    5.471249    5.471249    5.078900
    6.500000    5.139232    5.139232    4.639895
    6.600000    4.842359    4.842359    4.388994
    6.700000    4.668904    4.668904    4.358755
    6.800000    4.583373    4.583373    4.451817
    6.900000    4.548215    4.548215    4.492400
    7.000000    4.480044    4.480044    4.354025
    7.100000    4.282808    4.282808    4.058151
    7.200000    3.978552    3.978552    3.732985
    7.300000    3.669372    3.669372    3.495525
    7.400000    3.438447    3.438447    3.359103
    7.500000    3.305298    3.305298    3.253164
    7.600000    3.228386    3.228386    3.118013
    7.700000    3.126848    3.126848    2.958898
    7.800000    2.962590    2.962590    2.817141
    7.900000    2.807121    2.807121    2.723250
    8.000000    2.716229    2.716229    2.707937
    8.100000    2.646599    2.646599    2.767116
    8.200000    2.551514    2.551514    2.810059
    8.300000    2.434999    2.434999    2.755705
    8.400000    2.351724    2.351724    2.641260
    8.500000    2.375748    2.375748    2.555339
    8.600000    2.497401    2.497401    2.527987
    8.700000    2.633070    2.633070    2.528478
    8.800000    2.739963    2.739963    2.527750
    8.900000    2.797291    2.797291    2.555271
    9.000000    2.759665    2.759665    2.665708
    9.100000    2.626652    2.626652    2.826182
    9.200000    2.473923    2.473923    2.947360
    9.300000    2.377840    2.377840    3.014641
    9.400000    2.359401    2.359401    3.060613
    9.500000    2.393166    2.393166    3.065787
    9.600000    2.440772    2.440772    2.973293
    9.700000    2.508572    2.508572    2.809260
    9.800000    2.633366    2.633366    2.694715
    9.900000    2.811113    2.811113    2.683466
   10.000000    3.010217    3.010217    2.720510
   10.100000    3.187532    3.187532    2.780762
   10.200000    3.304280    3.304280    2.903890
   10.300000    3.342963    3.342963    3.093617
   10.500000    3.137079    3.137079    3.416031
   11.000000    3.257818    3.257818    3.383714
   11.500000    3.455214    3.455214    3.053692
   12.000000    2.821734    2.821734    3.228842
   12.500000    2.532719    2.532719    2.934637
   13.000000    2.745824    2.745824    2.713441
   13.500000    2.157081    2.157081    2.578670
   14.000000    2.358052    2.358052    2.415095
   14.500000    2.362079    2.362079    2.610772
   15.000000    2.441141    2.441141    2.621866
   15.500000    2.190424    2.190424    2.692055
   16.000000    2.216074    2.216074    2.588234
   16.500000    2.146610    2.146610    3.223378
   17.000000    2.614340    2.614340    2.872701
   17.500000    3.351927    3.351927    3.131959
   18.000000    3.650073    3.650073    3.751932
   18.500000    3.856902    3.856902    2.994556
   19.000000    3.642085    3.642085    3.195561
   19.500000    3.763402    3.763402    3.284887
   20.000000    3.547414    3.547414    3.199658
   20.500000    3.215763    3.215763    3.061829
   21.000000    2.729535    2.729535    2.619402
   21.500000    2.118277    2.118277    2.313545
```

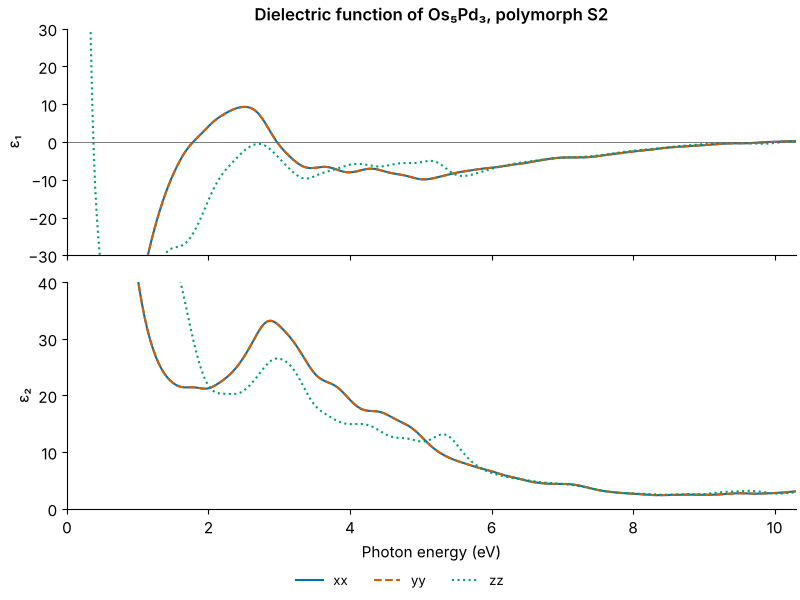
The real (top) and imaginary (bottom) diagonal parts of the dielectric tensor from independent transitions in r²SCAN+rVV10, with the free electrons' term. It is drawn from 0.1 eV, with the scales cut.

The table gives the tensor that results, in the axes above, each value as a mean over 0.02 eV. The complex index is n + ik = √ε, the absorption coefficient is α = 4πk/λ, and the reflectance face on is |(√ε − 1)/(√ε + 1)|². In the table n, k and α are those of the mean of the tensor's diagonal, and R is the mean over its three principal polarisations.

| Energy (eV) | ε₁ xx | ε₁ yy | ε₁ zz | ε₂ xx | ε₂ yy | ε₂ zz | n | k | α (1/µm) | R (%) |
| --- | --- | --- | --- | --- | --- | --- | --- | --- | --- | --- |
| 0.2 | -722.23 | -722.23 | 242.96 | 642.78 | 642.78 | 585.95 | 13.054 | 23.894 | 48.44 | 92.9 |
| 0.3 | -384.80 | -384.80 | 67.21 | 318.27 | 318.27 | 486.92 | 10.186 | 18.382 | 55.89 | 91.8 |
| 0.4 | -242.55 | -242.55 | -12.26 | 188.74 | 188.74 | 366.36 | 8.139 | 15.232 | 61.76 | 90.8 |
| 0.5 | -163.13 | -163.13 | -37.44 | 125.68 | 125.68 | 291.37 | 6.948 | 13.019 | 65.98 | 89.5 |
| 0.6 | -115.20 | -115.20 | -62.46 | 92.44 | 92.44 | 243.22 | 6.135 | 11.630 | 70.73 | 88.4 |
| 0.7 | -85.22 | -85.22 | -83.71 | 73.05 | 73.05 | 191.71 | 5.301 | 10.621 | 75.36 | 87.2 |
| 0.8 | -66.14 | -66.14 | -86.41 | 60.16 | 60.16 | 142.09 | 4.526 | 9.663 | 78.35 | 86.0 |
| 0.9 | -53.31 | -53.31 | -77.03 | 49.74 | 49.74 | 106.06 | 3.915 | 8.749 | 79.81 | 84.7 |
| 1.0 | -42.99 | -42.99 | -65.26 | 40.66 | 40.66 | 81.61 | 3.442 | 7.890 | 79.97 | 83.3 |
| 1.1 | -33.68 | -33.68 | -52.88 | 33.64 | 33.64 | 64.90 | 3.121 | 7.058 | 78.69 | 81.3 |
| 1.2 | -25.61 | -25.61 | -41.38 | 28.81 | 28.81 | 55.37 | 2.986 | 6.307 | 76.71 | 78.4 |
| 1.3 | -18.87 | -18.87 | -33.41 | 25.56 | 25.56 | 50.93 | 2.979 | 5.709 | 75.22 | 75.0 |
| 1.4 | -13.25 | -13.25 | -29.41 | 23.46 | 23.46 | 48.19 | 3.011 | 5.264 | 74.69 | 71.4 |
| 1.5 | -8.63 | -8.63 | -28.06 | 22.19 | 22.19 | 44.95 | 3.023 | 4.925 | 74.87 | 68.1 |
| 1.6 | -4.83 | -4.83 | -27.59 | 21.54 | 21.54 | 40.31 | 3.002 | 4.629 | 75.07 | 65.2 |
| 1.7 | -1.83 | -1.83 | -26.36 | 21.42 | 21.42 | 34.60 | 2.973 | 4.341 | 74.80 | 63.2 |
| 1.8 | 0.33 | 0.33 | -23.66 | 21.42 | 21.42 | 29.01 | 2.956 | 4.051 | 73.90 | 61.7 |
| 1.9 | 2.18 | 2.18 | -19.77 | 21.23 | 21.23 | 24.53 | 2.982 | 3.745 | 72.11 | 60.0 |
| 2.0 | 4.12 | 4.12 | -15.37 | 21.26 | 21.26 | 21.73 | 3.096 | 3.458 | 70.11 | 58.1 |
| 2.1 | 5.84 | 5.84 | -11.40 | 21.81 | 21.81 | 20.55 | 3.277 | 3.263 | 69.46 | 56.5 |
| 2.2 | 7.13 | 7.13 | -8.40 | 22.64 | 22.64 | 20.30 | 3.457 | 3.162 | 70.50 | 55.5 |
| 2.3 | 8.18 | 8.18 | -6.19 | 23.66 | 23.66 | 20.25 | 3.617 | 3.114 | 72.58 | 55.0 |
| 2.4 | 8.95 | 8.95 | -4.21 | 25.03 | 25.03 | 20.31 | 3.772 | 3.109 | 75.62 | 54.8 |
| 2.5 | 9.29 | 9.29 | -2.39 | 26.78 | 26.78 | 20.85 | 3.923 | 3.161 | 80.10 | 55.1 |
| 2.6 | 8.97 | 8.97 | -1.07 | 28.88 | 28.88 | 21.99 | 4.050 | 3.283 | 86.50 | 55.9 |
| 2.7 | 7.62 | 7.62 | -0.54 | 31.13 | 31.13 | 23.52 | 4.118 | 3.472 | 95.01 | 57.3 |
| 2.8 | 5.06 | 5.06 | -0.97 | 32.79 | 32.79 | 25.12 | 4.089 | 3.697 | 104.92 | 58.8 |
| 2.9 | 1.93 | 1.93 | -2.39 | 33.13 | 33.13 | 26.26 | 3.958 | 3.896 | 114.51 | 60.3 |
| 3.0 | -0.82 | -0.82 | -4.33 | 32.31 | 32.31 | 26.49 | 3.771 | 4.026 | 122.43 | 61.4 |
| 3.1 | -2.95 | -2.95 | -6.27 | 31.03 | 31.03 | 25.91 | 3.574 | 4.102 | 128.89 | 62.3 |
| 3.2 | -4.73 | -4.73 | -8.05 | 29.51 | 29.51 | 24.62 | 3.365 | 4.143 | 134.37 | 63.0 |
| 3.3 | -6.12 | -6.12 | -9.36 | 27.66 | 27.66 | 22.58 | 3.142 | 4.132 | 138.20 | 63.5 |
| 3.4 | -6.84 | -6.84 | -9.66 | 25.62 | 25.62 | 20.21 | 2.939 | 4.052 | 139.62 | 63.4 |
| 3.5 | -6.86 | -6.86 | -9.07 | 23.88 | 23.88 | 18.31 | 2.802 | 3.930 | 139.42 | 62.8 |
| 3.6 | -6.61 | -6.61 | -8.28 | 22.82 | 22.82 | 17.15 | 2.734 | 3.827 | 139.64 | 62.0 |
| 3.7 | -6.69 | -6.69 | -7.70 | 22.25 | 22.25 | 16.35 | 2.687 | 3.774 | 141.55 | 61.6 |
| 3.8 | -7.23 | -7.23 | -7.16 | 21.62 | 21.62 | 15.63 | 2.617 | 3.749 | 144.40 | 61.5 |
| 3.9 | -7.84 | -7.84 | -6.54 | 20.55 | 20.55 | 15.12 | 2.524 | 3.712 | 146.72 | 61.4 |
| 4.0 | -8.04 | -8.04 | -6.01 | 19.22 | 19.22 | 14.94 | 2.438 | 3.648 | 147.91 | 61.1 |
| 4.1 | -7.76 | -7.76 | -5.80 | 18.07 | 18.07 | 14.95 | 2.382 | 3.575 | 148.56 | 60.5 |
| 4.2 | -7.29 | -7.29 | -5.94 | 17.43 | 17.43 | 14.91 | 2.356 | 3.520 | 149.85 | 60.1 |
| 4.3 | -7.07 | -7.07 | -6.28 | 17.25 | 17.25 | 14.57 | 2.335 | 3.501 | 152.60 | 60.0 |
| 4.4 | -7.33 | -7.33 | -6.48 | 17.15 | 17.15 | 13.90 | 2.291 | 3.506 | 156.37 | 60.4 |
| 4.5 | -7.86 | -7.86 | -6.35 | 16.74 | 16.74 | 13.16 | 2.219 | 3.504 | 159.81 | 60.7 |
| 4.6 | -8.29 | -8.29 | -5.96 | 16.08 | 16.08 | 12.67 | 2.146 | 3.481 | 162.31 | 60.8 |
| 4.7 | -8.59 | -8.59 | -5.65 | 15.43 | 15.43 | 12.50 | 2.089 | 3.460 | 164.84 | 60.9 |
| 4.8 | -8.99 | -8.99 | -5.59 | 14.82 | 14.82 | 12.40 | 2.025 | 3.459 | 168.26 | 61.4 |
| 4.9 | -9.50 | -9.50 | -5.60 | 13.98 | 13.98 | 12.13 | 1.934 | 3.456 | 171.62 | 62.1 |
| 5.0 | -9.87 | -9.87 | -5.36 | 12.85 | 12.85 | 11.86 | 1.829 | 3.422 | 173.42 | 62.6 |
| 5.1 | -9.86 | -9.86 | -5.04 | 11.59 | 11.59 | 12.02 | 1.745 | 3.361 | 173.73 | 62.8 |
| 5.2 | -9.52 | -9.52 | -5.18 | 10.49 | 10.49 | 12.64 | 1.694 | 3.308 | 174.32 | 63.1 |
| 5.3 | -9.05 | -9.05 | -6.16 | 9.65 | 9.65 | 13.12 | 1.645 | 3.285 | 176.49 | 63.6 |
| 5.4 | -8.59 | -8.59 | -7.62 | 9.00 | 9.00 | 12.75 | 1.566 | 3.273 | 179.16 | 64.3 |
| 5.5 | -8.17 | -8.17 | -8.71 | 8.50 | 8.50 | 11.46 | 1.465 | 3.239 | 180.58 | 64.8 |
| 5.6 | -7.83 | -7.83 | -9.02 | 8.08 | 8.08 | 9.89 | 1.367 | 3.177 | 180.34 | 65.2 |
| 5.7 | -7.54 | -7.54 | -8.76 | 7.67 | 7.67 | 8.55 | 1.285 | 3.098 | 178.96 | 65.3 |
| 5.8 | -7.24 | -7.24 | -8.25 | 7.29 | 7.29 | 7.55 | 1.224 | 3.013 | 177.11 | 65.0 |
| 5.9 | -7.00 | -7.00 | -7.67 | 6.97 | 6.97 | 6.83 | 1.179 | 2.935 | 175.50 | 64.7 |
| 6.0 | -6.81 | -6.81 | -7.12 | 6.62 | 6.62 | 6.31 | 1.137 | 2.865 | 174.24 | 64.4 |
| 6.1 | -6.60 | -6.60 | -6.63 | 6.21 | 6.21 | 5.94 | 1.095 | 2.794 | 172.74 | 64.1 |
| 6.2 | -6.30 | -6.30 | -6.21 | 5.84 | 5.84 | 5.65 | 1.062 | 2.720 | 170.91 | 63.5 |
| 6.3 | -6.02 | -6.02 | -5.84 | 5.55 | 5.55 | 5.41 | 1.037 | 2.653 | 169.38 | 62.9 |
| 6.4 | -5.79 | -5.79 | -5.51 | 5.25 | 5.25 | 5.21 | 1.011 | 2.592 | 168.12 | 62.4 |
| 6.5 | -5.50 | -5.50 | -5.24 | 4.93 | 4.93 | 5.03 | 0.983 | 2.526 | 166.40 | 61.9 |
| 6.6 | -5.16 | -5.16 | -4.98 | 4.68 | 4.68 | 4.84 | 0.964 | 2.456 | 164.27 | 61.0 |
| 6.7 | -4.83 | -4.83 | -4.73 | 4.52 | 4.52 | 4.67 | 0.956 | 2.389 | 162.24 | 59.9 |
| 6.8 | -4.53 | -4.53 | -4.48 | 4.41 | 4.41 | 4.55 | 0.957 | 2.330 | 160.55 | 58.6 |
| 6.9 | -4.28 | -4.28 | -4.28 | 4.38 | 4.38 | 4.48 | 0.966 | 2.283 | 159.64 | 57.4 |
| 7.0 | -4.13 | -4.13 | -4.17 | 4.38 | 4.38 | 4.40 | 0.972 | 2.255 | 160.02 | 56.7 |
| 7.1 | -4.10 | -4.10 | -4.10 | 4.34 | 4.34 | 4.26 | 0.962 | 2.241 | 161.30 | 56.6 |
| 7.2 | -4.11 | -4.11 | -4.03 | 4.18 | 4.18 | 4.06 | 0.930 | 2.225 | 162.36 | 57.1 |
| 7.3 | -4.08 | -4.08 | -3.93 | 3.92 | 3.92 | 3.83 | 0.886 | 2.195 | 162.38 | 57.7 |
| 7.4 | -3.97 | -3.97 | -3.78 | 3.61 | 3.61 | 3.58 | 0.838 | 2.147 | 161.05 | 58.0 |
| 7.5 | -3.76 | -3.76 | -3.60 | 3.32 | 3.32 | 3.33 | 0.797 | 2.084 | 158.39 | 57.9 |
| 7.6 | -3.49 | -3.49 | -3.36 | 3.10 | 3.10 | 3.10 | 0.771 | 2.011 | 154.90 | 57.1 |
| 7.7 | -3.24 | -3.24 | -3.08 | 2.94 | 2.94 | 2.92 | 0.757 | 1.939 | 151.29 | 55.7 |
| 7.8 | -2.99 | -2.99 | -2.80 | 2.82 | 2.82 | 2.81 | 0.753 | 1.869 | 147.78 | 54.1 |
| 7.9 | -2.75 | -2.75 | -2.55 | 2.73 | 2.73 | 2.73 | 0.757 | 1.804 | 144.48 | 52.3 |
| 8.0 | -2.55 | -2.55 | -2.32 | 2.66 | 2.66 | 2.69 | 0.764 | 1.748 | 141.74 | 50.4 |
| 8.1 | -2.37 | -2.37 | -2.13 | 2.58 | 2.58 | 2.66 | 0.768 | 1.697 | 139.28 | 48.8 |
| 8.2 | -2.16 | -2.16 | -1.96 | 2.48 | 2.48 | 2.61 | 0.769 | 1.640 | 136.28 | 47.2 |
| 8.3 | -1.92 | -1.92 | -1.79 | 2.41 | 2.41 | 2.54 | 0.777 | 1.575 | 132.52 | 44.9 |
| 8.4 | -1.68 | -1.68 | -1.58 | 2.40 | 2.40 | 2.47 | 0.801 | 1.512 | 128.73 | 42.1 |
| 8.5 | -1.48 | -1.48 | -1.35 | 2.43 | 2.43 | 2.46 | 0.836 | 1.461 | 125.88 | 39.3 |
| 8.6 | -1.33 | -1.33 | -1.16 | 2.47 | 2.47 | 2.50 | 0.870 | 1.426 | 124.26 | 37.1 |
| 8.7 | -1.22 | -1.22 | -1.02 | 2.49 | 2.49 | 2.54 | 0.896 | 1.398 | 123.24 | 35.4 |
| 8.8 | -1.10 | -1.10 | -0.89 | 2.49 | 2.49 | 2.54 | 0.916 | 1.367 | 121.97 | 33.9 |
| 8.9 | -0.99 | -0.99 | -0.71 | 2.47 | 2.47 | 2.53 | 0.936 | 1.331 | 120.05 | 32.2 |
| 9.0 | -0.85 | -0.85 | -0.50 | 2.46 | 2.46 | 2.58 | 0.967 | 1.293 | 117.90 | 30.3 |
| 9.1 | -0.70 | -0.70 | -0.34 | 2.46 | 2.46 | 2.73 | 1.009 | 1.264 | 116.60 | 28.5 |
| 9.2 | -0.55 | -0.55 | -0.28 | 2.51 | 2.51 | 2.88 | 1.052 | 1.251 | 116.69 | 27.3 |
| 9.3 | -0.43 | -0.43 | -0.28 | 2.59 | 2.59 | 2.98 | 1.088 | 1.250 | 117.85 | 26.6 |
| 9.4 | -0.37 | -0.37 | -0.28 | 2.69 | 2.69 | 3.04 | 1.115 | 1.258 | 119.82 | 26.4 |
| 9.5 | -0.37 | -0.37 | -0.29 | 2.73 | 2.73 | 3.10 | 1.126 | 1.268 | 122.08 | 26.5 |
| 9.6 | -0.35 | -0.35 | -0.33 | 2.70 | 2.70 | 3.15 | 1.124 | 1.268 | 123.42 | 26.6 |
| 9.7 | -0.26 | -0.26 | -0.42 | 2.66 | 2.66 | 3.13 | 1.122 | 1.254 | 123.28 | 26.1 |
| 9.8 | -0.13 | -0.13 | -0.48 | 2.67 | 2.67 | 3.00 | 1.127 | 1.233 | 122.43 | 25.4 |
| 9.9 | -0.03 | -0.03 | -0.43 | 2.72 | 2.72 | 2.83 | 1.139 | 1.209 | 121.28 | 24.6 |
| 10.0 | 0.05 | 0.05 | -0.26 | 2.77 | 2.77 | 2.69 | 1.161 | 1.183 | 119.86 | 23.5 |
| 10.1 | 0.14 | 0.14 | -0.03 | 2.84 | 2.84 | 2.67 | 1.198 | 1.164 | 119.14 | 22.6 |
| 10.2 | 0.20 | 0.20 | 0.15 | 2.95 | 2.95 | 2.78 | 1.241 | 1.165 | 120.41 | 22.2 |
| 10.5 | 0.11 | 0.11 | 0.24 | 3.20 | 3.20 | 3.11 | 1.289 | 1.229 | 130.75 | 23.6 |
| 11.0 | 0.12 | 0.12 | 0.40 | 3.09 | 3.09 | 3.26 | 1.296 | 1.213 | 135.23 | 23.2 |
| 11.5 | -0.24 | -0.24 | -0.09 | 3.67 | 3.67 | 3.54 | 1.312 | 1.383 | 161.19 | 27.7 |
| 12.0 | -0.54 | -0.54 | -0.34 | 2.88 | 2.88 | 3.05 | 1.119 | 1.313 | 159.75 | 28.0 |
| 12.5 | -0.21 | -0.21 | -0.16 | 2.44 | 2.44 | 2.76 | 1.086 | 1.172 | 148.50 | 24.2 |
| 13.0 | -0.05 | -0.05 | 0.08 | 2.51 | 2.51 | 2.78 | 1.138 | 1.142 | 150.49 | 22.6 |
| 13.5 | 0.12 | 0.12 | -0.02 | 2.39 | 2.39 | 2.63 | 1.127 | 1.094 | 149.74 | 21.2 |
| 14.0 | 0.19 | 0.19 | 0.19 | 2.37 | 2.37 | 2.49 | 1.142 | 1.056 | 149.78 | 19.9 |
| 14.5 | 0.34 | 0.34 | 0.44 | 2.32 | 2.32 | 2.52 | 1.181 | 1.011 | 148.57 | 18.3 |
| 15.0 | 0.47 | 0.47 | 0.40 | 2.36 | 2.36 | 2.70 | 1.216 | 1.016 | 154.43 | 18.1 |
| 15.5 | 0.38 | 0.38 | 0.40 | 2.22 | 2.22 | 2.54 | 1.171 | 0.993 | 156.02 | 17.8 |
| 16.0 | 0.67 | 0.67 | 0.68 | 2.11 | 2.11 | 2.60 | 1.234 | 0.920 | 149.16 | 15.4 |
| 16.5 | 1.10 | 1.10 | 0.90 | 2.20 | 2.20 | 2.97 | 1.359 | 0.903 | 150.95 | 14.7 |
| 17.0 | 1.38 | 1.38 | 0.48 | 2.57 | 2.57 | 3.15 | 1.423 | 0.972 | 167.41 | 16.7 |
| 17.5 | 1.18 | 1.18 | 0.38 | 3.54 | 3.54 | 3.37 | 1.502 | 1.160 | 205.70 | 21.2 |
| 18.0 | 0.77 | 0.77 | -0.20 | 3.60 | 3.60 | 3.26 | 1.408 | 1.239 | 225.99 | 23.6 |
| 18.5 | 0.33 | 0.33 | -0.02 | 3.84 | 3.84 | 3.03 | 1.376 | 1.297 | 243.11 | 25.0 |
| 19.0 | -0.21 | -0.21 | -0.02 | 3.74 | 3.74 | 3.21 | 1.308 | 1.362 | 262.31 | 27.1 |
| 19.5 | -0.45 | -0.45 | -0.47 | 3.66 | 3.66 | 3.54 | 1.263 | 1.433 | 283.15 | 29.6 |
| 20.0 | -1.03 | -1.03 | -0.97 | 3.51 | 3.51 | 3.16 | 1.125 | 1.508 | 305.75 | 33.7 |
| 20.5 | -1.28 | -1.28 | -1.11 | 3.16 | 3.16 | 3.01 | 1.029 | 1.510 | 313.72 | 35.6 |
| 21.0 | -1.62 | -1.62 | -1.26 | 2.79 | 2.79 | 2.64 | 0.901 | 1.520 | 323.62 | 39.1 |
| 21.5 | -1.63 | -1.63 | -1.47 | 2.19 | 2.19 | 2.43 | 0.771 | 1.474 | 321.10 | 42.0 |

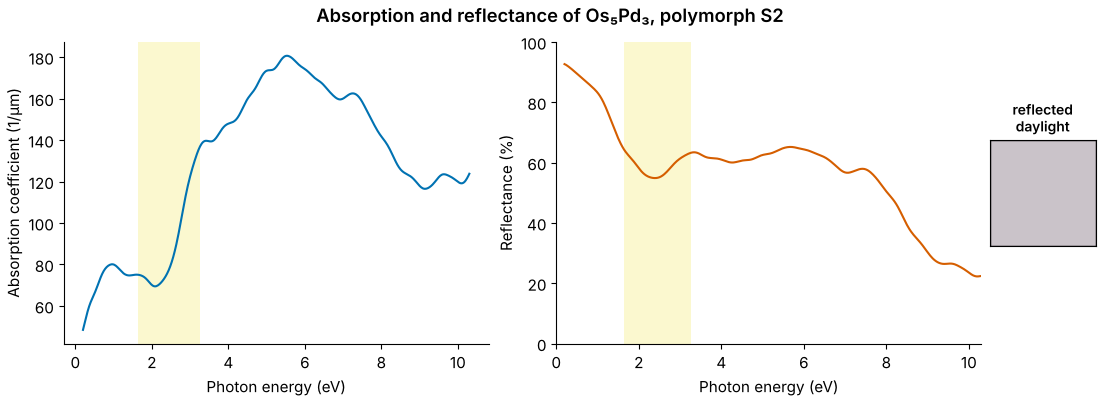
The absorption coefficient of the mean permittivity (left), and the reflectance face on as a mean over polarisations, smoothed by 0.05 eV (middle). Yellow marks the visible range. The square is the colour of reflected daylight.

Reflected daylight has the CIELAB coordinates L* 80, a* 3, b* -2, which is light grey.

These are the most prominent peaks of the mean ε₂ between bands below 10 eV, after smoothing by 0.1 eV.

| Energy (eV) | ε₂ |
| --- | --- |
| 2.92 | 30.22 |

#### Energy loss and films

A fast electron loses energy in proportion to −Im(1/ε), which peaks at a plasmon, where ε₁ passes through zero. A peak at which ε₁ stays far from zero comes from transitions between bands, and the main plasmon can lie above the range shown. Local fields, which are left out, move such peaks.

A free-standing film of thickness d passes the share |(1 − r²) e^(iδ) / (1 − r² e^(2iδ))|² of the light, with r = (√ε − 1)/(√ε + 1) and δ = 2π √ε d/λ. The table gives it in %, for the mean permittivity.

| Wavelength (nm) | 5 nm | 20 nm | 50 nm |
| --- | --- | --- | --- |
| 193 | 41.9 | 3.6 | 0.0 |
| 248 | 27.0 | 1.9 | 0.0 |
| 355 | 24.2 | 2.4 | 0.0 |
| 405 | 21.2 | 2.4 | 0.1 |
| 486 | 29.8 | 5.4 | 0.5 |
| 589 | 40.5 | 8.9 | 1.2 |
| 656 | 41.7 | 8.9 | 1.1 |
| 1064 | 35.8 | 5.6 | 0.5 |
| 1550 | 24.1 | 2.9 | 0.2 |
| 2500 | 19.0 | 2.2 | 0.2 |

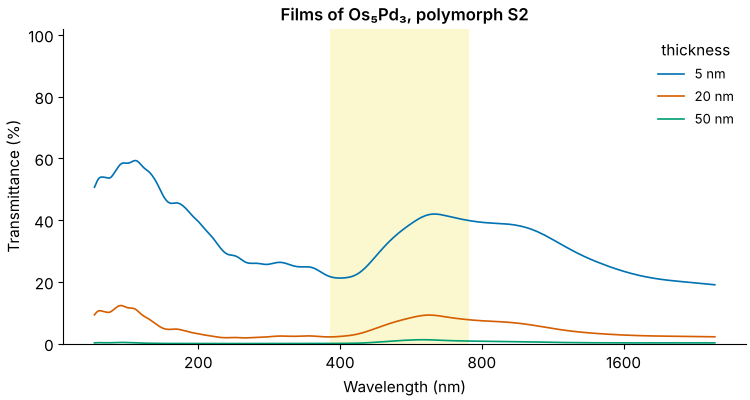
The transmittance of free-standing films of fine grains. Yellow marks the visible range.

#### Error bars

Each value was found again on each mesh alone. Its error bar is their standard deviation. The meshes are close to each other, and all have the same count along a₃, so that covers only part of the sampling's error, and not the smearing, the functional or the assumed damping. Every mesh has the carriers' plasma energies, whose own error is left out.

|  | Value | 8×8×2 | 9×9×2 | 10×10×2 | ± |
| --- | --- | --- | --- | --- | --- |
| Plasma edge along x, where ε₁ first rises through zero (eV) | 1.78 | 1.77 | 1.76 | 1.85 | 0.05 |
| Plasma edge along y, where ε₁ first rises through zero (eV) | 1.78 | 1.77 | 1.76 | 1.85 | 0.05 |
| Reflectance at 193 nm (%) | 62.3 | 64.1 | 60.0 | 62.7 | 2.1 |
| Reflectance at 450 nm (%) | 58.1 | 56.9 | 58.1 | 59.4 | 1.3 |
| Reflectance at 589 nm (%) | 56.5 | 57.0 | 56.6 | 55.9 | 0.6 |
| Reflectance at 1550 nm (%) | 86.0 | 85.9 | 86.0 | 85.9 | 0.0 |

#### Limits

n, k, α, the loss function and the films use the plain mean of ε, which is rough wherever ε₁ has unlike signs along the axes.



Further known sources of error: the limited number of empty bands.

## Fermi surface and conduction of Os5Pd3 (S2)

The bands are VASP's, in r²SCAN, with a Hubbard U where the polymorph has one.

The values are those of state S2, which stands for the polymorph.

The cell, in Å, is the one relaxed in r²SCAN+rVV10, with 16 atoms. Tensors are in its Cartesian frame.

```
   -2.7346     0.0000     0.0000
    1.3673    -2.3682     0.0000
    1.3673     0.7894    35.1806
```

The density was found in r²SCAN without spin polarisation or U, in VASP, with plane waves to 500 eV on a 13×13×13 mesh. The levels were then calculated on a 28×28×28 mesh, at 2045 distinct points, and BoltzTraP2's Fourier series carried them to a 225×225×15 one. The series was made smooth as if the cell were 22 Å long, since the dispersion along a longer one would fade between the calculated points. These are the levels of the 8 bands that come nearest to the Fermi level, in eV from VASP's value of it, at the 120 points where one is nearest.

| k | Band 124 | Band 128 | Band 129 | Band 130 | Band 131 | Band 133 | Band 141 | Band 145 |
| --- | --- | --- | --- | --- | --- | --- | --- | --- |
| (0.393, 0.071, 0) | −0.387 | 0.000 | 0.203 | 0.224 | 0.276 | 1.032 | 2.025 | 2.480 |
| (0.357, 0.143, 0) | −0.712 | −0.072 | 0.000 | 0.047 | 0.164 | 0.979 | 2.216 | 2.645 |
| (0.25, 0.179, 0) | −1.234 | −0.431 | −0.288 | −0.207 | −0.146 | 0.000 | 1.627 | 2.222 |
| (0.357, 0.179, 0) | −0.826 | −0.129 | −0.049 | 0.000 | 0.124 | 1.074 | 2.280 | 3.361 |
| (0.107, 0, 0.036) | −2.151 | −1.866 | −1.691 | −1.648 | −1.591 | −1.467 | −0.574 | 0.000 |
| (0.25, 0.179, 0.036) | −1.241 | −0.426 | −0.291 | −0.207 | −0.148 | 0.000 | 1.644 | 2.208 |
| (−0.429, 0.214, 0.036) | −1.298 | −0.478 | −0.325 | −0.293 | −0.147 | 0.000 | 1.606 | 2.272 |
| (−0.107, 0.429, 0.036) | −0.915 | −0.291 | −0.221 | −0.108 | 0.000 | 0.435 | 1.591 | 2.243 |
| (0.321, 0.5, 0.036) | −0.985 | −0.200 | −0.099 | 0.000 | 0.148 | 0.665 | 2.220 | 2.693 |
| (0.107, 0, 0.071) | −2.141 | −1.871 | −1.692 | −1.651 | −1.592 | −1.465 | −0.577 | 0.000 |
| (0.25, 0.179, 0.071) | −1.248 | −0.421 | −0.295 | −0.207 | −0.149 | 0.000 | 1.661 | 2.196 |
| (0.071, 0.071, 0.107) | −2.187 | −1.936 | −1.744 | −1.686 | −1.621 | −1.499 | −0.569 | 0.000 |
| (0.25, 0.179, 0.107) | −1.255 | −0.416 | −0.298 | −0.207 | −0.151 | 0.000 | 1.677 | 2.188 |
| (0.357, 0.143, 0.143) | −0.700 | −0.079 | 0.000 | 0.037 | 0.178 | 0.982 | 2.216 | 2.654 |
| (0.25, 0.179, 0.143) | −1.263 | −0.412 | −0.302 | −0.208 | −0.153 | 0.000 | 1.691 | 2.183 |
| (0.25, 0.179, 0.179) | −1.270 | −0.409 | −0.305 | −0.208 | −0.155 | 0.000 | 1.702 | 2.179 |
| (0.107, 0.179, 0.214) | −1.624 | −1.310 | −1.259 | −1.169 | −1.110 | −0.948 | 0.000 | 0.622 |
| (0.107, 0, 0.25) | −2.132 | −1.884 | −1.719 | −1.668 | −1.565 | −1.451 | −0.574 | 0.000 |
| (0.107, 0, 0.286) | −2.135 | −1.884 | −1.726 | −1.671 | −1.556 | −1.448 | −0.592 | 0.000 |
| (0.25, 0.036, 0.357) | −1.478 | −1.191 | −1.049 | −1.026 | −0.812 | −0.739 | 0.000 | 0.677 |
| (0.214, 0.071, 0.357) | −1.605 | −1.236 | −1.147 | −1.064 | −1.020 | −0.885 | 0.000 | 0.625 |
| (0.107, 0, 0) | −2.163 | −1.862 | −1.692 | −1.647 | −1.588 | −1.469 | −0.595 | 0.001 |
| (0.25, 0.071, 0) | −1.354 | −0.890 | −0.820 | −0.794 | −0.642 | −0.557 | 0.472 | 0.815 |
| (0.214, 0.214, 0) | −1.300 | −0.472 | −0.329 | −0.293 | −0.146 | −0.001 | 1.624 | 2.252 |
| (0.393, 0.214, 0) | −0.886 | −0.250 | −0.158 | −0.096 | −0.001 | 1.271 | 2.132 | 4.701 |
| (0.036, 0.286, 0) | −1.165 | −0.880 | −0.772 | −0.645 | −0.575 | −0.442 | 0.465 | 0.932 |
| (−0.321, 0.429, 0) | −0.908 | −0.286 | −0.218 | −0.106 | −0.001 | 0.434 | 1.592 | 2.230 |
| (−0.464, 0, 0.036) | −0.001 | 0.186 | 0.371 | 0.493 | 0.848 | 1.377 | 2.355 | 2.583 |
| (−0.429, 0.179, 0.036) | −1.228 | −0.436 | −0.284 | −0.208 | −0.145 | 0.001 | 1.610 | 2.239 |
| (0.214, 0.214, 0.036) | −1.301 | −0.466 | −0.333 | −0.293 | −0.146 | −0.001 | 1.643 | 2.234 |
| (0.393, 0.214, 0.036) | −0.887 | −0.250 | −0.158 | −0.096 | −0.001 | 1.271 | 2.132 | 4.701 |
| (0.179, 0.357, 0.036) | −0.838 | −0.138 | −0.104 | 0.001 | 0.140 | 1.077 | 2.280 | 3.361 |
| (0.107, 0.393, 0.036) | −0.478 | −0.001 | 0.146 | 0.231 | 0.267 | 1.206 | 2.239 | 2.604 |
| (−0.321, 0.429, 0.036) | −0.899 | −0.281 | −0.214 | −0.104 | −0.001 | 0.434 | 1.594 | 2.213 |
| (−0.464, 0, 0.071) | −0.001 | 0.185 | 0.373 | 0.506 | 0.843 | 1.372 | 2.355 | 2.583 |
| (0.071, 0.071, 0.071) | −2.189 | −1.938 | −1.740 | −1.689 | −1.623 | −1.489 | −0.559 | 0.001 |
| (−0.429, 0.179, 0.071) | −1.223 | −0.442 | −0.282 | −0.208 | −0.144 | 0.001 | 1.595 | 2.256 |
| (−0.429, 0.214, 0.071) | −1.297 | −0.483 | −0.322 | −0.293 | −0.147 | 0.001 | 1.589 | 2.291 |
| (−0.321, 0.429, 0.071) | −0.887 | −0.276 | −0.211 | −0.104 | −0.001 | 0.433 | 1.596 | 2.195 |
| (−0.214, 0.429, 0.071) | −1.295 | −0.489 | −0.317 | −0.293 | −0.148 | 0.001 | 1.560 | 2.326 |
| (0.107, 0, 0.107) | −2.134 | −1.875 | −1.695 | −1.654 | −1.590 | −1.463 | −0.576 | −0.001 |
| (−0.464, 0, 0.107) | −0.001 | 0.184 | 0.374 | 0.520 | 0.836 | 1.368 | 2.355 | 2.583 |
| (0.286, 0.036, 0.107) | −1.160 | −0.884 | −0.756 | −0.678 | −0.560 | −0.445 | 0.476 | 0.806 |
| (0.286, 0.214, 0.107) | −1.155 | −0.280 | −0.102 | 0.001 | 0.120 | 0.388 | 2.249 | 2.696 |
| (−0.429, 0.214, 0.107) | −1.296 | −0.487 | −0.319 | −0.293 | −0.147 | 0.001 | 1.573 | 2.310 |
| (0.25, 0.25, 0.107) | −1.252 | −0.317 | −0.112 | −0.001 | 0.119 | 0.294 | 2.261 | 2.709 |
| (−0.321, 0.429, 0.107) | −0.874 | −0.272 | −0.207 | −0.104 | 0.001 | 0.433 | 1.598 | 2.178 |
| (0.107, 0, 0.143) | −2.130 | −1.878 | −1.700 | −1.657 | −1.586 | −1.460 | −0.574 | −0.001 |
| (−0.464, 0, 0.143) | −0.001 | 0.183 | 0.375 | 0.535 | 0.829 | 1.366 | 2.355 | 2.583 |
| (0.071, 0.071, 0.143) | −2.186 | −1.934 | −1.748 | −1.683 | −1.619 | −1.509 | −0.581 | −0.001 |
| (0.071, 0.143, 0.143) | −2.022 | −1.740 | −1.727 | −1.680 | −1.580 | −1.319 | −0.445 | 0.213 |
| (0.464, 0.143, 0.143) | −0.591 | −0.001 | 0.090 | 0.124 | 0.183 | 1.284 | 2.266 | 3.217 |
| (0.5, 0.214, 0.143) | −1.172 | −0.267 | −0.103 | 0.001 | 0.128 | 0.388 | 2.247 | 2.711 |
| (0.25, 0.25, 0.143) | −1.249 | −0.319 | −0.113 | 0.001 | 0.116 | 0.294 | 2.261 | 2.706 |
| (0.107, 0, 0.179) | −2.129 | −1.881 | −1.706 | −1.661 | −1.580 | −1.457 | −0.569 | −0.001 |
| (−0.464, 0, 0.179) | −0.001 | 0.182 | 0.377 | 0.551 | 0.822 | 1.365 | 2.355 | 2.583 |
| (0.071, 0.143, 0.179) | −2.020 | −1.740 | −1.724 | −1.678 | −1.584 | −1.326 | −0.452 | 0.234 |
| (0.107, 0, 0.214) | −2.130 | −1.883 | −1.712 | −1.664 | −1.573 | −1.454 | −0.563 | −0.001 |
| (−0.464, 0, 0.214) | −0.003 | 0.182 | 0.378 | 0.566 | 0.814 | 1.365 | 2.355 | 2.583 |
| (0.25, 0.179, 0.214) | −1.276 | −0.408 | −0.307 | −0.208 | −0.156 | 0.001 | 1.710 | 2.178 |
| (−0.464, 0.464, 0.214) | −0.015 | 0.181 | 0.380 | 0.580 | 0.806 | 1.368 | 2.355 | 2.583 |
| (0.179, 0.036, 0.25) | −1.967 | −1.714 | −1.693 | −1.603 | −1.506 | −1.390 | −0.392 | 0.153 |
| (0.143, 0.143, 0.25) | −1.600 | −1.346 | −1.330 | −1.172 | −1.149 | −0.963 | −0.001 | 0.601 |
| (0.25, 0.179, 0.25) | −1.281 | −0.408 | −0.308 | −0.209 | −0.158 | 0.001 | 1.712 | 2.179 |
| (0.107, 0, 0.321) | −2.139 | −1.883 | −1.732 | −1.674 | −1.547 | −1.446 | −0.611 | 0.001 |
| (0.179, 0.107, 0.321) | −1.615 | −1.290 | −1.261 | −1.164 | −1.113 | −0.953 | 0.001 | 0.604 |
| (0.464, 0, 0) | −0.002 | 0.187 | 0.371 | 0.483 | 0.852 | 1.384 | 2.355 | 2.583 |
| (0.071, 0.071, 0) | −2.191 | −1.940 | −1.734 | −1.692 | −1.626 | −1.467 | −0.544 | 0.002 |
| (−0.214, 0.429, 0) | −1.295 | −0.492 | −0.315 | −0.293 | −0.148 | 0.002 | 1.547 | 2.342 |
| (0.464, 0, 0.036) | −0.002 | 0.188 | 0.370 | 0.475 | 0.856 | 1.391 | 2.355 | 2.583 |
| (−0.107, 0, 0.036) | −2.177 | −1.857 | −1.695 | −1.646 | −1.582 | −1.470 | −0.618 | 0.002 |
| (0.071, 0.071, 0.036) | −2.190 | −1.939 | −1.737 | −1.691 | −1.624 | −1.478 | −0.551 | 0.002 |
| (0.357, 0.143, 0.036) | −0.708 | −0.074 | 0.002 | 0.043 | 0.168 | 0.980 | 2.216 | 2.647 |
| (−0.179, 0.179, 0.036) | −2.065 | −1.796 | −1.758 | −1.753 | −1.669 | −1.356 | −0.538 | 0.002 |
| (−0.143, 0.179, 0.036) | −2.116 | −1.906 | −1.812 | −1.731 | −1.653 | −1.497 | −0.543 | −0.002 |
| (0.036, 0.286, 0.036) | −1.160 | −0.882 | −0.772 | −0.652 | −0.569 | −0.442 | 0.464 | 0.955 |
| (−0.429, 0.321, 0.036) | −0.919 | −0.287 | −0.223 | −0.111 | 0.002 | 0.435 | 1.589 | 2.253 |
| (−0.214, 0.429, 0.036) | −1.295 | −0.491 | −0.316 | −0.293 | −0.148 | 0.002 | 1.551 | 2.338 |
| (−0.464, 0.464, 0.036) | −0.097 | 0.182 | 0.383 | 0.609 | 0.792 | 1.399 | 2.356 | 2.583 |
| (0.464, 0, 0.071) | −0.002 | 0.189 | 0.370 | 0.470 | 0.858 | 1.399 | 2.355 | 2.583 |
| (0.286, 0.036, 0.071) | −1.163 | −0.882 | −0.757 | −0.671 | −0.565 | −0.444 | 0.476 | 0.805 |
| (−0.25, 0.036, 0.071) | −1.790 | −1.459 | −1.412 | −1.284 | −1.226 | −1.105 | −0.249 | 0.249 |
| (0.214, 0.214, 0.071) | −1.303 | −0.460 | −0.338 | −0.293 | −0.146 | −0.002 | 1.661 | 2.218 |
| (0.393, 0.214, 0.071) | −0.887 | −0.251 | −0.156 | −0.095 | −0.002 | 1.271 | 2.132 | 4.701 |
| (−0.464, 0.464, 0.071) | −0.079 | 0.182 | 0.383 | 0.612 | 0.790 | 1.391 | 2.355 | 2.583 |
| (0.464, 0, 0.107) | −0.004 | 0.190 | 0.370 | 0.469 | 0.860 | 1.407 | 2.355 | 2.583 |
| (0.393, 0.107, 0.107) | −0.478 | −0.002 | 0.189 | 0.219 | 0.267 | 1.197 | 2.246 | 2.615 |
| (0.071, 0.143, 0.107) | −2.024 | −1.741 | −1.728 | −1.680 | −1.575 | −1.319 | −0.438 | 0.191 |
| (0.357, 0.143, 0.107) | −0.702 | −0.077 | 0.002 | 0.038 | 0.175 | 0.981 | 2.216 | 2.652 |
| (−0.429, 0.179, 0.107) | −1.218 | −0.446 | −0.279 | −0.208 | −0.143 | 0.002 | 1.580 | 2.274 |
| (0.036, 0.25, 0.107) | −1.469 | −1.192 | −1.082 | −0.990 | −0.819 | −0.730 | 0.002 | 0.715 |
| (−0.25, 0.429, 0.107) | −1.215 | −0.451 | −0.278 | −0.209 | −0.144 | 0.002 | 1.568 | 2.291 |
| (−0.464, 0.464, 0.107) | −0.061 | 0.181 | 0.382 | 0.610 | 0.790 | 1.383 | 2.355 | 2.583 |
| (0.464, 0, 0.143) | −0.014 | 0.190 | 0.370 | 0.471 | 0.860 | 1.415 | 2.355 | 2.583 |
| (0.143, 0.036, 0.143) | −2.112 | −1.926 | −1.812 | −1.748 | −1.610 | −1.509 | −0.528 | −0.002 |
| (0.071, 0.214, 0.143) | −1.582 | −1.237 | −1.158 | −1.058 | −1.017 | −0.892 | −0.002 | 0.656 |
| (−0.464, 0.464, 0.143) | −0.044 | 0.181 | 0.382 | 0.603 | 0.794 | 1.377 | 2.355 | 2.583 |
| (0.143, 0.036, 0.179) | −2.116 | −1.927 | −1.816 | −1.750 | −1.604 | −1.509 | −0.521 | 0.002 |
| (0.071, 0.071, 0.179) | −2.184 | −1.932 | −1.753 | −1.680 | −1.616 | −1.519 | −0.593 | −0.002 |
| (−0.464, 0.464, 0.179) | −0.029 | 0.181 | 0.381 | 0.593 | 0.799 | 1.371 | 2.355 | 2.583 |
| (0.036, 0.5, 0.179) | −0.080 | 0.158 | 0.357 | 0.676 | 0.828 | 1.477 | 2.428 | 2.611 |
| (0.5, 0.036, 0.214) | −0.072 | 0.155 | 0.366 | 0.660 | 0.831 | 1.477 | 2.426 | 2.608 |
| (0.036, 0.071, 0.214) | −2.145 | −1.741 | −1.676 | −1.603 | −1.513 | −1.380 | −0.668 | −0.002 |
| (0.071, 0.143, 0.214) | −2.018 | −1.742 | −1.721 | −1.677 | −1.587 | −1.335 | −0.457 | 0.254 |
| (0.036, 0.5, 0.214) | −0.076 | 0.157 | 0.362 | 0.668 | 0.830 | 1.477 | 2.427 | 2.610 |
| (0.071, 0.036, 0.286) | −2.141 | −1.762 | −1.661 | −1.614 | −1.552 | −1.360 | −0.637 | 0.002 |
| (0.179, 0.107, 0.286) | −1.616 | −1.287 | −1.262 | −1.164 | −1.113 | −0.954 | −0.002 | 0.594 |
| (0.143, 0.143, 0.286) | −1.596 | −1.345 | −1.329 | −1.171 | −1.150 | −0.963 | 0.002 | 0.606 |
| (0.25, 0.179, 0.286) | −1.285 | −0.410 | −0.308 | −0.209 | −0.158 | 0.002 | 1.711 | 2.180 |
| (0.107, 0, 0.357) | −2.143 | −1.880 | −1.737 | −1.676 | −1.541 | −1.444 | −0.630 | 0.002 |
| (−0.071, 0.143, 0) | −2.192 | −1.941 | −1.732 | −1.693 | −1.627 | −1.455 | −0.539 | 0.003 |
| (0.321, 0.179, 0) | −0.949 | −0.178 | −0.082 | 0.003 | 0.135 | 0.665 | 2.220 | 2.675 |
| (−0.143, 0.179, 0) | −2.120 | −1.902 | −1.817 | −1.730 | −1.655 | −1.494 | −0.539 | 0.003 |
| (0, 0.464, 0) | −0.115 | 0.183 | 0.383 | 0.602 | 0.797 | 1.408 | 2.355 | 2.583 |
| (0.071, 0.464, 0) | −0.221 | 0.095 | 0.273 | 0.558 | 0.672 | 1.470 | 2.363 | 2.630 |
| (−0.143, 0.071, 0.036) | −2.191 | −1.940 | −1.733 | −1.693 | −1.626 | −1.459 | −0.540 | 0.003 |
| (−0.107, 0.107, 0.036) | −2.193 | −1.852 | −1.700 | −1.647 | −1.574 | −1.470 | −0.641 | 0.003 |
| (0.321, 0.179, 0.036) | −0.949 | −0.181 | −0.079 | −0.003 | 0.139 | 0.665 | 2.221 | 2.676 |
| (0, 0.464, 0.036) | −0.128 | 0.184 | 0.382 | 0.592 | 0.804 | 1.417 | 2.356 | 2.583 |
| (0.464, 0.464, 0.036) | −0.222 | 0.095 | 0.272 | 0.558 | 0.673 | 1.470 | 2.363 | 2.629 |

For the density VASP printed:

```
       N       E                     dE             d eps       ncg     rms          rms(c)
DAV:   1    -0.147773757174E+04   -0.14777E+04   -0.20681E+03123255   0.294E+02    0.154E+02
DAV:   2    -0.122141483612E+04    0.25632E+03   -0.10419E+04117070   0.154E+02    0.345E+02
DAV:   3    -0.747146089705E+03    0.47427E+03   -0.33123E+03104435   0.287E+02    0.211E+02
DAV:   4    -0.728173374637E+03    0.18973E+02   -0.97896E+02112640   0.120E+02    0.682E+01
DAV:   5    -0.697232873486E+03    0.30941E+02   -0.29086E+02105840   0.924E+01    0.636E+01
DAV:   6    -0.677593919002E+03    0.19639E+02   -0.17374E+02108895   0.499E+01    0.533E+01
DAV:   7    -0.675737233443E+03    0.18567E+01   -0.36908E+01113440   0.236E+01    0.494E+01
DAV:   8    -0.672459178964E+03    0.32781E+01   -0.15795E+01105705   0.243E+01    0.384E+01
DAV:   9    -0.670651514784E+03    0.18077E+01   -0.96104E+00111310   0.157E+01    0.289E+01
DAV:  10    -0.674101234998E+03   -0.34497E+01   -0.18916E+01115595   0.232E+01    0.267E+01
DAV:  11    -0.669544646478E+03    0.45566E+01   -0.15440E+01116080   0.164E+01    0.167E+01
DAV:  12    -0.670648342476E+03   -0.11037E+01   -0.10187E+01115570   0.194E+01    0.210E+01
DAV:  13    -0.670027075117E+03    0.62127E+00   -0.79676E+00111270   0.158E+01    0.192E+01
DAV:  14    -0.669876733199E+03    0.15034E+00   -0.58562E+00109680   0.142E+01    0.190E+01
DAV:  15    -0.670393612346E+03   -0.51688E+00   -0.10220E+00106390   0.406E+00    0.221E+01
DAV:  16    -0.670565973215E+03   -0.17236E+00   -0.25674E-01116810   0.251E+00    0.214E+01
DAV:  17    -0.670085907620E+03    0.48007E+00   -0.12861E+00112540   0.522E+00    0.174E+01
DAV:  18    -0.669782948939E+03    0.30296E+00   -0.17661E+00117730   0.565E+00    0.113E+01
DAV:  19    -0.669582757012E+03    0.20019E+00   -0.77269E-01122275   0.488E+00    0.705E+00
DAV:  20    -0.669580316067E+03    0.24409E-02   -0.13553E-01102420   0.195E+00    0.660E+00
DAV:  21    -0.669465340754E+03    0.11498E+00   -0.14950E-01109540   0.220E+00    0.497E+00
DAV:  22    -0.669389553772E+03    0.75787E-01   -0.11948E-01106620   0.200E+00    0.326E+00
DAV:  23    -0.669402658873E+03   -0.13105E-01   -0.46077E-02110460   0.118E+00    0.340E+00
DAV:  24    -0.669359055562E+03    0.43603E-01   -0.12630E-01111140   0.186E+00    0.184E+00
DAV:  25    -0.669353969244E+03    0.50863E-02   -0.47910E-02103965   0.971E-01    0.171E+00
DAV:  26    -0.669349985148E+03    0.39841E-02   -0.75584E-03105880   0.593E-01    0.139E+00
DAV:  27    -0.669346898462E+03    0.30867E-02   -0.35548E-03114490   0.311E-01    0.104E+00
DAV:  28    -0.669342798105E+03    0.41004E-02   -0.10378E-02112765   0.586E-01    0.438E-01
DAV:  29    -0.669342459404E+03    0.33870E-03   -0.61008E-03109390   0.451E-01    0.233E-01
DAV:  30    -0.669342616878E+03   -0.15747E-03   -0.92952E-04 82765   0.179E-01    0.167E-01
DAV:  31    -0.669342489068E+03    0.12781E-03   -0.35849E-04 54585   0.129E-01    0.103E-01
DAV:  32    -0.669342434559E+03    0.54509E-04   -0.35191E-04 44760   0.104E-01    0.918E-02
DAV:  33    -0.669342449352E+03   -0.14793E-04   -0.18428E-04 42110   0.105E-01    0.659E-02
DAV:  34    -0.669342447342E+03    0.20104E-05   -0.12574E-04 40030   0.874E-02    0.326E-02
DAV:  35    -0.669342439675E+03    0.76665E-05   -0.50296E-05 39560   0.465E-02    0.177E-02
DAV:  36    -0.669342444103E+03   -0.44275E-05   -0.35693E-05 38690   0.357E-02    0.195E-02
DAV:  37    -0.669342443416E+03    0.68701E-06   -0.15882E-05 38340   0.272E-02
   1 F= -.66934244E+03 E0= -.66930202E+03  d E =-.808441E-01
```

### The Fermi surface

Counting the electrons on the fine mesh at 300 K puts the Fermi level −17 meV from VASP's. The sheets are:

| Band | Share of the zone filled | States per eV and cell | Speed (10⁶ m/s) | Width (eV) |
| --- | --- | --- | --- | --- |
| 124 | 0.993 | 0.222 | 0.32 | 2.31 |
| 125 | 0.983 | 0.434 | 0.23 | 2.25 |
| 126 | 0.968 | 0.666 | 0.20 | 2.27 |
| 127 | 0.949 | 0.665 | 0.27 | 2.18 |
| 128 | 0.877 | 1.36 | 0.26 | 2.17 |
| 129 | 0.819 | 1.32 | 0.30 | 2.32 |
| 130 | 0.731 | 2.93 | 0.21 | 2.57 |
| 131 | 0.580 | 1.75 | 0.30 | 2.74 |
| 132 | 0.491 | 0.663 | 0.51 | 2.88 |
| 133 | 0.462 | 0.774 | 0.42 | 3.19 |
| 134 | 0.413 | 0.532 | 0.54 | 3.28 |
| 135 | 0.387 | 0.479 | 0.59 | 3.33 |
| 136 | 0.355 | 0.388 | 0.71 | 3.46 |
| 137 | 0.322 | 0.317 | 0.79 | 3.38 |
| 138 | 0.301 | 0.361 | 0.68 | 3.38 |
| 139 | 0.279 | 0.345 | 0.69 | 3.38 |
| 140 | 0.251 | 0.296 | 0.77 | 3.23 |
| 141 | 0.242 | 0.325 | 0.70 | 3.18 |
| 142 | 0.222 | 0.351 | 0.64 | 3.07 |
| 143 | 0.200 | 0.479 | 0.49 | 3.17 |
| 144 | 0.126 | 0.918 | 0.25 | 2.97 |
| 145 | 0.046 | 1.45 | 0.19 | 5.87 |

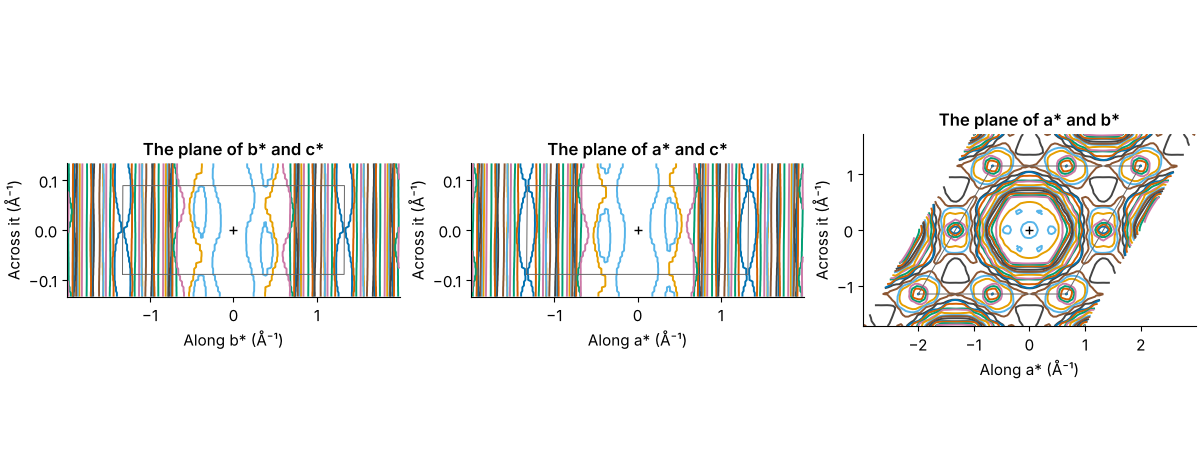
The Fermi surface of Os5Pd3 (S2), cut by three planes through Γ, which the cross marks. The grey outline is one cell of the reciprocal lattice, whose a*, b* and c* lie along the Cartesian directions (−0.87, −0.50, 0.04), (0.00, −1.00, 0.02) and (0.00, 0.00, 1.00). A long, thin plane is stretched, so its two axes have different scales. Colours tell neighbouring bands apart, and repeat.

### Conduction

With one time τ between collisions, σ/τ = e² ∑ vv (−∂f/∂E) over a unit volume. At 300 K, in 10¹⁹ S/(m s), it is:

```
   88.123     0.000     0.000
    0.000    88.123     0.000
    0.000     0.000    13.454
```

Each principal value gives a plasma energy ħ√(σ/τε₀). With one free path λ instead, σ/λ is the same sum with each term over its speed. In 10¹⁴ S/m² it is:

```
   18.168     0.000     0.000
    0.000    18.168     0.000
    0.000     0.000     4.213
```

22 bands cross the Fermi level, with 1.1 states per eV and atom and a root mean square speed of 0.40×10⁶ m/s. The unscreened plasma energies along the principal axes are 2.6, 6.6 and 6.6 eV. The product of the resistivity and the free path is 7.4×10⁻¹⁶ Ω m², the inverse of the mean σ/λ, which is for grains side by side.

| T (K) | Fermi level (meV) | States per eV and atom | σ/τ (S/(m s)) | σ/τ on the coarser mesh | S (μV/K) | S on the coarser mesh |
| --- | --- | --- | --- | --- | --- | --- |
| 300 | −17 | 1.08 | 6.32×10²⁰ | 6.10×10²⁰ | −3.4 | −2.1 |
| 600 | −14 | 1.03 | 6.40×10²⁰ | 6.15×10²⁰ | −7.7 | −5.9 |
| 900 | −8 | 0.997 | 6.50×10²⁰ | 6.22×10²⁰ | −10.7 | −9.0 |

### Limits

Two bands touch within 0.1 eV of the Fermi level. The Fourier series rounds that crossing, which tends to make the density of states too high and the speeds too low. Spin–orbit coupling, which is strong on Os, may split bands and reshape the sheets. A mesh twice as coarse, on the same density, changes the mean σ/τ by 4%, and a Fourier series smooths the places where bands cross. Spin–orbit coupling is left out. The time between collisions wasn't calculated, since that needs the coupling to phonons, so no resistivity is predicted. One time for all carriers often gives a metal's Seebeck coefficient the wrong sign.

## Molecular dynamics of Os5Pd3, polymorph S2

Classical molecular dynamics in a learned interatomic potential, by velocity Verlet with stochastic rescaling of the velocities and of the cell, which sample the constant-temperature, constant-pressure ensemble. It asks whether the structure survives heat, where it melts, and how its atoms move. The nuclei are classical, which overstates the heat capacity and the expansion of light or stiffly bound atoms near room temperature, and understates their motion. The potential has no explicit electrons. The runs last tens of picoseconds in small boxes, so surviving them shows that nothing happens quickly, and says nothing of slow decomposition.

### The box

Relaxed again in the learned potential, the cell has 16 atoms, with a = 2.734, b = 2.734 and c = 35.196 Å, α = 90.0°, β = 92.2° and γ = 120.0°. Its volume is 14.230 Å³ per atom, 0.1% less than in r²SCAN+rVV10. This is the smallest cell with its shortest edges, and all directions below refer to it.

| Atom | Element | x | y | z |
| --- | --- | --- | --- | --- |
| 1 | Pd | 0.1127 | 0.5563 | 0.6690 |
| 2 | Pd | 0.3601 | 0.1800 | 0.5401 |
| 3 | Pd | 0.7365 | 0.8682 | 0.6047 |
| 4 | Pd | 0.4888 | 0.2444 | 0.7332 |
| 5 | Pd | 0.8652 | 0.9326 | 0.7978 |
| 6 | Pd | 0.5750 | 0.2875 | 0.8625 |
| 7 | Os | 0.4467 | 0.7234 | 0.1701 |
| 8 | Os | 0.6570 | 0.3285 | 0.9855 |
| 9 | Os | 0.3647 | 0.6823 | 0.0470 |
| 10 | Os | 0.7392 | 0.3696 | 0.1088 |
| 11 | Os | 0.6106 | 0.8053 | 0.4159 |
| 12 | Os | 0.8209 | 0.4105 | 0.2314 |
| 13 | Os | 0.5285 | 0.7643 | 0.2928 |
| 14 | Os | 0.9030 | 0.4515 | 0.3545 |
| 15 | Os | 0.9841 | 0.4920 | 0.4761 |
| 16 | Os | 0.2837 | 0.6419 | 0.9256 |

It was repeated 6×5×1 times, which gives 480 atoms and a box 11.8 Å wide at its narrowest. The time step was 3 fs, set by the lightest atom.

### Heating until it flows

Three independent runs began at 100 K and were heated at 20 K/ps at zero pressure, with the cell free to change size and shape. The first run's table has every element. Each row is a mean over 2 ps. An element's order is the projection of its 20 strongest Bragg amplitudes on those of the crystal at rest, Re Σ F(hkl) F₀(hkl)* / Σ |F₀(hkl)|². Vibration lowers it gently, and melting takes it to 0. Its move is the mean squared shift, in Å², of its atoms' mean positions since two rows before. The order counts as lost from where its mean over the atoms stays under 0.25, which sliding layers or turning groups can bring about too. The box flows from where every element's move stays over 1.5 Å².

| T (K) | Enthalpy (meV/atom) | V (Å³/atom) | Pd order | Os order | Mean order | Pd move | Os move |
| --- | --- | --- | --- | --- | --- | --- | --- |
| 120 | 0.0 | 14.256 | 0.99 | 1.00 | 0.99 | 0.00 | 0.00 |
| 160 | 9.9 | 14.270 | 0.99 | 1.00 | 0.99 | 0.00 | 0.00 |
| 199 | 21.6 | 14.289 | 0.99 | 0.99 | 0.99 | 0.00 | 0.00 |
| 239 | 31.7 | 14.294 | 0.99 | 0.99 | 0.99 | 0.00 | 0.00 |
| 279 | 40.5 | 14.309 | 0.98 | 0.99 | 0.99 | 0.00 | 0.00 |
| 319 | 54.2 | 14.326 | 0.98 | 0.99 | 0.99 | 0.00 | 0.00 |
| 358 | 63.4 | 14.358 | 0.98 | 0.99 | 0.98 | 0.00 | 0.00 |
| 398 | 74.1 | 14.338 | 0.98 | 0.99 | 0.98 | 0.00 | 0.00 |
| 438 | 82.1 | 14.359 | 0.98 | 0.98 | 0.98 | 0.00 | 0.00 |
| 478 | 94.4 | 14.394 | 0.97 | 0.98 | 0.98 | 0.00 | 0.00 |
| 518 | 100.4 | 14.382 | 0.97 | 0.98 | 0.98 | 0.00 | 0.00 |
| 557 | 113.5 | 14.408 | 0.96 | 0.98 | 0.97 | 0.00 | 0.00 |
| 597 | 125.5 | 14.407 | 0.96 | 0.98 | 0.97 | 0.00 | 0.00 |
| 637 | 132.0 | 14.411 | 0.97 | 0.98 | 0.97 | 0.00 | 0.00 |
| 677 | 145.2 | 14.428 | 0.96 | 0.98 | 0.97 | 0.00 | 0.00 |
| 716 | 156.3 | 14.454 | 0.96 | 0.97 | 0.96 | 0.00 | 0.00 |
| 756 | 167.2 | 14.452 | 0.95 | 0.98 | 0.97 | 0.00 | 0.00 |
| 796 | 182.8 | 14.495 | 0.95 | 0.97 | 0.96 | 0.00 | 0.00 |
| 836 | 188.5 | 14.483 | 0.95 | 0.97 | 0.96 | 0.00 | 0.00 |
| 876 | 192.3 | 14.503 | 0.95 | 0.97 | 0.96 | 0.00 | 0.00 |
| 915 | 205.8 | 14.515 | 0.94 | 0.97 | 0.96 | 0.00 | 0.00 |
| 955 | 222.8 | 14.546 | 0.94 | 0.97 | 0.96 | 0.00 | 0.00 |
| 995 | 240.8 | 14.564 | 0.93 | 0.97 | 0.95 | 0.00 | 0.00 |
| 1035 | 246.6 | 14.574 | 0.93 | 0.96 | 0.95 | 0.00 | 0.00 |
| 1074 | 254.5 | 14.576 | 0.92 | 0.96 | 0.94 | 0.00 | 0.00 |
| 1114 | 264.9 | 14.582 | 0.92 | 0.96 | 0.95 | 0.01 | 0.00 |
| 1154 | 273.5 | 14.600 | 0.93 | 0.96 | 0.95 | 0.00 | 0.00 |
| 1194 | 285.0 | 14.621 | 0.92 | 0.96 | 0.94 | 0.00 | 0.00 |
| 1234 | 292.7 | 14.627 | 0.92 | 0.96 | 0.94 | 0.00 | 0.00 |
| 1273 | 316.1 | 14.663 | 0.91 | 0.95 | 0.94 | 0.00 | 0.00 |
| 1313 | 306.1 | 14.634 | 0.92 | 0.95 | 0.94 | 0.00 | 0.00 |
| 1353 | 332.1 | 14.699 | 0.91 | 0.95 | 0.93 | 0.00 | 0.00 |
| 1393 | 344.9 | 14.694 | 0.89 | 0.94 | 0.92 | 0.00 | 0.00 |
| 1433 | 354.0 | 14.696 | 0.89 | 0.94 | 0.92 | 0.00 | 0.00 |
| 1472 | 364.4 | 14.713 | 0.89 | 0.95 | 0.93 | 0.00 | 0.00 |
| 1512 | 370.1 | 14.728 | 0.90 | 0.94 | 0.92 | 0.00 | 0.00 |
| 1552 | 381.6 | 14.766 | 0.89 | 0.94 | 0.92 | 0.00 | 0.00 |
| 1592 | 399.4 | 14.781 | 0.89 | 0.94 | 0.92 | 0.00 | 0.00 |
| 1631 | 407.0 | 14.781 | 0.88 | 0.94 | 0.92 | 0.01 | 0.00 |
| 1671 | 417.2 | 14.797 | 0.86 | 0.93 | 0.91 | 0.00 | 0.00 |
| 1711 | 439.4 | 14.838 | 0.85 | 0.93 | 0.90 | 0.01 | 0.00 |
| 1751 | 453.4 | 14.861 | 0.83 | 0.91 | 0.88 | 0.01 | 0.00 |
| 1791 | 451.0 | 14.852 | 0.85 | 0.93 | 0.90 | 0.01 | 0.00 |
| 1830 | 470.8 | 14.864 | 0.86 | 0.93 | 0.90 | 0.02 | 0.01 |
| 1870 | 468.4 | 14.858 | 0.85 | 0.93 | 0.90 | 0.01 | 0.00 |
| 1910 | 499.5 | 14.921 | 0.84 | 0.92 | 0.89 | 0.01 | 0.00 |
| 1950 | 507.3 | 14.910 | 0.84 | 0.92 | 0.89 | 0.01 | 0.00 |
| 1989 | 527.9 | 14.954 | 0.81 | 0.91 | 0.87 | 0.02 | 0.01 |
| 2029 | 538.6 | 14.977 | 0.83 | 0.91 | 0.88 | 0.02 | 0.01 |
| 2069 | 544.4 | 14.980 | 0.82 | 0.91 | 0.87 | 0.02 | 0.01 |
| 2109 | 560.1 | 15.012 | 0.79 | 0.89 | 0.85 | 0.01 | 0.00 |
| 2149 | 561.2 | 15.049 | 0.81 | 0.91 | 0.87 | 0.01 | 0.00 |
| 2188 | 567.3 | 15.024 | 0.82 | 0.91 | 0.88 | 0.01 | 0.00 |
| 2228 | 590.1 | 15.025 | 0.81 | 0.91 | 0.87 | 0.01 | 0.00 |
| 2268 | 592.7 | 15.040 | 0.80 | 0.90 | 0.87 | 0.01 | 0.00 |
| 2308 | 602.5 | 15.064 | 0.78 | 0.90 | 0.86 | 0.02 | 0.01 |
| 2347 | 627.5 | 15.084 | 0.77 | 0.89 | 0.85 | 0.02 | 0.01 |
| 2387 | 632.5 | 15.129 | 0.75 | 0.88 | 0.83 | 0.02 | 0.01 |
| 2427 | 655.6 | 15.138 | 0.76 | 0.89 | 0.84 | 0.01 | 0.00 |
| 2467 | 676.3 | 15.187 | 0.77 | 0.88 | 0.84 | 0.02 | 0.00 |
| 2507 | 673.0 | 15.198 | 0.71 | 0.87 | 0.81 | 0.05 | 0.02 |
| 2546 | 681.9 | 15.172 | 0.52 | 0.82 | 0.71 | 0.23 | 0.04 |
| 2586 | 686.7 | 15.241 | 0.41 | 0.76 | 0.63 | 0.62 | 0.19 |
| 2626 | 725.8 | 15.298 | 0.33 | 0.81 | 0.63 | 0.10 | 0.00 |
| 2666 | 728.0 | 15.287 | 0.32 | 0.74 | 0.58 | 0.09 | 0.02 |
| 2705 | 767.8 | 15.392 | 0.29 | 0.75 | 0.58 | 0.30 | 0.06 |
| 2745 | 765.5 | 15.404 | 0.20 | 0.73 | 0.53 | 0.79 | 0.17 |
| 2785 | 784.3 | 15.471 | 0.10 | 0.61 | 0.42 | 0.81 | 0.22 |
| 2825 | 836.4 | 15.715 | 0.08 | 0.63 | 0.42 | 2.55 | 0.04 |
| 2865 | 866.6 | 15.811 | 0.08 | 0.67 | 0.45 | 8.41 | 0.06 |
| 2904 | 899.4 | 15.982 | 0.03 | 0.46 | 0.30 | 12.20 | 0.21 |
| 2944 | 910.9 | 15.948 | 0.02 | 0.44 | 0.28 | 16.31 | 0.45 |
| 2984 | 933.4 | 16.016 | 0.04 | 0.34 | 0.22 | 14.36 | 0.38 |
| 3024 | 945.0 | 15.970 | 0.03 | 0.36 | 0.24 | 12.29 | 0.07 |
| 3064 | 938.2 | 15.988 | 0.03 | 0.33 | 0.22 | 13.85 | 0.07 |
| 3103 | 971.0 | 16.070 | 0.03 | 0.38 | 0.25 | 12.38 | 0.06 |
| 3143 | 988.5 | 16.166 | 0.04 | 0.33 | 0.22 | 15.27 | 0.05 |
| 3183 | 987.0 | 16.088 | 0.07 | 0.35 | 0.24 | 20.54 | 0.10 |
| 3223 | 1019.1 | 16.325 | 0.02 | 0.31 | 0.20 | 20.47 | 0.06 |
| 3262 | 1026.3 | 16.375 | 0.02 | 0.35 | 0.23 | 21.18 | 0.05 |
| 3302 | 1024.4 | 16.360 | 0.00 | 0.44 | 0.28 | 22.92 | 0.11 |
| 3342 | 1071.6 | 16.358 | 0.04 | 0.67 | 0.43 | 21.81 | 0.37 |
| 3382 | 1094.3 | 16.379 | 0.03 | 0.67 | 0.43 | 24.54 | 0.38 |
| 3422 | 1096.0 | 16.401 | 0.02 | 0.58 | 0.37 | 21.39 | 0.33 |
| 3461 | 1152.0 | 16.555 | 0.03 | 0.46 | 0.30 | 21.87 | 0.41 |
| 3501 | 1126.3 | 16.559 | 0.02 | 0.55 | 0.35 | 16.64 | 0.29 |
| 3541 | 1142.9 | 16.472 | 0.03 | 0.51 | 0.33 | 20.68 | 0.65 |
| 3581 | 1154.9 | 16.493 | 0.04 | 0.59 | 0.39 | 22.85 | 0.57 |
| 3620 | 1163.6 | 16.410 | 0.03 | 0.63 | 0.41 | 24.10 | 0.52 |
| 3660 | 1208.7 | 16.692 | 0.04 | 0.37 | 0.25 | 21.63 | 0.83 |
| 3700 | 1252.0 | 16.689 | 0.04 | 0.26 | 0.18 | 22.78 | 2.28 |
| 3740 | 1309.9 | 16.863 | 0.06 | 0.20 | 0.14 | 21.99 | 2.80 |
| 3780 | 1365.0 | 16.955 | 0.03 | 0.16 | 0.11 | 25.25 | 2.86 |
| 3819 | 1419.3 | 17.157 | 0.04 | 0.13 | 0.10 | 35.90 | 3.74 |

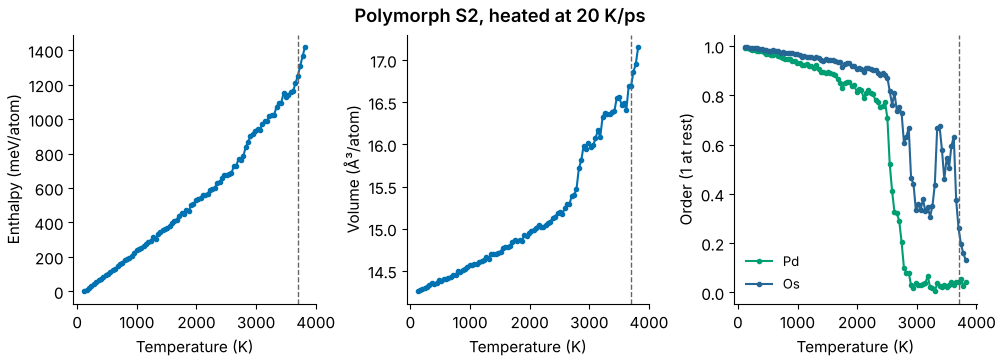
The enthalpy (from the first point), volume and each element's order as polymorph S2 is heated at 20 K/ps in the learned potential. The dashed line, at 3700 K, is where the order's mean over the atoms falls under 0.25 for good.

Heated at 20 K/ps, the crystal lost its order at about 3700 K and flowed from there. A perfect crystal with no surface superheats at this rate, so it would melt below where it flowed.

Another run, with the order's mean over the atoms, and the least move among the elements:

| T (K) | Enthalpy (meV/atom) | V (Å³/atom) | Mean order | Move |
| --- | --- | --- | --- | --- |
| 120 | 0.0 | 14.264 | 1.00 | 0.00 |
| 160 | 9.7 | 14.283 | 0.99 | 0.00 |
| 199 | 19.5 | 14.283 | 0.99 | 0.00 |
| 239 | 30.7 | 14.292 | 0.99 | 0.00 |
| 279 | 41.3 | 14.319 | 0.99 | 0.00 |
| 319 | 51.2 | 14.322 | 0.99 | 0.00 |
| 358 | 63.0 | 14.338 | 0.98 | 0.00 |
| 398 | 72.3 | 14.358 | 0.98 | 0.00 |
| 438 | 84.1 | 14.374 | 0.98 | 0.00 |
| 478 | 93.8 | 14.377 | 0.98 | 0.00 |
| 518 | 103.2 | 14.380 | 0.98 | 0.00 |
| 557 | 111.9 | 14.400 | 0.97 | 0.00 |
| 597 | 126.6 | 14.411 | 0.97 | 0.00 |
| 637 | 134.3 | 14.417 | 0.97 | 0.00 |
| 677 | 142.6 | 14.424 | 0.97 | 0.00 |
| 716 | 161.3 | 14.453 | 0.97 | 0.00 |
| 756 | 171.3 | 14.481 | 0.96 | 0.00 |
| 796 | 175.0 | 14.475 | 0.96 | 0.00 |
| 836 | 188.8 | 14.497 | 0.96 | 0.00 |
| 876 | 202.6 | 14.509 | 0.96 | 0.00 |
| 915 | 206.3 | 14.520 | 0.96 | 0.00 |
| 955 | 220.7 | 14.544 | 0.95 | 0.00 |
| 995 | 233.2 | 14.554 | 0.95 | 0.00 |
| 1035 | 250.6 | 14.583 | 0.95 | 0.00 |
| 1074 | 249.9 | 14.579 | 0.95 | 0.00 |
| 1114 | 265.7 | 14.588 | 0.94 | 0.00 |
| 1154 | 270.9 | 14.602 | 0.94 | 0.00 |
| 1194 | 280.4 | 14.621 | 0.94 | 0.00 |
| 1234 | 298.0 | 14.657 | 0.94 | 0.00 |
| 1273 | 311.2 | 14.640 | 0.93 | 0.00 |
| 1313 | 318.1 | 14.660 | 0.93 | 0.00 |
| 1353 | 331.0 | 14.685 | 0.93 | 0.00 |
| 1393 | 334.6 | 14.678 | 0.93 | 0.00 |
| 1433 | 349.3 | 14.669 | 0.93 | 0.00 |
| 1472 | 373.8 | 14.710 | 0.92 | 0.00 |
| 1512 | 380.9 | 14.729 | 0.93 | 0.00 |
| 1552 | 388.5 | 14.750 | 0.92 | 0.00 |
| 1592 | 393.2 | 14.766 | 0.92 | 0.00 |
| 1631 | 414.5 | 14.802 | 0.91 | 0.00 |
| 1671 | 433.7 | 14.843 | 0.90 | 0.00 |
| 1711 | 430.6 | 14.839 | 0.91 | 0.00 |
| 1751 | 448.1 | 14.845 | 0.89 | 0.01 |
| 1791 | 470.0 | 14.889 | 0.88 | 0.00 |
| 1830 | 480.8 | 14.888 | 0.88 | 0.00 |
| 1870 | 480.2 | 14.872 | 0.89 | 0.00 |
| 1910 | 501.0 | 14.918 | 0.89 | 0.00 |
| 1950 | 498.7 | 14.926 | 0.89 | 0.00 |
| 1989 | 521.6 | 14.949 | 0.87 | 0.01 |
| 2029 | 519.4 | 14.953 | 0.88 | 0.00 |
| 2069 | 538.6 | 14.998 | 0.87 | 0.00 |
| 2109 | 545.1 | 15.005 | 0.87 | 0.00 |
| 2149 | 564.8 | 14.989 | 0.87 | 0.00 |
| 2188 | 573.3 | 15.048 | 0.86 | 0.01 |
| 2228 | 587.9 | 15.053 | 0.86 | 0.00 |
| 2268 | 580.3 | 15.044 | 0.86 | 0.00 |
| 2308 | 615.6 | 15.106 | 0.85 | 0.00 |
| 2347 | 629.1 | 15.118 | 0.86 | 0.01 |
| 2387 | 646.8 | 15.151 | 0.84 | 0.01 |
| 2427 | 648.7 | 15.176 | 0.81 | 0.02 |
| 2467 | 649.0 | 15.129 | 0.84 | 0.01 |
| 2507 | 688.4 | 15.206 | 0.84 | 0.01 |
| 2546 | 697.9 | 15.262 | 0.81 | 0.01 |
| 2586 | 717.2 | 15.324 | 0.79 | 0.00 |
| 2626 | 716.0 | 15.272 | 0.81 | 0.01 |
| 2666 | 730.7 | 15.287 | 0.82 | 0.01 |
| 2705 | 746.1 | 15.343 | 0.81 | 0.01 |
| 2745 | 779.9 | 15.409 | 0.80 | 0.00 |
| 2785 | 799.6 | 15.414 | 0.78 | 0.01 |
| 2825 | 821.7 | 15.548 | 0.67 | 0.04 |
| 2865 | 867.9 | 15.840 | 0.47 | 0.13 |
| 2904 | 897.7 | 15.967 | 0.29 | 0.19 |
| 2944 | 905.4 | 16.008 | 0.34 | 0.04 |
| 2984 | 967.7 | 16.111 | 0.37 | 0.05 |
| 3024 | 939.1 | 16.132 | 0.34 | 0.01 |
| 3064 | 956.8 | 16.097 | 0.34 | 0.02 |
| 3103 | 972.3 | 16.218 | 0.32 | 0.01 |
| 3143 | 990.3 | 16.167 | 0.24 | 0.10 |
| 3183 | 998.9 | 16.267 | 0.18 | 0.21 |
| 3223 | 1027.7 | 16.292 | 0.14 | 0.35 |
| 3262 | 1010.5 | 16.164 | 0.15 | 0.50 |
| 3302 | 1028.7 | 16.242 | 0.15 | 0.36 |
| 3342 | 1072.3 | 16.397 | 0.13 | 0.14 |
| 3382 | 1086.6 | 16.496 | 0.12 | 0.11 |
| 3422 | 1072.0 | 16.369 | 0.16 | 0.07 |
| 3461 | 1125.5 | 16.531 | 0.15 | 0.05 |
| 3501 | 1114.7 | 16.501 | 0.14 | 0.20 |
| 3541 | 1093.9 | 16.375 | 0.14 | 0.25 |
| 3581 | 1140.8 | 16.483 | 0.13 | 0.36 |
| 3620 | 1142.5 | 16.519 | 0.13 | 0.55 |
| 3660 | 1198.7 | 16.554 | 0.14 | 0.45 |
| 3700 | 1279.7 | 16.751 | 0.13 | 0.60 |
| 3740 | 1321.2 | 16.832 | 0.12 | 1.81 |
| 3780 | 1343.4 | 16.880 | 0.15 | 2.76 |
| 3819 | 1398.1 | 17.051 | 0.15 | 4.15 |

Another run, with the order's mean over the atoms, and the least move among the elements:

| T (K) | Enthalpy (meV/atom) | V (Å³/atom) | Mean order | Move |
| --- | --- | --- | --- | --- |
| 120 | 0.0 | 14.261 | 0.99 | 0.00 |
| 160 | 9.6 | 14.270 | 0.99 | 0.00 |
| 199 | 18.8 | 14.290 | 0.99 | 0.00 |
| 239 | 29.4 | 14.294 | 0.99 | 0.00 |
| 279 | 39.4 | 14.310 | 0.99 | 0.00 |
| 319 | 51.1 | 14.321 | 0.99 | 0.00 |
| 358 | 60.3 | 14.343 | 0.98 | 0.00 |
| 398 | 73.7 | 14.350 | 0.98 | 0.00 |
| 438 | 83.7 | 14.378 | 0.98 | 0.00 |
| 478 | 93.1 | 14.371 | 0.98 | 0.00 |
| 518 | 105.2 | 14.398 | 0.98 | 0.00 |
| 557 | 114.3 | 14.406 | 0.98 | 0.00 |
| 597 | 126.4 | 14.430 | 0.97 | 0.00 |
| 637 | 132.2 | 14.419 | 0.97 | 0.00 |
| 677 | 150.8 | 14.439 | 0.96 | 0.00 |
| 716 | 155.8 | 14.457 | 0.96 | 0.00 |
| 756 | 171.5 | 14.476 | 0.96 | 0.00 |
| 796 | 185.2 | 14.491 | 0.95 | 0.00 |
| 836 | 188.7 | 14.489 | 0.96 | 0.00 |
| 876 | 205.1 | 14.505 | 0.95 | 0.00 |
| 915 | 213.8 | 14.527 | 0.95 | 0.00 |
| 955 | 227.7 | 14.542 | 0.95 | 0.00 |
| 995 | 236.4 | 14.547 | 0.95 | 0.00 |
| 1035 | 245.0 | 14.579 | 0.95 | 0.00 |
| 1074 | 264.6 | 14.597 | 0.94 | 0.00 |
| 1114 | 266.1 | 14.591 | 0.94 | 0.00 |
| 1154 | 279.4 | 14.606 | 0.94 | 0.00 |
| 1194 | 282.8 | 14.601 | 0.94 | 0.00 |
| 1234 | 297.0 | 14.639 | 0.94 | 0.00 |
| 1273 | 305.7 | 14.646 | 0.94 | 0.00 |
| 1313 | 310.1 | 14.649 | 0.93 | 0.00 |
| 1353 | 332.5 | 14.686 | 0.93 | 0.00 |
| 1393 | 351.1 | 14.699 | 0.92 | 0.00 |
| 1433 | 354.2 | 14.713 | 0.92 | 0.00 |
| 1472 | 354.7 | 14.711 | 0.92 | 0.00 |
| 1512 | 369.9 | 14.717 | 0.92 | 0.00 |
| 1552 | 385.7 | 14.729 | 0.92 | 0.00 |
| 1592 | 390.2 | 14.798 | 0.92 | 0.00 |
| 1631 | 406.6 | 14.768 | 0.92 | 0.00 |
| 1671 | 416.6 | 14.799 | 0.92 | 0.00 |
| 1711 | 435.5 | 14.808 | 0.90 | 0.01 |
| 1751 | 445.4 | 14.839 | 0.91 | 0.00 |
| 1791 | 454.2 | 14.854 | 0.90 | 0.00 |
| 1830 | 475.4 | 14.854 | 0.91 | 0.00 |
| 1870 | 478.4 | 14.892 | 0.89 | 0.00 |
| 1910 | 484.8 | 14.904 | 0.88 | 0.00 |
| 1950 | 506.0 | 14.947 | 0.89 | 0.00 |
| 1989 | 511.6 | 14.918 | 0.88 | 0.00 |
| 2029 | 514.2 | 14.926 | 0.90 | 0.00 |
| 2069 | 546.1 | 14.961 | 0.89 | 0.00 |
| 2109 | 554.3 | 15.007 | 0.87 | 0.00 |
| 2149 | 569.6 | 15.036 | 0.86 | 0.01 |
| 2188 | 579.9 | 15.047 | 0.87 | 0.00 |
| 2228 | 591.4 | 15.042 | 0.87 | 0.00 |
| 2268 | 602.1 | 15.085 | 0.86 | 0.01 |
| 2308 | 616.4 | 15.107 | 0.83 | 0.00 |
| 2347 | 619.8 | 15.119 | 0.81 | 0.01 |
| 2387 | 646.2 | 15.162 | 0.74 | 0.07 |
| 2427 | 657.1 | 15.179 | 0.48 | 0.43 |
| 2467 | 656.9 | 15.179 | 0.51 | 0.08 |
| 2507 | 679.9 | 15.222 | 0.49 | 0.01 |
| 2546 | 702.4 | 15.243 | 0.45 | 0.00 |
| 2586 | 708.8 | 15.281 | 0.32 | 0.10 |
| 2626 | 728.9 | 15.328 | 0.34 | 0.08 |
| 2666 | 726.6 | 15.326 | 0.33 | 0.00 |
| 2705 | 788.9 | 15.579 | 0.27 | 0.02 |
| 2745 | 822.8 | 15.810 | 0.21 | 0.09 |
| 2785 | 856.5 | 15.893 | 0.18 | 0.13 |
| 2825 | 870.0 | 15.890 | 0.15 | 0.21 |
| 2865 | 884.5 | 15.908 | 0.15 | 0.05 |
| 2904 | 891.7 | 15.892 | 0.15 | 0.07 |
| 2944 | 893.1 | 15.882 | 0.18 | 0.13 |
| 2984 | 896.7 | 15.890 | 0.22 | 0.08 |
| 3024 | 936.2 | 15.989 | 0.22 | 0.10 |
| 3064 | 972.5 | 16.128 | 0.18 | 0.02 |
| 3103 | 952.6 | 16.107 | 0.17 | 0.02 |
| 3143 | 983.5 | 16.152 | 0.27 | 0.08 |
| 3183 | 1003.3 | 16.135 | 0.26 | 0.12 |
| 3223 | 1006.2 | 16.112 | 0.24 | 0.03 |
| 3262 | 1012.1 | 16.188 | 0.26 | 0.05 |
| 3302 | 1029.9 | 16.222 | 0.31 | 0.07 |
| 3342 | 1049.0 | 16.270 | 0.28 | 0.06 |
| 3382 | 1096.3 | 16.492 | 0.27 | 0.20 |
| 3422 | 1104.3 | 16.487 | 0.26 | 0.21 |
| 3461 | 1119.4 | 16.470 | 0.31 | 0.16 |
| 3501 | 1139.1 | 16.445 | 0.23 | 0.66 |
| 3541 | 1159.7 | 16.550 | 0.17 | 1.31 |
| 3581 | 1195.1 | 16.594 | 0.16 | 1.25 |
| 3620 | 1256.3 | 16.728 | 0.18 | 1.23 |
| 3660 | 1318.6 | 16.857 | 0.19 | 2.13 |
| 3700 | 1353.7 | 17.054 | 0.16 | 2.94 |
| 3740 | 1394.1 | 17.115 | 0.18 | 4.45 |
| 3780 | 1380.5 | 17.042 | 0.19 | 4.77 |
| 3819 | 1452.4 | 17.149 | 0.23 | 5.57 |

Read in the same way, the runs give:

| Run | Order lost (K) | Flows (K) |
| --- | --- | --- |
| 1 | 3700 | 3700 |
| 2 | 3143 | 3740 |
| 3 | 3501 | 3660 |

Over 3 independent heating runs the order was lost at 3448 ± 163 K. That error is the runs' scatter, and leaves out the potential's own. It is the standard error of the mean, or half the step between rows if that is larger.

### The crystal beside its own melt

A second copy of the box was melted, and cooled to 2630 K. That melt and the crystal were each followed there for 8 ps at zero pressure. The enthalpy is from the crystal at rest. Errors are from five blocks, and are doubled, since blocks so short are correlated.

|  | Enthalpy (meV/atom) | V (Å³/atom) |
| --- | --- | --- |
| Crystal | 825.6 ± 17.2 | 15.674 ± 0.123 |
| Melt | 1192.9 ± 12.1 | 16.417 ± 0.036 |

So the heat of melting at that temperature is 1192.9 − 825.6 = 367 ± 21 meV per atom, and the volume changes by 16.417/15.674 − 1 = 5%. A melt that is thick at that temperature may not have had time to settle, which those errors leave out.

A surface takes away the barrier to melting, so such a melt was stacked on a slab of the crystal 73.1 Å thick, cut across the c axis where that leaves the least dipole. That gave 1440 atoms, 113.4 Å long, with two interfaces of 201 Å². Copies settled for 4 ps at each temperature and then ran for 40 ps at zero pressure. Melting takes up heat and freezing gives it out, so the enthalpy shows which side grows. The table has it in meV per atom, from the mean of each run's first three values.

| Time (ps) | 2090 K | 2360 K | 2620 K | 2880 K | 3140 K | 3400 K |
| --- | --- | --- | --- | --- | --- | --- |
| 1 | 0.8 | 2.2 | 5.6 | -1.7 | -9.7 | -7.6 |
| 3 | -1.9 | -1.7 | -11.2 | 0.5 | -0.3 | 3.9 |
| 5 | 1.1 | -0.6 | 5.6 | 1.3 | 9.9 | 3.7 |
| 7 | -0.2 | 6.2 | 9.3 | 5.2 | 4.2 | -11.8 |
| 9 | -8.3 | -6.7 | 10.1 | -3.7 | 2.1 | 17.4 |
| 11 | -9.2 | -5.7 | -0.3 | 8.3 | -6.4 | 24.5 |
| 13 | -11.0 | 2.0 | -2.7 | -11.3 | -8.1 | 28.6 |
| 15 | -2.5 | 1.2 | -3.0 | -12.1 | -12.3 | 30.5 |
| 17 | -12.4 | -11.9 | -1.4 | -9.5 | 0.7 | 17.6 |
| 19 | -1.2 | -5.1 | -0.8 | 3.7 | 10.5 | 3.1 |
| 21 | -7.2 | 0.3 | 11.5 | 10.1 | 18.4 | 34.7 |
| 23 | -17.6 | 6.2 | 10.6 | 13.0 | 5.7 | 40.4 |
| 25 | -13.5 | 4.9 | 39.4 | 10.3 | 7.6 | 15.6 |
| 27 | -18.3 | 5.9 | 42.7 | -8.9 | -7.3 | 13.4 |
| 29 | -19.9 | 3.2 | 49.0 | -4.7 | -4.3 | 16.7 |
| 31 | -15.0 | 1.9 | 37.3 | 0.0 | 5.0 | 24.2 |
| 33 | -17.4 | -1.5 | 39.6 | -4.5 | -7.1 | 20.7 |
| 35 | -25.7 | -1.8 | 54.5 | 7.6 | 2.2 | 19.0 |
| 37 | -51.9 | -9.7 | 51.4 | 14.4 | -4.8 | 32.9 |
| 39 | -40.4 | -2.0 | 43.7 | 0.6 | -1.2 | 24.2 |

The mean of the last three values, over the heat of melting of 367 meV per atom, is the run's rise, which is about the share of the box that melted between those times. It misses what melted sooner, so it can be small in a hot run whose slab has gone. Its error is from the scatter between successive values, taken 1.6 times since they are correlated. The table also gives the share of each element's atoms in the slab that ended within 1.5 Å of where they began, and the share of the melt's atoms within 0.7 Å of the crystal's lattice, carried on beyond its faces, at the start and at the end. A run melts if its rise is over 6% and over twice its error. If instead no element kept 30% of its places, its slab counts as gone, by melting while it settled, provided that a colder run melted. Otherwise it has only left its places, as sliding would do too. It grows if half the melt ends on the lattice, or if the enthalpy fell by 6% and the share on the lattice rose by 10 points, since a cold melt also gives out heat by relaxing.

| T (K) | Rise (%) | Pd kept (%) | Os kept (%) | Melt on the lattice (%) | Verdict |
| --- | --- | --- | --- | --- | --- |
| 2090 | -11 ± 2 | 66 | 100 | 6 to 5 | steady |
| 2360 | -1 ± 2 | 47 | 100 | 5 to 7 | steady |
| 2620 | 14 ± 3 | 3 | 50 | 10 to 5 | melts |
| 2880 | 2 ± 2 | 0 | 0 | 6 to 6 | slab gone |
| 3140 | 0 ± 2 | 1 | 0 | 8 to 7 | slab gone |
| 3400 | 7 ± 3 | 0 | 0 | 6 to 6 | slab gone |

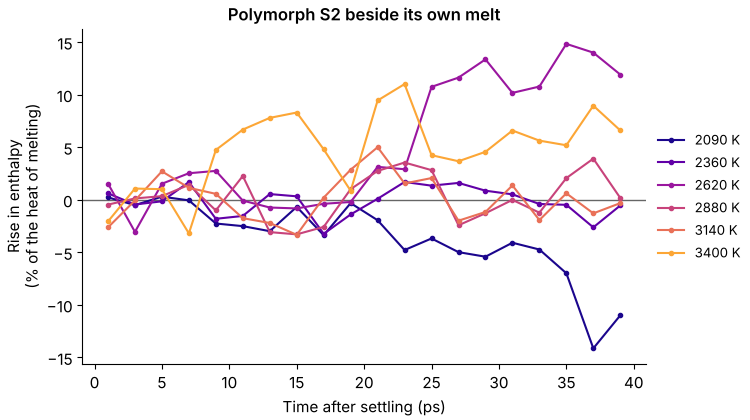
The enthalpy of a box of polymorph S2 and its melt against time, at 6 temperatures, from each run's start and as a share of the heat of melting. A rising line is melting, and a falling one is growth or a relaxing melt. A level line is a slab that neither melts nor grows, or one that has already gone. At 2880, 3140 and 3400 K the slab had gone, but any rise from the run's start to its end is too small or too uncertain to show by itself that it melted.

Beside its own melt it melted from 2620 K, and at 2360 K did not clearly melt in 40 ps. It was never seen to grow, so the melting point may be well below 2620 K, and below runs in which the slab stood. A complex crystal grows far more slowly than it melts, and a slab this thin can melt a little below the bulk. This is melting to a liquid of the same composition, and a real sample may first split into other compounds, which takes longer than any of these runs.

### Runs at fixed temperatures

Independent runs began from the crystal at rest. Each settled for 10 ps and was measured for 20 ps at zero pressure, and then ran for 20 ps in its mean cell with a weak thermostat, so that the vibrations are undisturbed. The temperatures were chosen from the runs above. The enthalpy is measured from the crystal at rest, and errors are from five blocks.

| T set (K) | T found (K) | Enthalpy (meV/atom) | V (Å³/atom) | a (Å) | b (Å) | c (Å) | α (°) | β (°) | γ (°) |
| --- | --- | --- | --- | --- | --- | --- | --- | --- | --- |
| 300 | 297 | 77.5 ± 0.6 | 14.320 ± 0.002 | 2.740 ± 0.001 | 2.740 ± 0.001 | 35.291 ± 0.003 | 89.99 ± 0.02 | 92.23 ± 0.01 | 120.03 ± 0.02 |
| 825 | 829 | 219.2 ± 2.5 | 14.494 ± 0.005 | 2.748 ± 0.001 | 2.748 ± 0.001 | 35.487 ± 0.009 | 89.98 ± 0.03 | 92.24 ± 0.04 | 119.99 ± 0.02 |
| 1350 | 1350 | 362.2 ± 2.4 | 14.673 ± 0.005 | 2.757 ± 0.001 | 2.758 ± 0.001 | 35.693 ± 0.011 | 90.01 ± 0.04 | 92.24 ± 0.06 | 120.01 ± 0.02 |
| 1875 | 1841 | 503.3 ± 4.0 | 14.867 ± 0.009 | 2.768 ± 0.001 | 2.766 ± 0.001 | 35.918 ± 0.027 | 89.76 ± 0.12 | 92.35 ± 0.12 | 120.02 ± 0.02 |
| 2400 | 2418 | 686.6 ± 6.5 | 15.182 ± 0.013 | 2.779 ± 0.002 | 2.778 ± 0.001 | 36.672 ± 0.063 | 88.03 ± 0.13 | 97.31 ± 0.56 | 120.04 ± 0.02 |

A run that is still changing shows a drift. These are successive tenths of each measured stretch, as the enthalpy in meV per atom and V in Å³ per atom.

| Tenth | 300 K | 825 K | 1350 K | 1875 K | 2400 K |
| --- | --- | --- | --- | --- | --- |
| 1 | 79.4, 14.320 | 223.1, 14.501 | 369.4, 14.685 | 490.3, 14.853 | 669.2, 15.136 |
| 2 | 79.4, 14.319 | 216.4, 14.502 | 350.4, 14.646 | 504.3, 14.865 | 683.8, 15.205 |
| 3 | 77.3, 14.326 | 211.7, 14.485 | 359.8, 14.669 | 505.0, 14.901 | 693.3, 15.189 |
| 4 | 76.5, 14.325 | 214.0, 14.472 | 353.4, 14.676 | 518.8, 14.901 | 659.7, 15.108 |
| 5 | 78.5, 14.325 | 219.3, 14.491 | 377.9, 14.705 | 506.0, 14.859 | 710.9, 15.218 |
| 6 | 78.1, 14.315 | 221.6, 14.500 | 363.7, 14.674 | 475.4, 14.838 | 712.9, 15.236 |
| 7 | 77.6, 14.310 | 228.5, 14.508 | 364.6, 14.655 | 504.3, 14.848 | 686.6, 15.229 |
| 8 | 75.9, 14.319 | 226.2, 14.500 | 359.5, 14.667 | 510.7, 14.890 | 683.6, 15.161 |
| 9 | 77.0, 14.322 | 215.0, 14.494 | 360.4, 14.671 | 517.9, 14.862 | 690.9, 15.173 |
| 10 | 75.8, 14.323 | 216.2, 14.488 | 363.3, 14.680 | 500.0, 14.858 | 675.3, 15.162 |

Straight lines were put through the runs at 300, 825, 1350 and 1875 K. They take the two coldest runs, and further ones for as long as the framework stands, no element diffuses and the relaxed frame stays within 3 meV per atom of the coldest's (below). A line's slope is Σ (T − T̄) y / Σ (T − T̄)², where T is the temperature found and Σ (T − T̄)² = 1328109 K². With y = ln V, the volume's expansion is 32.115/1328109 = 24 ± 1 × 10⁻⁶/K. The same for a, b and c gives 7 ± 1, 6 ± 1 and 11 ± 1 × 10⁻⁶/K. With y the enthalpy in meV, the heat capacity is 365928/1328109 = 0.2755 meV/K per atom, or 3.20 ± 0.04 k. The errors are from the blocks' errors, or from the points' scatter about the line where that is larger. These are means over that range with classical nuclei, and a classical harmonic crystal has exactly 3 k.

### Whether it survives

The last frame of each run was relaxed at 0 K, cell and all. A crystal that only vibrated returns to its starting energy, one that gathered defects ends above it, and an end below it is a lower structure or distortion that this box can hold. The framework counts as standing if the order's mean over the atoms is over 0.2 and some element's is over 0.3.

| T (K) | Pd order | Os order | Mean order | Relaxed energy (meV/atom) | Relaxed V (Å³/atom) | Atoms off their sites |
| --- | --- | --- | --- | --- | --- | --- |
| 300 | 0.98 | 0.99 | 0.99 | 0.0 | 14.230 | 0 |
| 825 | 0.95 | 0.97 | 0.96 | 0.0 | 14.229 | 0 |
| 1350 | 0.90 | 0.95 | 0.93 | 0.0 | 14.230 | 0 |
| 1875 | 0.87 | 0.93 | 0.91 | 0.0 | 14.230 | 0 |
| 2400 | 0.21 | 0.52 | 0.40 | 3.9 | 14.241 | 180 Pd, 60 Os |

The framework stood for 50 ps at 300, 825, 1350, 1875 and 2400 K. Relaxed at 0 K, the last frame from 300, 825, 1350 and 1875 K returned to the starting structure. That from 2400 K ended 3.9 meV per atom above the starting structure, with 240 atoms more than 0.7 Å from any starting site of their element. Pd changed place at 2400 K without travelling far, whether by hops, by groups that turn or by a part that slid.

### Thermal motion

The atoms' paths were followed over the last 40 ps of each run.

The mean squared displacement of Pd, in Å²:

| Time (ps) | 300 K | 825 K | 1350 K | 1875 K | 2400 K |
| --- | --- | --- | --- | --- | --- |
| 0.05 | 0.015 | 0.042 | 0.067 | 0.091 | 0.124 |
| 0.10 | 0.034 | 0.096 | 0.160 | 0.222 | 0.317 |
| 0.15 | 0.034 | 0.100 | 0.177 | 0.261 | 0.415 |
| 0.26 | 0.026 | 0.078 | 0.145 | 0.235 | 0.460 |
| 0.46 | 0.026 | 0.083 | 0.150 | 0.234 | 0.482 |
| 0.77 | 0.030 | 0.087 | 0.157 | 0.241 | 0.510 |
| 1.33 | 0.026 | 0.077 | 0.136 | 0.224 | 0.580 |
| 2.29 | 0.028 | 0.081 | 0.152 | 0.235 | 0.624 |
| 3.98 | 0.026 | 0.079 | 0.148 | 0.231 | 0.806 |
| 6.02 | 0.029 | 0.080 | 0.142 | 0.228 | 1.063 |
| 8.01 | 0.024 | 0.083 | 0.147 | 0.232 | 1.278 |
| 10.00 | 0.027 | 0.075 | 0.143 | 0.236 | 1.561 |
| 11.98 | 0.025 | 0.080 | 0.146 | 0.233 | 1.779 |
| 13.97 | 0.029 | 0.078 | 0.143 | 0.234 | 2.162 |
| 16.01 | 0.027 | 0.081 | 0.148 | 0.219 | 2.362 |

The mean squared displacement of Os, in Å²:

| Time (ps) | 300 K | 825 K | 1350 K | 1875 K | 2400 K |
| --- | --- | --- | --- | --- | --- |
| 0.05 | 0.008 | 0.023 | 0.037 | 0.052 | 0.069 |
| 0.10 | 0.017 | 0.048 | 0.081 | 0.116 | 0.160 |
| 0.15 | 0.013 | 0.039 | 0.068 | 0.105 | 0.157 |
| 0.26 | 0.010 | 0.029 | 0.049 | 0.072 | 0.111 |
| 0.46 | 0.011 | 0.033 | 0.056 | 0.087 | 0.132 |
| 0.77 | 0.011 | 0.034 | 0.059 | 0.092 | 0.137 |
| 1.33 | 0.011 | 0.031 | 0.054 | 0.086 | 0.140 |
| 2.29 | 0.011 | 0.035 | 0.058 | 0.087 | 0.136 |
| 3.98 | 0.011 | 0.033 | 0.058 | 0.086 | 0.152 |
| 6.02 | 0.011 | 0.034 | 0.057 | 0.085 | 0.167 |
| 8.01 | 0.011 | 0.034 | 0.058 | 0.087 | 0.164 |
| 10.00 | 0.011 | 0.032 | 0.058 | 0.092 | 0.163 |
| 11.98 | 0.011 | 0.036 | 0.056 | 0.089 | 0.168 |
| 13.97 | 0.012 | 0.033 | 0.057 | 0.088 | 0.178 |
| 16.01 | 0.011 | 0.033 | 0.056 | 0.086 | 0.168 |

U is the variance of an atom's position along one direction, for the atoms that kept to one site, with their mean position over each picosecond within 1 Å of it, and B = 8π²U is the thermal factor that diffraction would measure. Their errors are from the scatter among copies of one site, and from how far the run was off its temperature, and are doubled, since the copies don't move independently. The counts and the furthest move compare an atom's mean position in the last picosecond with that in the first, so they leave out vibration and fast turning. D is a sixth of the slope of the mean squared displacement, between a tenth and four tenths of the run. It is resolved if it's over three times its error, from resampling the atoms, and ten atoms went beyond 2 Å, or if it's over twice its error and five went beyond 6 Å. The element then diffuses if two went beyond 6 Å, and otherwise D is an upper limit. Short of that, it changes place if any atom went beyond 2 Å, and strays if over a quarter of its atoms didn't keep to one site. Otherwise it vibrates, off its site if half its atoms ended over 0.5 Å from any.

| T (K) | Element | Atoms | Kept one site | Median from a site (Å) | U (Å²) | B (Å²) | Over 2 Å | Over 6 Å | Furthest (Å) | D (cm²/s) | Verdict |
| --- | --- | --- | --- | --- | --- | --- | --- | --- | --- | --- | --- |
| 300 | Pd | 180 | 180 | 0.02 | 0.0045 ± 0.0001 | 0.35 ± 0.01 | 0 | 0 | 0.0 | not resolved | vibrates |
| 300 | Os | 300 | 300 | 0.01 | 0.0018 ± 0.0001 | 0.15 ± 0.01 | 0 | 0 | 0.0 | not resolved | vibrates |
| 825 | Pd | 180 | 180 | 0.04 | 0.0133 ± 0.0002 | 1.05 ± 0.01 | 0 | 0 | 0.1 | not resolved | vibrates |
| 825 | Os | 300 | 300 | 0.02 | 0.0056 ± 0.0001 | 0.44 ± 0.01 | 0 | 0 | 0.1 | not resolved | vibrates |
| 1350 | Pd | 180 | 180 | 0.05 | 0.0241 ± 0.0001 | 1.90 ± 0.01 | 0 | 0 | 0.2 | not resolved | vibrates |
| 1350 | Os | 300 | 300 | 0.03 | 0.0094 ± 0.0001 | 0.75 ± 0.01 | 0 | 0 | 0.1 | not resolved | vibrates |
| 1875 | Pd | 180 | 180 | 0.08 | 0.0379 ± 0.0014 | 2.99 ± 0.11 | 0 | 0 | 0.3 | not resolved | vibrates |
| 1875 | Os | 300 | 300 | 0.05 | 0.0144 ± 0.0005 | 1.13 ± 0.04 | 0 | 0 | 0.2 | not resolved | vibrates |
| 2400 | Pd | 180 | 0 | 1.03 | none | none | 30 | 0 | 3.3 | at most 2.19e-6 ± 1.87e-7 | changes place |
| 2400 | Os | 300 | 180 | 0.52 | 0.0204 ± 0.0003 | 1.61 ± 0.03 | 0 | 0 | 0.3 | not resolved | strays |

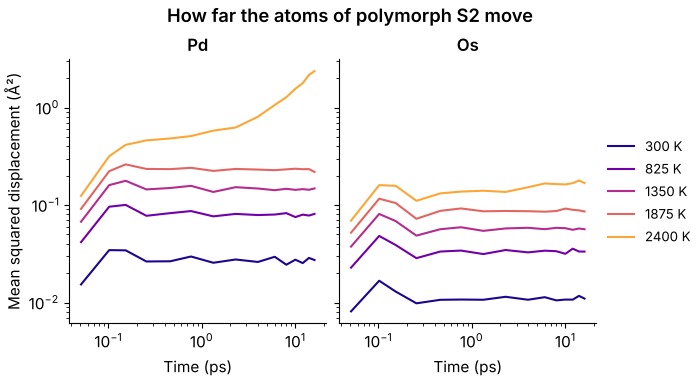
Each element's mean squared displacement against time in polymorph S2, with no defects put in. A level line is bounded motion, such as vibration or a group's turning, and one that keeps rising is hopping, diffusion or the sliding of layers or chains.

### Radial distributions

g(r) is the density of one element's atoms at a distance r from another's, over their mean density. It was gathered in the mean cell in steps of 0.05 Å, and is printed in steps of 0.1 Å from the first that isn't empty.

At 300 K:

| r (Å) | Pd–Pd | Pd–Os | Os–Os |
| --- | --- | --- | --- |
| 2.45 | 0.01 | 0 | 0.01 |
| 2.55 | 0.71 | 0.03 | 1.12 |
| 2.65 | 10.32 | 0.64 | 12.17 |
| 2.75 | 21.60 | 1.32 | 13.18 |
| 2.85 | 10.04 | 0.42 | 1.86 |
| 2.95 | 1.34 | 0.03 | 0.03 |
| 3.05 | 0.06 | 0 | 0 |
| 3.15 | 0 | 0 | 0 |
| 3.25 | 0 | 0 | 0 |
| 3.35 | 0 | 0 | 0 |
| 3.45 | 0 | 0 | 0 |
| 3.55 | 0.01 | 0 | 0 |
| 3.65 | 0.16 | 0.01 | 0.08 |
| 3.75 | 1.33 | 0.18 | 2.05 |
| 3.85 | 3.71 | 0.57 | 3.96 |
| 3.95 | 3.52 | 0.39 | 0.62 |
| 4.05 | 1.16 | 0.06 | 0.01 |
| 4.15 | 0.12 | 0.01 | 0.04 |
| 4.25 | 0 | 0.05 | 0.55 |
| 4.35 | 0.01 | 0.08 | 0.84 |
| 4.45 | 0.13 | 0.03 | 0.13 |
| 4.55 | 1.00 | 0.13 | 0.29 |
| 4.65 | 5.39 | 0.73 | 4.82 |
| 4.75 | 10.71 | 1.24 | 7.44 |
| 4.85 | 7.01 | 0.63 | 1.18 |
| 4.95 | 1.52 | 0.12 | 0.21 |
| 5.05 | 0.14 | 0.22 | 2.55 |
| 5.15 | 0.16 | 0.36 | 3.48 |
| 5.25 | 0.82 | 0.11 | 0.46 |
| 5.35 | 2.05 | 0.18 | 0.28 |
| 5.45 | 3.79 | 0.34 | 2.11 |
| 5.55 | 3.15 | 0.28 | 1.20 |
| 5.65 | 1.07 | 0.09 | 0.05 |
| 5.75 | 0.13 | 0.01 | 0 |
| 5.85 | 0.06 | 0.01 | 0 |

At 825 K:

| r (Å) | Pd–Pd | Pd–Os | Os–Os |
| --- | --- | --- | --- |
| 2.35 | 0.02 | 0 | 0 |
| 2.45 | 0.43 | 0.01 | 0.20 |
| 2.55 | 3.60 | 0.19 | 2.86 |
| 2.65 | 10.16 | 0.61 | 9.87 |
| 2.75 | 13.55 | 0.85 | 10.53 |
| 2.85 | 10.09 | 0.56 | 4.30 |
| 2.95 | 4.56 | 0.17 | 0.71 |
| 3.05 | 1.40 | 0.04 | 0.06 |
| 3.15 | 0.32 | 0 | 0 |
| 3.25 | 0.05 | 0 | 0 |
| 3.35 | 0.01 | 0 | 0 |
| 3.45 | 0.04 | 0 | 0 |
| 3.55 | 0.20 | 0.01 | 0.04 |
| 3.65 | 0.64 | 0.07 | 0.45 |
| 3.75 | 1.48 | 0.22 | 1.84 |
| 3.85 | 2.32 | 0.36 | 2.70 |
| 3.95 | 2.48 | 0.33 | 1.42 |
| 4.05 | 1.73 | 0.17 | 0.30 |
| 4.15 | 0.82 | 0.06 | 0.16 |
| 4.25 | 0.26 | 0.05 | 0.44 |
| 4.35 | 0.20 | 0.06 | 0.60 |
| 4.45 | 0.69 | 0.09 | 0.42 |
| 4.55 | 2.21 | 0.26 | 1.10 |
| 4.65 | 4.72 | 0.61 | 3.91 |
| 4.75 | 6.67 | 0.83 | 5.36 |
| 4.85 | 5.90 | 0.68 | 2.88 |
| 4.95 | 3.64 | 0.38 | 1.12 |
| 5.05 | 1.58 | 0.26 | 1.99 |
| 5.15 | 0.76 | 0.26 | 2.56 |
| 5.25 | 1.01 | 0.21 | 1.38 |
| 5.35 | 1.89 | 0.21 | 0.76 |
| 5.45 | 2.68 | 0.26 | 1.39 |
| 5.55 | 2.55 | 0.22 | 1.27 |
| 5.65 | 1.68 | 0.14 | 0.42 |
| 5.75 | 0.86 | 0.07 | 0.05 |
| 5.85 | 0.67 | 0.08 | 0.07 |

At 1350 K:

| r (Å) | Pd–Pd | Pd–Os | Os–Os |
| --- | --- | --- | --- |
| 2.25 | 0.01 | 0 | 0 |
| 2.35 | 0.19 | 0 | 0.03 |
| 2.45 | 1.41 | 0.05 | 0.59 |
| 2.55 | 4.92 | 0.25 | 3.64 |
| 2.65 | 8.87 | 0.56 | 8.49 |
| 2.75 | 10.43 | 0.69 | 8.97 |
| 2.85 | 8.56 | 0.51 | 4.95 |
| 2.95 | 5.32 | 0.26 | 1.64 |
| 3.05 | 2.79 | 0.10 | 0.33 |
| 3.15 | 1.16 | 0.03 | 0.05 |
| 3.25 | 0.44 | 0.01 | 0.01 |
| 3.35 | 0.20 | 0 | 0 |
| 3.45 | 0.21 | 0.01 | 0.01 |
| 3.55 | 0.39 | 0.03 | 0.13 |
| 3.65 | 0.82 | 0.10 | 0.61 |
| 3.75 | 1.29 | 0.19 | 1.59 |
| 3.85 | 1.72 | 0.28 | 2.17 |
| 3.95 | 1.87 | 0.28 | 1.54 |
| 4.05 | 1.61 | 0.20 | 0.64 |
| 4.15 | 1.16 | 0.11 | 0.30 |
| 4.25 | 0.74 | 0.06 | 0.38 |
| 4.35 | 0.72 | 0.08 | 0.51 |
| 4.45 | 1.27 | 0.15 | 0.65 |
| 4.55 | 2.43 | 0.30 | 1.45 |
| 4.65 | 3.89 | 0.52 | 3.28 |
| 4.75 | 4.95 | 0.65 | 4.37 |
| 4.85 | 4.93 | 0.60 | 3.23 |
| 4.95 | 3.79 | 0.45 | 1.91 |
| 5.05 | 2.56 | 0.34 | 1.90 |
| 5.15 | 1.69 | 0.29 | 2.15 |
| 5.25 | 1.52 | 0.25 | 1.65 |
| 5.35 | 1.79 | 0.23 | 1.11 |
| 5.45 | 2.10 | 0.23 | 1.17 |
| 5.55 | 2.11 | 0.20 | 1.14 |
| 5.65 | 1.76 | 0.15 | 0.63 |
| 5.75 | 1.39 | 0.13 | 0.22 |
| 5.85 | 1.20 | 0.16 | 0.18 |

At 1875 K:

| r (Å) | Pd–Pd | Pd–Os | Os–Os |
| --- | --- | --- | --- |
| 2.25 | 0.05 | 0 | 0 |
| 2.35 | 0.53 | 0.02 | 0.10 |
| 2.45 | 2.06 | 0.09 | 1.04 |
| 2.55 | 5.21 | 0.29 | 4.02 |
| 2.65 | 7.94 | 0.48 | 7.46 |
| 2.75 | 8.87 | 0.55 | 7.76 |
| 2.85 | 7.49 | 0.47 | 5.14 |
| 2.95 | 5.51 | 0.30 | 2.37 |
| 3.05 | 3.23 | 0.14 | 0.78 |
| 3.15 | 1.88 | 0.07 | 0.18 |
| 3.25 | 0.95 | 0.03 | 0.04 |
| 3.35 | 0.56 | 0.02 | 0.01 |
| 3.45 | 0.43 | 0.02 | 0.05 |
| 3.55 | 0.54 | 0.05 | 0.22 |
| 3.65 | 0.79 | 0.11 | 0.69 |
| 3.75 | 1.13 | 0.18 | 1.39 |
| 3.85 | 1.46 | 0.23 | 1.78 |
| 3.95 | 1.58 | 0.23 | 1.52 |
| 4.05 | 1.49 | 0.20 | 0.88 |
| 4.15 | 1.24 | 0.14 | 0.47 |
| 4.25 | 1.10 | 0.10 | 0.41 |
| 4.35 | 1.12 | 0.11 | 0.51 |
| 4.45 | 1.57 | 0.18 | 0.78 |
| 4.55 | 2.42 | 0.30 | 1.59 |
| 4.65 | 3.39 | 0.44 | 2.91 |
| 4.75 | 4.11 | 0.53 | 3.68 |
| 4.85 | 4.22 | 0.55 | 3.25 |
| 4.95 | 3.70 | 0.48 | 2.42 |
| 5.05 | 2.91 | 0.39 | 2.00 |
| 5.15 | 2.20 | 0.31 | 1.93 |
| 5.25 | 1.90 | 0.27 | 1.69 |
| 5.35 | 1.86 | 0.24 | 1.34 |
| 5.45 | 1.98 | 0.22 | 1.18 |
| 5.55 | 1.93 | 0.20 | 1.06 |
| 5.65 | 1.80 | 0.17 | 0.74 |
| 5.75 | 1.60 | 0.16 | 0.38 |
| 5.85 | 1.46 | 0.19 | 0.32 |

At 2400 K:

| r (Å) | Pd–Pd | Pd–Os | Os–Os |
| --- | --- | --- | --- |
| 2.15 | 0.02 | 0 | 0 |
| 2.25 | 0.20 | 0 | 0.02 |
| 2.35 | 1.04 | 0.03 | 0.29 |
| 2.45 | 2.88 | 0.12 | 1.48 |
| 2.55 | 5.26 | 0.29 | 4.13 |
| 2.65 | 6.78 | 0.43 | 6.53 |
| 2.75 | 7.06 | 0.46 | 6.81 |
| 2.85 | 6.33 | 0.41 | 5.09 |
| 2.95 | 4.90 | 0.30 | 2.94 |
| 3.05 | 3.50 | 0.17 | 1.27 |
| 3.15 | 2.56 | 0.12 | 0.47 |
| 3.25 | 1.70 | 0.07 | 0.15 |
| 3.35 | 1.24 | 0.05 | 0.07 |
| 3.45 | 0.97 | 0.05 | 0.10 |
| 3.55 | 0.91 | 0.07 | 0.30 |
| 3.65 | 0.95 | 0.11 | 0.71 |
| 3.75 | 1.02 | 0.15 | 1.19 |
| 3.85 | 1.13 | 0.18 | 1.53 |
| 3.95 | 1.20 | 0.19 | 1.40 |
| 4.05 | 1.24 | 0.19 | 1.02 |
| 4.15 | 1.35 | 0.16 | 0.66 |
| 4.25 | 1.41 | 0.14 | 0.51 |
| 4.35 | 1.65 | 0.16 | 0.58 |
| 4.45 | 1.98 | 0.21 | 0.93 |
| 4.55 | 2.42 | 0.30 | 1.64 |
| 4.65 | 2.88 | 0.37 | 2.60 |
| 4.75 | 3.18 | 0.43 | 3.15 |
| 4.85 | 3.23 | 0.43 | 3.13 |
| 4.95 | 3.12 | 0.42 | 2.63 |
| 5.05 | 2.88 | 0.39 | 2.20 |
| 5.15 | 2.60 | 0.36 | 1.95 |
| 5.25 | 2.42 | 0.34 | 1.73 |
| 5.35 | 2.21 | 0.32 | 1.49 |
| 5.45 | 2.14 | 0.28 | 1.27 |
| 5.55 | 2.00 | 0.25 | 1.07 |
| 5.65 | 1.90 | 0.21 | 0.80 |
| 5.75 | 1.74 | 0.20 | 0.55 |
| 5.85 | 1.71 | 0.21 | 0.48 |
| 5.95 | 1.65 | 0.25 | 0.65 |

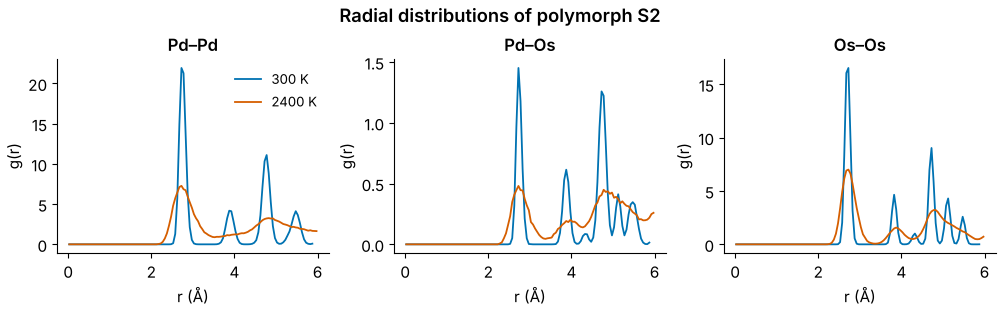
The radial distribution of each pair of elements in polymorph S2, at 300 and 2400 K.

The number of neighbours is the integral of 4πr²ρ g(r) out to the minimum after the first peak, on the finer steps. A peak under 0.8 doesn't count, and a pair is left out unless g(r), smoothed, then falls to under 1 and under 0.6 of the peak within the range gathered.

| T (K) | Pair | Peak (Å) | Height | Minimum (Å) | Of the second round the first | Of the first round the second |
| --- | --- | --- | --- | --- | --- | --- |
| 300 | Pd–Pd | 2.73 | 21.9 | 3.30 | 11.00 | 11.00 |
| 825 | Pd–Pd | 2.73 | 13.6 | 3.40 | 11.00 | 11.00 |
| 1350 | Pd–Pd | 2.73 | 10.5 | 3.45 | 11.05 | 11.05 |
| 1875 | Pd–Pd | 2.78 | 8.9 | 3.45 | 11.04 | 11.04 |
| 2400 | Pd–Pd | 2.73 | 7.3 | 3.55 | 11.19 | 11.19 |
| 300 | Pd–Os | 2.73 | 1.5 | 3.20 | 1.00 | 0.60 |
| 300 | Os–Os | 2.73 | 16.5 | 3.20 | 11.40 | 11.40 |
| 825 | Os–Os | 2.73 | 11.8 | 3.35 | 11.40 | 11.40 |
| 1350 | Os–Os | 2.73 | 9.6 | 3.35 | 11.40 | 11.40 |
| 1875 | Os–Os | 2.68 | 8.1 | 3.35 | 11.40 | 11.40 |
| 2400 | Os–Os | 2.73 | 7.0 | 3.40 | 11.41 | 11.41 |

### Vibrational spectra

Each element's spectrum is the power of the Fourier transform of its velocities, in overlapping windows of 4 ps, with the frequencies corrected for the time step. For comparison the 1440 harmonic modes of the same box were found at 0 K by finite displacements, up to 7.2 THz, and none is imaginary beyond 0.3i THz. The difference between the two is from expansion and anharmonic motion.

The spectrum of Pd in 1/THz, smoothed by a Gaussian of σ = 0.15 THz, up to 8.1 THz and without the empty rows:

| THz | Harmonic | 300 K | 825 K | 1350 K | 1875 K | 2400 K |
| --- | --- | --- | --- | --- | --- | --- |
| 0.12 | 0.003 | 0.000 | 0.000 | 0.000 | 0.001 | 0.004 |
| 0.38 | 0.000 | 0.002 | 0.003 | 0.003 | 0.004 | 0.013 |
| 0.62 | 0.006 | 0.007 | 0.009 | 0.006 | 0.009 | 0.020 |
| 0.88 | 0.008 | 0.008 | 0.009 | 0.008 | 0.012 | 0.031 |
| 1.12 | 0.002 | 0.007 | 0.010 | 0.014 | 0.025 | 0.057 |
| 1.38 | 0.012 | 0.017 | 0.022 | 0.032 | 0.047 | 0.087 |
| 1.62 | 0.031 | 0.039 | 0.041 | 0.057 | 0.069 | 0.107 |
| 1.88 | 0.053 | 0.060 | 0.053 | 0.071 | 0.087 | 0.124 |
| 2.12 | 0.059 | 0.065 | 0.061 | 0.081 | 0.105 | 0.142 |
| 2.38 | 0.058 | 0.069 | 0.080 | 0.102 | 0.128 | 0.166 |
| 2.62 | 0.076 | 0.093 | 0.114 | 0.139 | 0.164 | 0.193 |
| 2.88 | 0.104 | 0.127 | 0.155 | 0.185 | 0.206 | 0.214 |
| 3.12 | 0.154 | 0.175 | 0.209 | 0.225 | 0.238 | 0.224 |
| 3.38 | 0.234 | 0.232 | 0.262 | 0.256 | 0.258 | 0.229 |
| 3.62 | 0.267 | 0.275 | 0.288 | 0.276 | 0.263 | 0.223 |
| 3.88 | 0.278 | 0.303 | 0.287 | 0.280 | 0.251 | 0.203 |
| 4.12 | 0.289 | 0.298 | 0.266 | 0.256 | 0.224 | 0.180 |
| 4.38 | 0.277 | 0.253 | 0.229 | 0.212 | 0.195 | 0.163 |
| 4.62 | 0.227 | 0.195 | 0.194 | 0.185 | 0.174 | 0.155 |
| 4.88 | 0.181 | 0.167 | 0.181 | 0.173 | 0.160 | 0.154 |
| 5.12 | 0.191 | 0.169 | 0.178 | 0.161 | 0.159 | 0.156 |
| 5.38 | 0.179 | 0.173 | 0.167 | 0.164 | 0.168 | 0.158 |
| 5.62 | 0.159 | 0.178 | 0.177 | 0.180 | 0.175 | 0.155 |
| 5.88 | 0.171 | 0.207 | 0.205 | 0.191 | 0.172 | 0.146 |
| 6.12 | 0.248 | 0.251 | 0.217 | 0.185 | 0.154 | 0.131 |
| 6.38 | 0.311 | 0.250 | 0.197 | 0.157 | 0.127 | 0.109 |
| 6.62 | 0.246 | 0.181 | 0.145 | 0.114 | 0.098 | 0.085 |
| 6.88 | 0.127 | 0.099 | 0.083 | 0.073 | 0.070 | 0.065 |
| 7.12 | 0.041 | 0.042 | 0.041 | 0.046 | 0.049 | 0.050 |
| 7.38 | 0.005 | 0.015 | 0.023 | 0.031 | 0.035 | 0.038 |
| 7.62 | 0.000 | 0.007 | 0.016 | 0.023 | 0.026 | 0.031 |
| 7.88 | 0.000 | 0.005 | 0.012 | 0.017 | 0.021 | 0.025 |
| 8.12 | 0.000 | 0.004 | 0.009 | 0.014 | 0.017 | 0.021 |

The spectrum of Os in 1/THz, smoothed by a Gaussian of σ = 0.15 THz, up to 8.1 THz and without the empty rows:

| THz | Harmonic | 300 K | 825 K | 1350 K | 1875 K | 2400 K |
| --- | --- | --- | --- | --- | --- | --- |
| 0.12 | 0.005 | 0.000 | 0.000 | 0.000 | 0.000 | 0.001 |
| 0.38 | 0.000 | 0.001 | 0.002 | 0.001 | 0.002 | 0.003 |
| 0.62 | 0.004 | 0.003 | 0.007 | 0.003 | 0.003 | 0.004 |
| 0.88 | 0.004 | 0.003 | 0.006 | 0.003 | 0.004 | 0.006 |
| 1.12 | 0.001 | 0.003 | 0.004 | 0.005 | 0.009 | 0.010 |
| 1.38 | 0.006 | 0.006 | 0.006 | 0.007 | 0.013 | 0.015 |
| 1.62 | 0.007 | 0.007 | 0.008 | 0.010 | 0.017 | 0.024 |
| 1.88 | 0.006 | 0.011 | 0.014 | 0.020 | 0.031 | 0.040 |
| 2.12 | 0.021 | 0.024 | 0.026 | 0.035 | 0.048 | 0.055 |
| 2.38 | 0.037 | 0.041 | 0.039 | 0.048 | 0.057 | 0.066 |
| 2.62 | 0.047 | 0.051 | 0.047 | 0.055 | 0.065 | 0.085 |
| 2.88 | 0.045 | 0.059 | 0.057 | 0.073 | 0.091 | 0.126 |
| 3.12 | 0.064 | 0.085 | 0.094 | 0.116 | 0.148 | 0.187 |
| 3.38 | 0.120 | 0.140 | 0.163 | 0.176 | 0.219 | 0.247 |
| 3.62 | 0.196 | 0.212 | 0.239 | 0.238 | 0.273 | 0.278 |
| 3.88 | 0.254 | 0.283 | 0.288 | 0.281 | 0.292 | 0.284 |
| 4.12 | 0.289 | 0.313 | 0.299 | 0.295 | 0.292 | 0.290 |
| 4.38 | 0.282 | 0.289 | 0.295 | 0.290 | 0.289 | 0.301 |
| 4.62 | 0.292 | 0.265 | 0.290 | 0.297 | 0.293 | 0.315 |
| 4.88 | 0.285 | 0.271 | 0.302 | 0.323 | 0.303 | 0.301 |
| 5.12 | 0.298 | 0.287 | 0.326 | 0.325 | 0.291 | 0.261 |
| 5.38 | 0.314 | 0.302 | 0.303 | 0.285 | 0.263 | 0.246 |
| 5.62 | 0.304 | 0.293 | 0.262 | 0.254 | 0.264 | 0.247 |
| 5.88 | 0.258 | 0.263 | 0.262 | 0.276 | 0.263 | 0.204 |
| 6.12 | 0.256 | 0.280 | 0.277 | 0.262 | 0.187 | 0.123 |
| 6.38 | 0.321 | 0.274 | 0.208 | 0.150 | 0.089 | 0.063 |
| 6.62 | 0.229 | 0.156 | 0.085 | 0.052 | 0.039 | 0.036 |
| 6.88 | 0.048 | 0.042 | 0.022 | 0.020 | 0.023 | 0.026 |
| 7.12 | 0.003 | 0.007 | 0.009 | 0.012 | 0.018 | 0.021 |
| 7.38 | 0.000 | 0.003 | 0.006 | 0.010 | 0.014 | 0.017 |
| 7.62 | 0.000 | 0.002 | 0.006 | 0.008 | 0.012 | 0.015 |
| 7.88 | 0.000 | 0.002 | 0.005 | 0.007 | 0.010 | 0.013 |
| 8.12 | 0.000 | 0.002 | 0.004 | 0.006 | 0.009 | 0.011 |

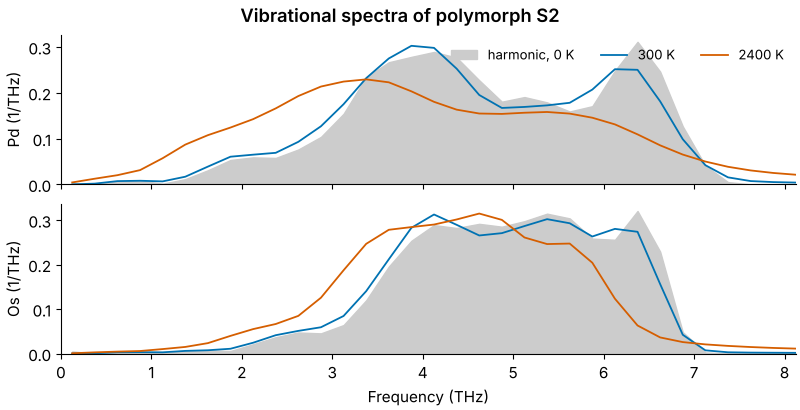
Each element's vibrational spectrum in polymorph S2, from its velocities at 300 and 2400 K, over the harmonic spectrum of the same box at 0 K (grey). Each curve has an area of 1.

Each element's mean frequency is the first moment of its spectrum before smoothing, from 0.2 THz to a quarter above the highest harmonic mode. Broad tails count in it, so it can rise while the peaks fall. The table has it in THz, with the error from the scatter between parts of the run, and its change from the harmonic one.

| Element | Harmonic | 300 K | 825 K | 1350 K | 1875 K | 2400 K |
| --- | --- | --- | --- | --- | --- | --- |
| Pd | 4.69 | 4.60 ± 0.02 (−1.9%) | 4.52 ± 0.02 (−3.7%) | 4.42 ± 0.01 (−5.9%) | 4.30 ± 0.01 (−8.4%) | 4.10 ± 0.01 (−12.7%) |
| Os | 4.95 | 4.88 ± 0.01 (−1.5%) | 4.79 ± 0.01 (−3.2%) | 4.73 ± 0.01 (−4.5%) | 4.59 ± 0.01 (−7.3%) | 4.46 ± 0.01 (−9.8%) |

Further known sources of error: the dynamics' short sampling or drift.

## Valence photoemission of Os5Pd3, polymorph S2

An X-ray ejects a valence electron from close to a nucleus, where its orbital is much as in the free atom. So the spectrum is the density of filled states, with each element's s, p, d and f parts weighted by that atomic shell's cross-section: I(E) = Σ (σ/s) × D(E), with s the share that is explained below. The weights fall at different rates as the photons harden, so two photon energies tell the orbitals apart.

The states are from r²SCAN, at a cutoff of 500 eV, on the structure that r²SCAN+rVV10 relaxed, and are repeated in LAK, a meta-GGA of another design, for an error bar. Their energies are Kohn–Sham levels, which put localised bands at too small a binding energy. Spin–orbit splitting, satellites, lifetimes and the angle of emission are left out. Spectra are broadened to 0.6 eV at half height.

A cross-section is for a whole electron, while D(E) counts only the part of each state that lies inside the atoms' spheres. So each cross-section is divided by the share of the free atom's orbital that lies inside the same sphere. That is rough where the share is small, as for a cation's empty outer shells.

Nothing bound by more than 34 eV is shown.

Polymorph S2 has the space group R3m and 16 atoms in its cell. Taken as metals: Os5Pd3, Os, Pd.

For reference, Os and Pd are relaxed in the same way and put through the same calculation. They made up the lowest mixture of competing phases at 0 K in the learned potential of the structure search. DFT may favour another mixture, so a sample that split could hold other phases, with other spectra.

The cross-sections are calculated for free atoms in their ground configurations, in the Hartree–Fock–Slater model, without relativity. For each electron of a shell l they are σ = (4π²αω/3)[l R(l − 1)² + (l + 1) R(l + 1)²]/(2l + 1), with R the radial dipole integral to the continuum. Each orbital is given the cross-section of the element's outermost shell of that kind. Where the filled s or p shell beneath is in the valence too, states within 6 eV of that deep band's peak are given the deep shell's cross-section instead. A d or f part with no such shell in the valence is mostly the neighbours' tails, and gets no weight.

| Shell | Level in the free atom (eV) | Barns per electron at 1.5 keV | Barns per electron at 6 keV | Radius set for the sphere (Å) | Share inside it |
| --- | --- | --- | --- | --- | --- |
| Pd 5s | -5.5 | 189 | 12.7 | 1.39 | 0.24 |
| Pd 5p | -3.1 | 56.7 | 2.26 | 1.39 | 0.0542 |
| Pd 4d | -8.0 | 1670 | 18.5 | 1.39 | 0.926 |
| Os 6s | -7.1 | 304 | 23.4 | 1.44 | 0.36 |
| Os 6p | -3.5 | 122 | 8.36 | 1.44 | 0.11 |
| Os 5d | -12.0 | 2050 | 68.9 | 1.44 | 0.927 |

### Os5Pd3, polymorph S2

In r²SCAN, on a 16×16×1 mesh, the Fermi level is at 11.6145 eV. The settings and the last cycles are below, and then, as a sample of VASP's projections, those of the highest filled band at the first k-point. The atoms are 6 Pd, 10 Os, in that order.

```
ENCUT = 500
ISMEAR = 0
SIGMA = 0.1
METAGGA = R2SCAN
LORBIT = 1
RWIGS = 1.39 1.44

       N       E                     dE             d eps       ncg     rms          rms(c)
DAV:  39    -0.669349085288E+03    0.90345E-04   -0.28369E-04 18676   0.797E-02    0.478E-02
DAV:  40    -0.669349088443E+03   -0.31552E-05   -0.97638E-05 19986   0.428E-02
   1 F= -.66934909E+03 E0= -.66930660E+03  d E =-.849732E-01

band   145 # energy   11.36857518 # occ.  1.99949352
ion      s     py     pz     px    dxy    dyz    dz2    dxz  x2-y2  fy3x2   fxyz   fyz2    fz3   fxz2   fzx2    fx3    tot
    1  0.000  0.000  0.000  0.000  0.006  0.182  0.000  0.113  0.010  0.000  0.000  0.000  0.000  0.000  0.000  0.000  0.312
    2  0.000  0.000  0.000  0.000  0.000  0.010  0.000  0.006  0.000  0.000  0.000  0.000  0.000  0.000  0.000  0.000  0.017
    3  0.000  0.000  0.000  0.000  0.003  0.095  0.000  0.059  0.005  0.000  0.000  0.000  0.000  0.000  0.000  0.000  0.162
    4  0.000  0.000  0.000  0.000  0.006  0.176  0.000  0.109  0.010  0.000  0.000  0.000  0.000  0.000  0.000  0.000  0.301
    5  0.000  0.000  0.000  0.000  0.002  0.077  0.000  0.048  0.003  0.000  0.000  0.000  0.000  0.000  0.000  0.000  0.130
    6  0.000  0.000  0.000  0.000  0.000  0.001  0.000  0.001  0.001  0.000  0.000  0.000  0.000  0.000  0.000  0.000  0.004
    7  0.000  0.000  0.000  0.000  0.000  0.000  0.000  0.000  0.001  0.000  0.000  0.000  0.000  0.000  0.000  0.000  0.002
    8  0.000  0.000  0.000  0.000  0.001  0.000  0.000  0.000  0.001  0.000  0.000  0.000  0.000  0.000  0.000  0.000  0.002
    9  0.000  0.000  0.000  0.000  0.000  0.002  0.000  0.001  0.000  0.000  0.000  0.000  0.000  0.000  0.000  0.000  0.003
   10  0.000  0.000  0.000  0.000  0.000  0.003  0.000  0.002  0.000  0.000  0.000  0.000  0.000  0.000  0.000  0.000  0.005
   11  0.000  0.000  0.000  0.000  0.001  0.000  0.000  0.000  0.001  0.000  0.000  0.000  0.000  0.000  0.000  0.000  0.003
   12  0.000  0.000  0.000  0.000  0.000  0.001  0.000  0.001  0.000  0.000  0.000  0.000  0.000  0.000  0.000  0.000  0.003
   13  0.000  0.000  0.000  0.000  0.000  0.003  0.000  0.002  0.000  0.000  0.000  0.000  0.000  0.000  0.000  0.000  0.005
   14  0.000  0.000  0.000  0.000  0.000  0.001  0.000  0.000  0.000  0.000  0.000  0.000  0.000  0.000  0.000  0.000  0.001
   15  0.000  0.000  0.000  0.000  0.001  0.007  0.000  0.004  0.001  0.000  0.000  0.000  0.000  0.000  0.000  0.000  0.012
   16  0.000  0.000  0.000  0.000  0.000  0.003  0.000  0.002  0.000  0.000  0.000  0.000  0.000  0.000  0.000  0.000  0.005
tot    0.000  0.000  0.000  0.000  0.021  0.561  0.000  0.347  0.034  0.000  0.001  0.001  0.000  0.000  0.001  0.000  0.966
```

In LAK, on a 16×16×1 mesh, the Fermi level is at 11.9227 eV. The settings and the last cycles are below, and then, as a sample of VASP's projections, those of the highest filled band at the first k-point. The atoms are 6 Pd, 10 Os, in that order.

```
ENCUT = 500
ISMEAR = 0
SIGMA = 0.1
METAGGA = LAK
LORBIT = 1
RWIGS = 1.39 1.44

       N       E                     dE             d eps       ncg     rms          rms(c)
DAV:  49     0.633803392577E+03    0.34265E-04   -0.11870E-04 20444   0.669E-02    0.313E-01
DAV:  50     0.633803387452E+03   -0.51244E-05   -0.99951E-05 16402   0.625E-02
   1 F= 0.63380339E+03 E0= 0.63384513E+03  d E =-.834809E-01

band   145 # energy   11.72616215 # occ.  1.99454962
ion      s     py     pz     px    dxy    dyz    dz2    dxz  x2-y2  fy3x2   fxyz   fyz2    fz3   fxz2   fzx2    fx3    tot
    1  0.022  0.000  0.007  0.000  0.000  0.000  0.022  0.000  0.000  0.000  0.000  0.000  0.000  0.000  0.000  0.000  0.051
    2  0.000  0.000  0.059  0.000  0.000  0.000  0.000  0.000  0.000  0.000  0.000  0.000  0.001  0.000  0.000  0.000  0.061
    3  0.006  0.000  0.043  0.000  0.000  0.000  0.006  0.000  0.000  0.000  0.000  0.000  0.001  0.000  0.000  0.000  0.056
    4  0.022  0.000  0.007  0.000  0.000  0.000  0.023  0.000  0.000  0.000  0.000  0.000  0.000  0.000  0.000  0.000  0.051
    5  0.006  0.000  0.043  0.000  0.000  0.000  0.006  0.000  0.000  0.000  0.000  0.000  0.001  0.000  0.000  0.000  0.056
    6  0.000  0.000  0.061  0.000  0.000  0.000  0.000  0.000  0.000  0.000  0.000  0.000  0.001  0.000  0.000  0.000  0.062
    7  0.001  0.000  0.001  0.000  0.000  0.000  0.002  0.000  0.000  0.000  0.000  0.000  0.000  0.000  0.000  0.000  0.004
    8  0.002  0.000  0.034  0.000  0.000  0.000  0.003  0.000  0.000  0.000  0.000  0.000  0.001  0.000  0.000  0.000  0.040
    9  0.002  0.000  0.016  0.000  0.000  0.000  0.002  0.000  0.000  0.000  0.000  0.000  0.001  0.000  0.000  0.000  0.021
   10  0.001  0.000  0.006  0.000  0.000  0.000  0.002  0.000  0.000  0.000  0.000  0.000  0.000  0.000  0.000  0.000  0.009
   11  0.002  0.000  0.033  0.000  0.000  0.000  0.003  0.000  0.000  0.000  0.000  0.000  0.001  0.000  0.000  0.000  0.039
   12  0.001  0.000  0.001  0.000  0.000  0.000  0.002  0.000  0.000  0.000  0.000  0.000  0.000  0.000  0.000  0.000  0.004
   13  0.001  0.000  0.006  0.000  0.000  0.000  0.002  0.000  0.000  0.000  0.000  0.000  0.000  0.000  0.000  0.000  0.009
   14  0.002  0.000  0.016  0.000  0.000  0.000  0.002  0.000  0.000  0.000  0.000  0.000  0.001  0.000  0.000  0.000  0.021
   15  0.001  0.000  0.054  0.000  0.000  0.000  0.002  0.000  0.000  0.000  0.000  0.000  0.002  0.000  0.000  0.000  0.059
   16  0.001  0.000  0.056  0.000  0.000  0.000  0.002  0.000  0.000  0.000  0.000  0.000  0.003  0.000  0.000  0.000  0.061
tot    0.070  0.000  0.443  0.000  0.000  0.000  0.078  0.000  0.000  0.001  0.000  0.000  0.014  0.000  0.000  0.000  0.606
```

The filled states of r²SCAN, per eV and atom, summed from VASP's projections with a Gaussian of standard deviation 0.15 eV, and the two spectra in barns per eV and atom, are below. Rows with next to no filled states are left out.

| Binding energy (eV) | Pd s | Pd p | Pd d | Pd f | Os s | Os p | Os d | Os f | At 1.5 keV | At 6 keV |
| --- | --- | --- | --- | --- | --- | --- | --- | --- | --- | --- |
| -0.4 | 0.000 | 0.000 | 0.005 | 0.000 | 0.000 | 0.000 | 0.003 | 0.000 | 126 | 2.55 |
| -0.2 | 0.001 | 0.001 | 0.073 | 0.000 | 0.000 | 0.002 | 0.037 | 0.001 | 438 | 8.82 |
| 0.0 | 0.003 | 0.005 | 0.340 | 0.001 | 0.001 | 0.010 | 0.157 | 0.005 | 976 | 19.7 |
| 0.2 | 0.004 | 0.007 | 0.603 | 0.002 | 0.003 | 0.020 | 0.276 | 0.009 | 1500 | 30.7 |
| 0.4 | 0.005 | 0.009 | 0.620 | 0.003 | 0.003 | 0.024 | 0.341 | 0.011 | 1760 | 37 |
| 0.6 | 0.005 | 0.011 | 0.554 | 0.003 | 0.003 | 0.025 | 0.339 | 0.011 | 1780 | 38.3 |
| 0.8 | 0.005 | 0.013 | 0.521 | 0.003 | 0.003 | 0.030 | 0.302 | 0.010 | 1750 | 38.2 |
| 1.0 | 0.005 | 0.014 | 0.545 | 0.004 | 0.004 | 0.036 | 0.327 | 0.011 | 1790 | 39.6 |
| 1.2 | 0.006 | 0.015 | 0.547 | 0.004 | 0.005 | 0.042 | 0.367 | 0.012 | 1880 | 42.5 |
| 1.4 | 0.007 | 0.018 | 0.581 | 0.004 | 0.006 | 0.047 | 0.386 | 0.012 | 1980 | 45.9 |
| 1.6 | 0.007 | 0.021 | 0.586 | 0.004 | 0.006 | 0.054 | 0.431 | 0.013 | 2080 | 49.8 |
| 1.8 | 0.007 | 0.021 | 0.518 | 0.004 | 0.009 | 0.065 | 0.492 | 0.013 | 2190 | 54.4 |
| 2.0 | 0.009 | 0.024 | 0.540 | 0.004 | 0.011 | 0.075 | 0.561 | 0.014 | 2320 | 59 |
| 2.2 | 0.012 | 0.029 | 0.578 | 0.004 | 0.011 | 0.075 | 0.584 | 0.014 | 2460 | 62.4 |
| 2.4 | 0.012 | 0.029 | 0.626 | 0.004 | 0.012 | 0.069 | 0.585 | 0.013 | 2600 | 65.2 |
| 2.6 | 0.013 | 0.030 | 0.715 | 0.004 | 0.014 | 0.065 | 0.635 | 0.014 | 2740 | 67.9 |
| 2.8 | 0.014 | 0.031 | 0.726 | 0.004 | 0.016 | 0.060 | 0.663 | 0.014 | 2770 | 68.6 |
| 3.0 | 0.013 | 0.029 | 0.643 | 0.003 | 0.016 | 0.057 | 0.618 | 0.013 | 2670 | 66.6 |
| 3.2 | 0.011 | 0.025 | 0.580 | 0.003 | 0.014 | 0.059 | 0.589 | 0.013 | 2560 | 64.7 |
| 3.4 | 0.012 | 0.025 | 0.584 | 0.003 | 0.013 | 0.062 | 0.617 | 0.013 | 2520 | 64.6 |
| 3.6 | 0.011 | 0.025 | 0.538 | 0.003 | 0.013 | 0.064 | 0.665 | 0.015 | 2440 | 63.3 |
| 3.8 | 0.010 | 0.025 | 0.492 | 0.003 | 0.011 | 0.059 | 0.599 | 0.013 | 2200 | 56.8 |
| 4.0 | 0.011 | 0.022 | 0.431 | 0.002 | 0.008 | 0.040 | 0.387 | 0.009 | 1890 | 47.3 |
| 4.2 | 0.018 | 0.021 | 0.437 | 0.002 | 0.008 | 0.038 | 0.306 | 0.007 | 1740 | 42.5 |
| 4.4 | 0.031 | 0.023 | 0.503 | 0.002 | 0.011 | 0.048 | 0.367 | 0.009 | 1840 | 45 |
| 4.6 | 0.045 | 0.022 | 0.538 | 0.002 | 0.013 | 0.058 | 0.435 | 0.010 | 2000 | 50.3 |
| 4.8 | 0.057 | 0.020 | 0.534 | 0.002 | 0.015 | 0.064 | 0.488 | 0.011 | 2060 | 53.4 |
| 5.0 | 0.064 | 0.017 | 0.449 | 0.001 | 0.015 | 0.061 | 0.483 | 0.010 | 1930 | 52.1 |
| 5.2 | 0.053 | 0.011 | 0.296 | 0.001 | 0.014 | 0.051 | 0.439 | 0.009 | 1680 | 48 |
| 5.4 | 0.043 | 0.008 | 0.173 | 0.000 | 0.018 | 0.047 | 0.423 | 0.008 | 1460 | 44.8 |
| 5.6 | 0.043 | 0.008 | 0.112 | 0.000 | 0.027 | 0.051 | 0.471 | 0.008 | 1320 | 43 |
| 5.8 | 0.036 | 0.007 | 0.070 | 0.000 | 0.029 | 0.046 | 0.434 | 0.006 | 1170 | 40 |
| 6.0 | 0.027 | 0.004 | 0.037 | 0.000 | 0.028 | 0.038 | 0.358 | 0.005 | 1020 | 35.9 |
| 6.2 | 0.021 | 0.003 | 0.021 | 0.000 | 0.033 | 0.033 | 0.350 | 0.004 | 941 | 33.8 |
| 6.4 | 0.016 | 0.002 | 0.014 | 0.000 | 0.042 | 0.032 | 0.358 | 0.004 | 945 | 34.5 |
| 6.6 | 0.015 | 0.002 | 0.010 | 0.000 | 0.062 | 0.035 | 0.407 | 0.005 | 988 | 36.5 |
| 6.8 | 0.010 | 0.002 | 0.009 | 0.000 | 0.072 | 0.033 | 0.420 | 0.005 | 997 | 37.3 |
| 7.0 | 0.006 | 0.001 | 0.008 | 0.000 | 0.084 | 0.030 | 0.366 | 0.004 | 945 | 35.9 |
| 7.2 | 0.003 | 0.001 | 0.007 | 0.000 | 0.103 | 0.032 | 0.345 | 0.003 | 852 | 33 |
| 7.4 | 0.002 | 0.001 | 0.004 | 0.000 | 0.091 | 0.024 | 0.265 | 0.002 | 737 | 29.3 |
| 7.6 | 0.002 | 0.001 | 0.003 | 0.000 | 0.103 | 0.024 | 0.226 | 0.002 | 634 | 26 |
| 7.8 | 0.002 | 0.001 | 0.002 | 0.000 | 0.122 | 0.026 | 0.199 | 0.001 | 532 | 22.6 |
| 8.0 | 0.001 | 0.000 | 0.001 | 0.000 | 0.093 | 0.018 | 0.139 | 0.001 | 395 | 17.4 |
| 8.2 | 0.002 | 0.000 | 0.001 | 0.000 | 0.068 | 0.014 | 0.057 | 0.000 | 246 | 11.6 |
| 8.4 | 0.001 | 0.000 | 0.000 | 0.000 | 0.058 | 0.012 | 0.021 | 0.000 | 142 | 7.44 |
| 8.6 | 0.001 | 0.000 | 0.000 | 0.000 | 0.049 | 0.010 | 0.011 | 0.000 | 89.7 | 5.28 |
| 8.8 | 0.001 | 0.000 | 0.000 | 0.000 | 0.044 | 0.008 | 0.007 | 0.000 | 65.6 | 4.14 |
| 9.0 | 0.001 | 0.000 | 0.000 | 0.000 | 0.036 | 0.006 | 0.004 | 0.000 | 52.3 | 3.44 |
| 9.2 | 0.001 | 0.000 | 0.000 | 0.000 | 0.034 | 0.005 | 0.003 | 0.000 | 45.3 | 3.07 |
| 9.4 | 0.000 | 0.000 | 0.000 | 0.000 | 0.038 | 0.006 | 0.003 | 0.000 | 41 | 2.85 |
| 9.6 | 0.000 | 0.000 | 0.000 | 0.000 | 0.031 | 0.004 | 0.002 | 0.000 | 35.1 | 2.48 |
| 9.8 | 0.000 | 0.000 | 0.000 | 0.000 | 0.023 | 0.003 | 0.001 | 0.000 | 29.5 | 2.12 |
| 10.0 | 0.000 | 0.000 | 0.000 | 0.000 | 0.028 | 0.003 | 0.001 | 0.000 | 26.5 | 1.93 |
| 10.2 | 0.000 | 0.000 | 0.000 | 0.000 | 0.024 | 0.002 | 0.000 | 0.000 | 23.6 | 1.74 |
| 10.4 | 0.000 | 0.000 | 0.000 | 0.000 | 0.020 | 0.002 | 0.000 | 0.000 | 20.1 | 1.5 |
| 10.6 | 0.000 | 0.000 | 0.000 | 0.000 | 0.017 | 0.001 | 0.000 | 0.000 | 16.8 | 1.26 |
| 10.8 | 0.000 | 0.000 | 0.000 | 0.000 | 0.016 | 0.001 | 0.000 | 0.000 | 13.8 | 1.04 |
| 11.0 | 0.000 | 0.000 | 0.000 | 0.000 | 0.012 | 0.000 | 0.000 | 0.000 | 10.4 | 0.788 |
| 11.2 | 0.000 | 0.000 | 0.000 | 0.000 | 0.007 | 0.000 | 0.000 | 0.000 | 6.63 | 0.507 |

The peaks at 1.5 keV are below. A peak's place in LAK is the energy that has the same share of the electrons above it.

| Phase | Binding energy (eV) | In LAK (eV) | Height (b/eV per atom) | Made of |
| --- | --- | --- | --- | --- |
| S2 | 2.7 ± <0.1 | 2.7 | 2780 | Os d 51%, Pd d 45% |
| S2 | 4.8 ± <0.1 | 4.8 | 2060 | Os d 50%, Pd d 43% |

### Os, a competing phase

In r²SCAN, on a 16×16×9 mesh, the Fermi level is at 13.6756 eV. The settings and the last cycles are below, and then, as a sample of VASP's projections, those of the highest filled band at the first k-point. The atoms are 2 Os, in that order.

```
ENCUT = 500
ISMEAR = 0
SIGMA = 0.1
METAGGA = R2SCAN
LORBIT = 1
RWIGS = 1.44

       N       E                     dE             d eps       ncg     rms          rms(c)
DAV:   7    -0.108178161384E+03    0.44501E-05   -0.32190E-07  3954   0.520E-03    0.180E-03
DAV:   8    -0.108178161022E+03    0.36213E-06   -0.20808E-08  3898   0.119E-03
   1 F= -.10817816E+03 E0= -.10817584E+03  d E =-.464963E-02

band    18 # energy   13.62149478 # occ.  1.55560060
ion      s     py     pz     px    dxy    dyz    dz2    dxz  x2-y2  fy3x2   fxyz   fyz2    fz3   fxz2   fzx2    fx3    tot
    1  0.000  0.000  0.312  0.000  0.000  0.000  0.000  0.000  0.000  0.000  0.000  0.000  0.013  0.000  0.000  0.000  0.325
    2  0.000  0.000  0.312  0.000  0.000  0.000  0.000  0.000  0.000  0.000  0.000  0.000  0.013  0.000  0.000  0.000  0.325
tot    0.000  0.000  0.625  0.000  0.000  0.000  0.000  0.000  0.000  0.000  0.000  0.000  0.026  0.000  0.000  0.000  0.650
```

In LAK, on a 16×16×9 mesh, the Fermi level is at 13.9355 eV. The settings and the last cycles are below, and then, as a sample of VASP's projections, those of the highest filled band at the first k-point. The atoms are 2 Os, in that order.

```
ENCUT = 500
ISMEAR = 0
SIGMA = 0.1
METAGGA = LAK
LORBIT = 1
RWIGS = 1.44

       N       E                     dE             d eps       ncg     rms          rms(c)
DAV:   7     0.955478879899E+02   -0.21433E-05   -0.11387E-06  5060   0.105E-02    0.153E-03
DAV:   8     0.955478873684E+02   -0.62151E-06   -0.21603E-07  3898   0.400E-03
   1 F= 0.95547887E+02 E0= 0.95550322E+02  d E =-.486976E-02

band    18 # energy   13.65256131 # occ.  1.99993688
ion      s     py     pz     px    dxy    dyz    dz2    dxz  x2-y2  fy3x2   fxyz   fyz2    fz3   fxz2   fzx2    fx3    tot
    1  0.000  0.000  0.312  0.000  0.000  0.000  0.000  0.000  0.000  0.000  0.000  0.000  0.012  0.000  0.000  0.000  0.325
    2  0.000  0.000  0.312  0.000  0.000  0.000  0.000  0.000  0.000  0.000  0.000  0.000  0.012  0.000  0.000  0.000  0.325
tot    0.000  0.000  0.624  0.000  0.000  0.000  0.000  0.000  0.000  0.000  0.000  0.000  0.025  0.000  0.000  0.000  0.649
```

The filled states of r²SCAN, per eV and atom, summed from VASP's projections with a Gaussian of standard deviation 0.15 eV, and the two spectra in barns per eV and atom, are below. Rows with next to no filled states are left out.

| Binding energy (eV) | Os s | Os p | Os d | Os f | At 1.5 keV | At 6 keV |
| --- | --- | --- | --- | --- | --- | --- |
| -0.4 | 0.000 | 0.000 | 0.003 | 0.000 | 64.2 | 2.23 |
| -0.2 | 0.000 | 0.003 | 0.045 | 0.002 | 234 | 8.14 |
| 0.0 | 0.002 | 0.013 | 0.225 | 0.008 | 554 | 19.2 |
| 0.2 | 0.003 | 0.028 | 0.454 | 0.016 | 904 | 31.4 |
| 0.4 | 0.003 | 0.031 | 0.536 | 0.019 | 1110 | 38.7 |
| 0.6 | 0.004 | 0.045 | 0.511 | 0.018 | 1150 | 40.4 |
| 0.8 | 0.005 | 0.056 | 0.444 | 0.015 | 1150 | 40.7 |
| 1.0 | 0.007 | 0.060 | 0.504 | 0.017 | 1210 | 43.4 |
| 1.2 | 0.008 | 0.070 | 0.584 | 0.020 | 1330 | 47.5 |
| 1.4 | 0.007 | 0.074 | 0.589 | 0.019 | 1450 | 52.1 |
| 1.6 | 0.009 | 0.085 | 0.660 | 0.020 | 1640 | 59.1 |
| 1.8 | 0.015 | 0.117 | 0.813 | 0.022 | 1910 | 68.9 |
| 2.0 | 0.018 | 0.132 | 0.944 | 0.024 | 2130 | 76.9 |
| 2.2 | 0.018 | 0.127 | 0.948 | 0.023 | 2230 | 80.4 |
| 2.4 | 0.019 | 0.115 | 0.941 | 0.022 | 2280 | 81.8 |
| 2.6 | 0.023 | 0.102 | 1.014 | 0.023 | 2350 | 83.6 |
| 2.8 | 0.025 | 0.095 | 1.046 | 0.024 | 2370 | 84.3 |
| 3.0 | 0.028 | 0.092 | 1.006 | 0.024 | 2320 | 82.5 |
| 3.2 | 0.024 | 0.091 | 0.924 | 0.021 | 2260 | 80.4 |
| 3.4 | 0.020 | 0.088 | 0.933 | 0.021 | 2320 | 82.5 |
| 3.6 | 0.023 | 0.108 | 1.147 | 0.026 | 2400 | 85.3 |
| 3.8 | 0.019 | 0.105 | 1.081 | 0.025 | 2170 | 77 |
| 4.0 | 0.010 | 0.059 | 0.610 | 0.014 | 1630 | 58.1 |
| 4.2 | 0.012 | 0.048 | 0.373 | 0.009 | 1280 | 45.9 |
| 4.4 | 0.019 | 0.076 | 0.540 | 0.013 | 1360 | 49 |
| 4.6 | 0.022 | 0.095 | 0.716 | 0.018 | 1640 | 59.1 |
| 4.8 | 0.023 | 0.101 | 0.825 | 0.020 | 1840 | 66.5 |
| 5.0 | 0.024 | 0.101 | 0.832 | 0.019 | 1880 | 67.6 |
| 5.2 | 0.023 | 0.085 | 0.754 | 0.016 | 1770 | 63.8 |
| 5.4 | 0.023 | 0.072 | 0.661 | 0.013 | 1650 | 59.5 |
| 5.6 | 0.033 | 0.076 | 0.671 | 0.012 | 1590 | 57.3 |
| 5.8 | 0.039 | 0.075 | 0.670 | 0.010 | 1510 | 55.1 |
| 6.0 | 0.047 | 0.065 | 0.547 | 0.008 | 1410 | 51.7 |
| 6.2 | 0.057 | 0.061 | 0.552 | 0.008 | 1360 | 50 |
| 6.4 | 0.064 | 0.053 | 0.537 | 0.007 | 1400 | 51.8 |
| 6.6 | 0.091 | 0.055 | 0.646 | 0.009 | 1510 | 56.1 |
| 6.8 | 0.102 | 0.052 | 0.700 | 0.009 | 1570 | 58.6 |
| 7.0 | 0.131 | 0.052 | 0.590 | 0.007 | 1510 | 57.3 |
| 7.2 | 0.160 | 0.053 | 0.571 | 0.006 | 1370 | 53.2 |
| 7.4 | 0.140 | 0.039 | 0.442 | 0.004 | 1200 | 47.7 |
| 7.6 | 0.166 | 0.039 | 0.388 | 0.003 | 1050 | 43 |
| 7.8 | 0.194 | 0.042 | 0.338 | 0.003 | 911 | 38.4 |
| 8.0 | 0.175 | 0.035 | 0.267 | 0.002 | 702 | 30.6 |
| 8.2 | 0.103 | 0.020 | 0.117 | 0.001 | 449 | 20.6 |
| 8.4 | 0.096 | 0.021 | 0.040 | 0.000 | 256 | 13.1 |
| 8.6 | 0.089 | 0.019 | 0.022 | 0.000 | 157 | 9.04 |
| 8.8 | 0.064 | 0.013 | 0.011 | 0.000 | 109 | 6.82 |
| 9.0 | 0.061 | 0.011 | 0.008 | 0.000 | 86.2 | 5.66 |
| 9.2 | 0.061 | 0.011 | 0.006 | 0.000 | 75 | 5.07 |
| 9.4 | 0.053 | 0.008 | 0.004 | 0.000 | 66.4 | 4.6 |
| 9.6 | 0.056 | 0.008 | 0.003 | 0.000 | 58.3 | 4.12 |
| 9.8 | 0.043 | 0.006 | 0.002 | 0.000 | 49.7 | 3.58 |
| 10.0 | 0.039 | 0.004 | 0.001 | 0.000 | 43.6 | 3.18 |
| 10.2 | 0.045 | 0.004 | 0.001 | 0.000 | 39.6 | 2.92 |
| 10.4 | 0.034 | 0.003 | 0.001 | 0.000 | 33.9 | 2.53 |
| 10.6 | 0.027 | 0.002 | 0.000 | 0.000 | 28.5 | 2.15 |
| 10.8 | 0.031 | 0.002 | 0.000 | 0.000 | 24.4 | 1.85 |
| 11.0 | 0.020 | 0.001 | 0.000 | 0.000 | 19.2 | 1.46 |
| 11.2 | 0.016 | 0.000 | 0.000 | 0.000 | 13.3 | 1.01 |
| 11.4 | 0.008 | 0.000 | 0.000 | 0.000 | 7.55 | 0.579 |

The peaks at 1.5 keV are below. A peak's place in LAK is the energy that has the same share of the electrons above it.

| Phase | Binding energy (eV) | In LAK (eV) | Height (b/eV per atom) | Made of |
| --- | --- | --- | --- | --- |
| Os | 3.6 ± 0.1 | 3.7 | 2400 | Os d 95% |
| Os | 4.9 ± 0.1 | 5.0 | 1880 | Os d 93% |
| Os | 6.8 ± 0.2 | 7.0 | 1570 | Os d 90% |

### Pd, a competing phase

In r²SCAN, on a 16×16×16 mesh, the Fermi level is at 8.3078 eV. The settings and the last cycles are below, and then, as a sample of VASP's projections, those of the highest filled band at the first k-point. The atoms are 1 Pd, in that order.

```
ENCUT = 500
ISMEAR = 0
SIGMA = 0.1
METAGGA = R2SCAN
LORBIT = 1
RWIGS = 1.39

       N       E                     dE             d eps       ncg     rms          rms(c)
DAV:   6    -0.214686018623E+02   -0.17363E-05   -0.52050E-06  7032   0.273E-02    0.128E-02
DAV:   7    -0.214686016174E+02    0.24494E-06   -0.62630E-08  3608   0.402E-03
   1 F= -.21468602E+02 E0= -.21463245E+02  d E =-.107127E-01

band    10 # energy    6.99071065 # occ.  2.00000000
ion      s     py     pz     px    dxy    dyz    dz2    dxz  x2-y2  fy3x2   fxyz   fyz2    fz3   fxz2   fzx2    fx3    tot
    1  0.000  0.000  0.000  0.000  0.000  0.000  0.428  0.000  0.529  0.000  0.000  0.000  0.000  0.000  0.000  0.000  0.957
```

In LAK, on a 16×16×16 mesh, the Fermi level is at 8.6541 eV. The settings and the last cycles are below, and then, as a sample of VASP's projections, those of the highest filled band at the first k-point. The atoms are 1 Pd, in that order.

```
ENCUT = 500
ISMEAR = 0
SIGMA = 0.1
METAGGA = LAK
LORBIT = 1
RWIGS = 1.39

       N       E                     dE             d eps       ncg     rms          rms(c)
DAV:   7     0.259296568523E+02   -0.10059E-05   -0.47115E-07  4328   0.119E-02    0.766E-03
DAV:   8     0.259296578215E+02    0.96920E-06   -0.46538E-07  4048   0.107E-02
   1 F= 0.25929658E+02 E0= 0.25934824E+02  d E =-.103333E-01

band    10 # energy    7.32016420 # occ.  2.00000000
ion      s     py     pz     px    dxy    dyz    dz2    dxz  x2-y2  fy3x2   fxyz   fyz2    fz3   fxz2   fzx2    fx3    tot
    1  0.000  0.000  0.000  0.000  0.000  0.000  0.025  0.000  0.933  0.000  0.000  0.000  0.000  0.000  0.000  0.000  0.958
```

The filled states of r²SCAN, per eV and atom, summed from VASP's projections with a Gaussian of standard deviation 0.15 eV, and the two spectra in barns per eV and atom, are below. Rows with next to no filled states are left out.

| Binding energy (eV) | Pd s | Pd p | Pd d | Pd f | At 1.5 keV | At 6 keV |
| --- | --- | --- | --- | --- | --- | --- |
| -0.4 | 0.000 | 0.000 | 0.014 | 0.000 | 260 | 2.93 |
| -0.2 | 0.001 | 0.002 | 0.246 | 0.001 | 899 | 10.1 |
| 0.0 | 0.004 | 0.007 | 1.153 | 0.003 | 1930 | 21.7 |
| 0.2 | 0.005 | 0.012 | 1.835 | 0.006 | 2770 | 31.4 |
| 0.4 | 0.010 | 0.019 | 1.756 | 0.008 | 3010 | 34.4 |
| 0.6 | 0.018 | 0.033 | 1.519 | 0.008 | 2850 | 33.1 |
| 0.8 | 0.019 | 0.037 | 1.368 | 0.009 | 2710 | 31.8 |
| 1.0 | 0.014 | 0.036 | 1.522 | 0.011 | 2740 | 32.1 |
| 1.2 | 0.015 | 0.038 | 1.466 | 0.010 | 2860 | 33.6 |
| 1.4 | 0.018 | 0.050 | 1.739 | 0.013 | 3000 | 35.3 |
| 1.6 | 0.017 | 0.051 | 1.688 | 0.012 | 2960 | 35.2 |
| 1.8 | 0.023 | 0.056 | 1.397 | 0.010 | 2790 | 33.8 |
| 2.0 | 0.030 | 0.077 | 1.437 | 0.011 | 2740 | 33.6 |
| 2.2 | 0.028 | 0.074 | 1.431 | 0.010 | 2930 | 35.9 |
| 2.4 | 0.027 | 0.073 | 1.759 | 0.011 | 3350 | 40.9 |
| 2.6 | 0.041 | 0.093 | 2.277 | 0.012 | 3700 | 45.2 |
| 2.8 | 0.046 | 0.088 | 2.006 | 0.011 | 3570 | 43.7 |
| 3.0 | 0.035 | 0.073 | 1.584 | 0.009 | 3100 | 38.1 |
| 3.2 | 0.027 | 0.057 | 1.362 | 0.008 | 2700 | 33.1 |
| 3.4 | 0.025 | 0.056 | 1.334 | 0.009 | 2500 | 30.6 |
| 3.6 | 0.023 | 0.063 | 1.284 | 0.008 | 2390 | 29.5 |
| 3.8 | 0.025 | 0.068 | 1.225 | 0.007 | 2300 | 28.7 |
| 4.0 | 0.036 | 0.062 | 1.134 | 0.006 | 2270 | 28.8 |
| 4.2 | 0.054 | 0.057 | 1.205 | 0.006 | 2400 | 31.3 |
| 4.4 | 0.098 | 0.062 | 1.424 | 0.007 | 2670 | 36 |
| 4.6 | 0.158 | 0.065 | 1.599 | 0.007 | 2840 | 39.8 |
| 4.8 | 0.193 | 0.058 | 1.491 | 0.006 | 2660 | 39 |
| 5.0 | 0.197 | 0.043 | 1.110 | 0.003 | 2140 | 32.9 |
| 5.2 | 0.164 | 0.027 | 0.705 | 0.002 | 1450 | 23.7 |
| 5.4 | 0.105 | 0.015 | 0.307 | 0.001 | 800 | 14.6 |
| 5.6 | 0.083 | 0.012 | 0.074 | 0.000 | 357 | 8.05 |
| 5.8 | 0.055 | 0.007 | 0.012 | 0.000 | 140 | 4.58 |
| 6.0 | 0.046 | 0.005 | 0.003 | 0.000 | 65.6 | 3.15 |
| 6.2 | 0.049 | 0.004 | 0.002 | 0.000 | 44.8 | 2.59 |
| 6.4 | 0.035 | 0.003 | 0.001 | 0.000 | 34.8 | 2.13 |
| 6.6 | 0.032 | 0.002 | 0.000 | 0.000 | 26.8 | 1.7 |
| 6.8 | 0.024 | 0.001 | 0.000 | 0.000 | 19.6 | 1.27 |
| 7.0 | 0.014 | 0.000 | 0.000 | 0.000 | 12.1 | 0.795 |

The peaks at 1.5 keV are below. A peak's place in LAK is the energy that has the same share of the electrons above it.

| Phase | Binding energy (eV) | In LAK (eV) | Height (b/eV per atom) | Made of |
| --- | --- | --- | --- | --- |
| Pd | 0.4 ± <0.1 | 0.4 | 3010 | Pd d 99% |
| Pd | 1.5 ± <0.1 | 1.5 | 3010 | Pd d 98% |
| Pd | 2.6 ± 0.1 | 2.5 | 3700 | Pd d 97% |
| Pd | 4.6 ± 0.1 | 4.5 | 2840 | Pd d 94% |

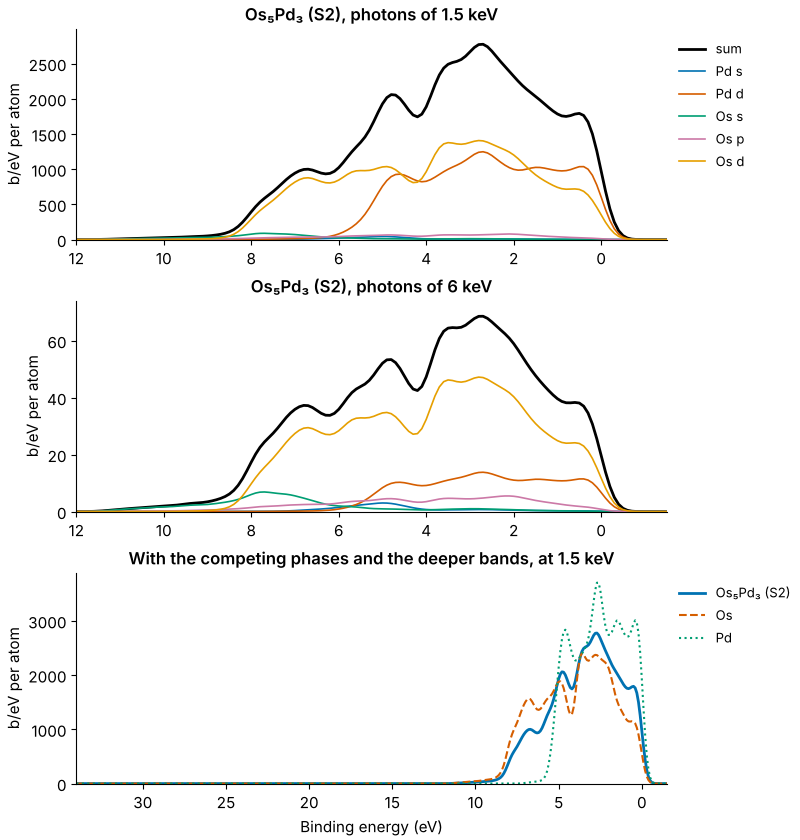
The valence photoemission of Os5Pd3 (S2) in r²SCAN without spin–orbit coupling, by orbital at two photon energies, and beside its competing phases. Each crystal's energies are counted from its own valence top, or Fermi level if it has no gap, and lines are drawn 0.6 eV wide. The first two panels are scaled to the upper band, so a deeper peak may run off them.


Each is the whole time from the start to the converged result. Like runs can differ several times over from one machine to another.

```
```

## Surface energies, cleavage and equilibrium shape of Os₅Pd₃, polymorph S2

### Set-up

The slabs are cut from polymorph S2, as DFT relaxed it. Miller indices refer to the conventional R3m cell with a = 2.735, b = 2.735 and c = 105.542 Å, α = 90.0°, β = 90.0° and γ = 120.0°, and have three indices.

A face's energy γ is what it costs to make a unit of its area, found from a slab with two faces: γ = (E_slab − N e_crystal)/2A, where the slab has N atoms and A is the area of one side. It sets which faces a crystal shows, where it cleaves, and how much small particles or thin films pay for their surface.

The many faces and cuts are ranked first in PET-MAD, an open machine-learned potential trained on r²SCAN, with the D3 dispersion correction added. D3 alone treats Pd as Ag and Os as Au. The faces tried are the lattice's densest planes and those whose planes of atoms lie furthest apart. Each is cut between every two planes of atoms, through a plane whose atoms can be shared between the two sides, and along the path that breaks the weakest bonds, which needn't be flat. Every slab has the crystal's own composition. The lowest cuts are relaxed with their middle held, first in their own symmetry and then after a random shake of 0.1 Å.

### The ranking in PET-MAD

| Face | Spacing of lattice planes (Å) | Widest empty space between planes of atoms (Å) | Faces of its kind, with their opposites |
| --- | --- | --- | --- |
| (001) | 35.18 | 2.29 | 2 |
| (101) | 2.37 | 0.58 | 6 |
| (012) | 2.37 | 0.41 | 6 |
| (104) | 2.36 | 0.37 | 6 |
| (015) | 2.35 | 0.37 | 6 |
| (107) | 2.34 | 0.28 | 6 |
| (018) | 2.33 | 0.37 | 6 |
| (1 0 10) | 2.31 | 0.31 | 6 |
| (0 1 11) | 2.30 | 0.38 | 6 |
| (1 0 13) | 2.27 | 0.63 | 6 |
| (110) | 1.37 | 1.37 | 6 |
| (1 0 16) | 2.23 | 0.66 | 6 |
| (0 1 26) | 2.05 | 0.66 | 6 |

For the cuts that were relaxed the program returned the following, with energies in J/m². Each relaxation has at most 90 steps, and a shake is kept only if it gains over 0.02 J/m² and 4%. A result is rejected if an atom moves over 3 Å, atoms come too close, the slab swells by 2.4 Å or its surface energy falls below −0.03 J/m², which may also drop a real reconstruction. Broken bonds are counted for one surface cell, whose area is given. A bond's cutoff is put in the widest gap among that pair's distances in the crystal, between 1.15 and 1.4 times the shortest, which gives 3.35 Å for Os–Os, 3.47 Å for Os–Pd and 3.49 Å for Pd–Pd.

| Face | Atoms | Area (Å²) | Like sides | Broken bonds | Largest move (Å) | As cut | Relaxed | Shaken |
| --- | --- | --- | --- | --- | --- | --- | --- | --- |
| (001) | 16 | 6.5 | no | 3 Pd–Pd | 0.05 | 1.960 | 1.952 | 1.952 |
| (001) | 16 | 6.5 | no | 3 Pd–Pd | 0.04 | 1.981 | 1.976 | 1.976 |
| (001) | 16 | 6.5 | no | 3 Pd–Pd | 0.05 | 2.031 | 2.022 | 2.022 |
| (001) | 16 | 6.5 | no | 3 Pd–Pd | 0.07 | 2.057 | 2.050 | 2.050 |
| (104) | 80 | 96.6 | no | 29 Os–Os, 2 Os–Pd, 17 Pd–Pd | 0.20 | 3.405 | 3.263 | 3.263 |
| (107) | 80 | 97.4 | no | 29 Os–Os, 2 Os–Pd, 18 Pd–Pd | 0.20 | 3.414 | 3.271 | 3.271 |
| (101) | 80 | 96.2 | no | 18 Pd–Pd, 29 Os–Os, 2 Os–Pd | 0.20 | 3.442 | 3.288 | 3.288 |
| (101) | 160 | 192.5 | no | 36 Pd–Pd, 58 Os–Os, 4 Os–Pd | 0.20 | 3.442 | 3.289 | 3.289 |
| (101) | 80 | 96.2 | no | 29 Os–Os, 2 Os–Pd, 18 Pd–Pd | 0.19 | 3.442 | 3.290 | 3.290 |
| (1 0 10) | 80 | 98.6 | no | 29 Os–Os, 3 Os–Pd, 18 Pd–Pd | 0.22 | 3.426 | 3.291 | 3.291 |
| (101) | 80 | 96.2 | no | 29 Os–Os, 2 Os–Pd, 18 Pd–Pd | 0.21 | 3.448 | 3.302 | 3.302 |
| (101) | 80 | 96.2 | no | 17 Pd–Pd, 3 Os–Pd, 29 Os–Os | 0.22 | 3.460 | 3.309 | 3.309 |
| (012) | 80 | 96.3 | no | 2 Os–Pd, 29 Os–Os, 19 Pd–Pd | 0.21 | 3.470 | 3.314 | 3.314 |
| (104) | 80 | 96.6 | no | 18 Pd–Pd, 29 Os–Os, 3 Os–Pd | 0.29 | 3.480 | 3.322 | 3.322 |
| (1 0 13) | 80 | 100.2 | no | 30 Os–Os, 3 Os–Pd, 18 Pd–Pd | 0.24 | 3.459 | 3.326 | 3.326 |
| (012) | 80 | 96.3 | no | 18 Pd–Pd, 3 Os–Pd, 29 Os–Os | 0.22 | 3.485 | 3.327 | 3.327 |
| (012) | 160 | 192.6 | no | 36 Pd–Pd, 6 Os–Pd, 58 Os–Os | 0.22 | 3.485 | 3.328 | 3.328 |
| (012) | 80 | 96.3 | no | 3 Os–Pd, 29 Os–Os, 18 Pd–Pd | 0.22 | 3.485 | 3.328 | 3.328 |
| (015) | 80 | 96.8 | no | 2 Os–Pd, 29 Os–Os, 20 Pd–Pd | 0.20 | 3.487 | 3.335 | 3.335 |
| (1 0 10) | 80 | 98.6 | no | 30 Os–Os, 3 Os–Pd, 17 Pd–Pd | 0.27 | 3.483 | 3.336 | 3.336 |
| (015) | 80 | 96.8 | no | 3 Os–Pd, 29 Os–Os, 19 Pd–Pd | 0.21 | 3.499 | 3.342 | 3.342 |
| (1 0 16) | 80 | 102.2 | no | 31 Os–Os, 18 Pd–Pd, 3 Os–Pd | 0.23 | 3.486 | 3.352 | 3.352 |
| (1 0 16) | 80 | 102.2 | no | 18 Pd–Pd, 31 Os–Os, 3 Os–Pd | 0.26 | 3.483 | 3.353 | 3.353 |
| (1 0 13) | 80 | 100.2 | no | 31 Os–Os, 2 Os–Pd, 18 Pd–Pd | 0.23 | 3.499 | 3.354 | 3.354 |
| (1 0 16) | 80 | 102.2 | no | 18 Pd–Pd, 31 Os–Os, 3 Os–Pd | 0.22 | 3.490 | 3.356 | 3.356 |
| (018) | 80 | 97.7 | no | 3 Os–Pd, 29 Os–Os, 20 Pd–Pd | 0.21 | 3.502 | 3.359 | 3.359 |
| (1 0 13) | 160 | 200.4 | no | 35 Pd–Pd, 5 Os–Pd, 62 Os–Os | 0.33 | 3.507 | 3.361 | 3.361 |
| (018) | 80 | 97.7 | no | 2 Os–Pd, 29 Os–Os, 21 Pd–Pd | 0.20 | 3.491 | 3.375 | 3.375 |
| (1 0 16) | 80 | 102.2 | no | 2 Os–Pd, 32 Os–Os, 18 Pd–Pd | 0.25 | 3.518 | 3.376 | 3.376 |
| (0 1 11) | 80 | 99.1 | no | 3 Os–Pd, 29 Os–Os, 21 Pd–Pd | 0.22 | 3.496 | 3.380 | 3.380 |
| (1 0 13) | 80 | 100.2 | no | 29 Os–Os, 3 Os–Pd, 21 Pd–Pd | 0.26 | 3.498 | 3.382 | 3.382 |
| (107) | 80 | 97.4 | no | 30 Os–Os, 19 Pd–Pd, 2 Os–Pd | 0.19 | 3.539 | 3.384 | 3.384 |
| (107) | 80 | 97.4 | no | 18 Pd–Pd, 30 Os–Os, 3 Os–Pd | 0.29 | 3.549 | 3.390 | 3.389 |
| (015) | 160 | 193.6 | no | 60 Os–Os, 4 Os–Pd, 38 Pd–Pd | 0.19 | 3.549 | 3.392 | 3.392 |
| (015) | 80 | 96.8 | no | 30 Os–Os, 2 Os–Pd, 19 Pd–Pd | 0.19 | 3.549 | 3.392 | 3.392 |
| (104) | 160 | 193.2 | no | 60 Os–Os, 36 Pd–Pd, 6 Os–Pd | 0.29 | 3.560 | 3.399 | 3.399 |
| (104) | 160 | 193.2 | no | 36 Pd–Pd, 60 Os–Os, 6 Os–Pd | 0.30 | 3.564 | 3.403 | 3.403 |
| (015) | 80 | 96.8 | no | 30 Os–Os, 18 Pd–Pd, 3 Os–Pd | 0.22 | 3.564 | 3.405 | 3.405 |
| (018) | 80 | 97.7 | no | 30 Os–Os, 3 Os–Pd, 19 Pd–Pd | 0.22 | 3.562 | 3.406 | 3.406 |
| (1 0 10) | 160 | 197.2 | no | 62 Os–Os, 6 Os–Pd, 34 Pd–Pd | 0.28 | 3.558 | 3.408 | 3.408 |
| (1 0 10) | 160 | 197.2 | no | 62 Os–Os, 6 Os–Pd, 34 Pd–Pd | 0.27 | 3.561 | 3.410 | 3.410 |
| (0 1 11) | 160 | 198.2 | no | 4 Os–Pd, 62 Os–Os, 40 Pd–Pd | 0.26 | 3.594 | 3.432 | 3.432 |
| (0 1 11) | 80 | 99.1 | no | 2 Os–Pd, 31 Os–Os, 20 Pd–Pd | 0.26 | 3.594 | 3.432 | 3.432 |
| (0 1 26) | 80 | 111.4 | no | 21 Pd–Pd, 3 Os–Pd, 34 Os–Os | 0.19 | 3.559 | 3.440 | 3.440 |
| (018) | 80 | 97.7 | no | 31 Os–Os, 2 Os–Pd, 19 Pd–Pd | 0.26 | 3.607 | 3.442 | 3.442 |
| (018) | 80 | 97.7 | no | 31 Os–Os, 2 Os–Pd, 19 Pd–Pd | 0.27 | 3.605 | 3.442 | 3.442 |
| (107) | 160 | 194.8 | no | 62 Os–Os, 38 Pd–Pd, 4 Os–Pd | 0.22 | 3.611 | 3.451 | 3.451 |
| (0 1 11) | 160 | 198.2 | no | 62 Os–Os, 39 Pd–Pd, 5 Os–Pd | 0.26 | 3.610 | 3.454 | 3.454 |
| (0 1 26) | 160 | 222.8 | no | 44 Pd–Pd, 6 Os–Pd, 68 Os–Os | 0.28 | 3.594 | 3.467 | 3.467 |
| (0 1 26) | 160 | 222.8 | no | 70 Os–Os, 42 Pd–Pd, 6 Os–Pd | 0.22 | 3.618 | 3.485 | 3.485 |
| (0 1 26) | 160 | 222.8 | no | 46 Pd–Pd, 6 Os–Pd, 68 Os–Os | 0.32 | 3.625 | 3.494 | 3.494 |
| (110) | 112 | 166.6 | yes | 34 Pd–Pd, 58 Os–Os, 4 Os–Pd | 0.24 | 3.946 | 3.697 | 3.697 |

A face's best cut is its lowest, though a tie within 5% goes to one with like sides, and then to the one with fewest atoms.

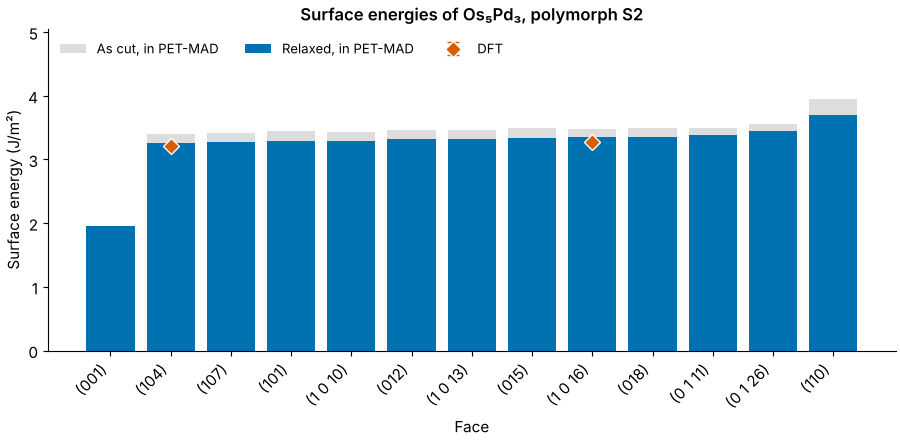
The energy of each face's best cut, before and after relaxing in PET-MAD, and in DFT for the faces that were run there, with their numerical errors where those are larger than the markers.

### The equilibrium shape

By Wulff's construction, the shape of least surface energy for its volume has each face at a distance from the centre in proportion to its γ. A face whose plane lies outside the others' doesn't appear. Where a slab's sides differ, both get their mean energy.

| Face | γ (J/m²) | Share of the area |
| --- | --- | --- |
| (001) | 1.952 | 39% |
| (104) | 3.263 | 11% |
| (107) | 3.271 | 6% |
| (101) | 3.288 | 3% |
| (1 0 10) | 3.291 | 7% |
| (012) | 3.314 | 2% |
| (1 0 13) | 3.326 | 1% |
| (015) | 3.335 | 4% |
| (1 0 16) | 3.352 | 8% |
| (018) | 3.359 | 3% |
| (0 1 11) | 3.380 | 7% |
| (0 1 26) | 3.440 | 8% |
| (110) | 3.697 | 2% |

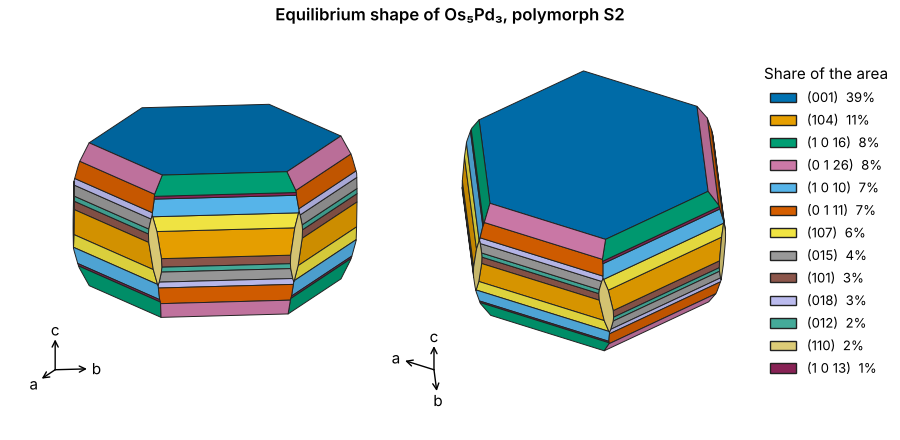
The equilibrium shape by Wulff's construction from PET-MAD's surface energies, seen from two directions. Faces that symmetry makes equal share a colour with their opposites, and the arrows are the cell's edges.

The mean over the area is Σ share × γ = 2.797 J/m², and the faces' spread about it is 24% of that. With the distances in units of γ, the shape has an area of 144.3 and a volume of 134.5, so its shape factor A/V^(2/3) is 5.50, against (36π)^(1/3) = 4.84 for a sphere. The crystal has 14.24 Å³ an atom, so a particle whose volume is that of a cube of side L has a surface energy per atom of 174.58 meV/Å² × 5.50 × 14.24 Å³/L, which is 273 meV for 5 nm, 68 meV for 20 nm and 14 meV for 100 nm.

### Slabs in DFT

The faces (104) and (1 0 16) are calculated in r²SCAN+rVV10, in VASP with a 600 eV cutoff. As it is calculated here, without spin or U, the crystal is a metal, so its levels are smeared by a Gaussian of 0.1 eV, and the energies used are energy(sigma->0). Each run starts from PET-MAD's slab. After each DFT point, the next geometry is the least of PET-MAD's energy with its slope corrected to DFT's forces, within 0.2 Å.

#### The (104) face

The slab has 80 atoms in 5 repeats of the crystal, and as cut is 12.9 Å thick between its outermost atoms, with 14.4 Å of vacuum. Its surface cell is 2.735 by 35.322 Å at 90.0°, with an area of 96.59 Å², and its k-mesh is 12×1×1. The cut breaks 29 Os–Os bonds, 2 Os–Pd bonds and 17 Pd–Pd bonds in each surface cell. For speed the projectors are applied in real space, here and in the crystal's run. Its two sides differ, so a dipole correction is applied, and the energy is the mean of the two. The 30 atoms nearest the middle are held.

The crystal itself is calculated first, in a cell with the same surface vectors and a 12×1×14 mesh, so that errors of the mesh cancel. VASP printed:

```
  FREE ENERGIE OF THE ION-ELECTRON SYSTEM (eV)
  ---------------------------------------------------
  free  energy   TOTEN  =      -664.41293264 eV

  energy  without entropy=     -664.32629927  energy(sigma->0) =     -664.36961595

 POSITION                                       TOTAL-FORCE (eV/Angst)
 -----------------------------------------------------------------------------------
      1.36730     23.78909      0.39706         0.000000      0.000542     -0.000049
      2.73460     19.31974      1.59079         0.000000      0.003286     -0.000295
      1.36730     21.66299      2.17306         0.000000      0.000333     -0.000030
      2.73460     26.12151      0.98030        -0.000000     -0.000535      0.000048
      1.36730     28.47127      1.56198        -0.000000     -0.002590      0.000232
      2.73460     30.68028      0.57112        -0.000000     -0.005182      0.000465
      2.73460      6.24593      1.17907        -0.000000     -0.003782      0.000339
      2.73460     34.97454      0.18569        -0.000000     -0.003697      0.000332
      2.73460      1.94320      1.56526        -0.000000     -0.036731      0.003297
      1.36730      4.17148      2.15784         0.000000      0.032300     -0.002899
      2.73460     14.83490      0.40816        -0.000000     -0.013209      0.001186
      1.36730      8.45715      1.77318        -0.000000     -0.001185      0.000106
      2.73460     10.53122      0.79444        -0.000000     -0.022333      0.002005
      1.36730     12.76115      1.38688         0.000000      0.045979     -0.004127
      1.36730     17.00243      1.00620         0.000000      0.004555     -0.000409
      2.73460     33.02542      1.94580         0.000000      0.002248     -0.000202
 -----------------------------------------------------------------------------------
    total drift:                                0.004918     -0.005625     -0.004280
```

Its 16 atoms have −664.3696 eV, or −41.52310 eV each, and its largest force is 0.046 eV/Å. Those leftover forces are taken off the slab's, and the work that they do is added back to its energy, so that only the face moves the atoms.

The slab's point 1:

```
       N       E                     dE             d eps       ncg     rms          rms(c)
DAV:   1    -0.352770840966E+06   -0.35277E+06   -0.32616E+06 19065   0.448E+03    0.134E+04
DAV:   2    -0.106228113509E+06    0.24654E+06   -0.25019E+05 16845   0.205E+03    0.245E+03
DAV:   3    -0.471181552097E+04    0.10152E+06   -0.12132E+06 21195   0.214E+03    0.313E+03
DAV:   4    -0.113742882026E+05   -0.66625E+04   -0.22124E+05 20040   0.132E+03    0.250E+03
DAV:   5    -0.101880799842E+05    0.11862E+04   -0.17903E+05 18480   0.102E+03    0.110E+03
DAV:   6    -0.438344151170E+04    0.58046E+04   -0.55267E+04 15705   0.772E+02    0.168E+03
DAV:   7    -0.361439571512E+04    0.76905E+03   -0.40581E+04 19320   0.332E+02    0.189E+03
DAV:   8    -0.504009153210E+04   -0.14257E+04   -0.17700E+04 18930   0.288E+02    0.168E+03
DAV:   9    -0.551213289887E+04   -0.47204E+03   -0.66454E+03 17910   0.168E+02    0.162E+03
DAV:  10    -0.525945122009E+04    0.25268E+03   -0.90154E+02 18300   0.589E+01    0.156E+03
DAV:  11    -0.532120502218E+04   -0.61754E+02   -0.18654E+02 16800   0.203E+01    0.153E+03
DAV:  12    -0.490300878420E+04    0.41820E+03   -0.15328E+02 16785   0.248E+01    0.153E+03
DAV:  13    -0.459364961830E+04    0.30936E+03   -0.18889E+02 16320   0.248E+01    0.150E+03
DAV:  14    -0.443536548524E+04    0.15828E+03   -0.16354E+03 17640   0.865E+01    0.120E+03
DAV:  15    -0.403086872543E+04    0.40450E+03   -0.16871E+03 17280   0.572E+01    0.115E+03
DAV:  16    -0.387794821632E+04    0.15292E+03   -0.56313E+02 16425   0.516E+01    0.977E+02
DAV:  17    -0.366307999121E+04    0.21487E+03   -0.31399E+02 16515   0.379E+01    0.864E+02
DAV:  18    -0.366736927967E+04   -0.42893E+01   -0.25105E+02 15915   0.544E+01    0.689E+02
DAV:  19    -0.352436476290E+04    0.14300E+03   -0.30042E+02 16995   0.322E+01    0.624E+02
DAV:  20    -0.348986016236E+04    0.34505E+02   -0.17854E+02 15120   0.421E+01    0.512E+02
DAV:  21    -0.357919766753E+04   -0.89338E+02   -0.29424E+02 17280   0.670E+01    0.483E+02
DAV:  22    -0.348403817112E+04    0.95159E+02   -0.13161E+02 15315   0.278E+01    0.428E+02
DAV:  23    -0.350576912831E+04   -0.21731E+02   -0.39775E+01 16290   0.150E+01    0.422E+02
DAV:  24    -0.353488567826E+04   -0.29117E+02   -0.17058E+01 16485   0.103E+01    0.419E+02
DAV:  25    -0.354452389117E+04   -0.96382E+01   -0.26905E+01 17715   0.145E+01    0.375E+02
DAV:  26    -0.344035931457E+04    0.10416E+03   -0.69580E+01 16275   0.223E+01    0.306E+02
DAV:  27    -0.346879422116E+04   -0.28435E+02   -0.48477E+01 16830   0.191E+01    0.243E+02
DAV:  28    -0.343839947586E+04    0.30395E+02   -0.32602E+01 15555   0.116E+01    0.175E+02
DAV:  29    -0.342186723806E+04    0.16532E+02   -0.18244E+01 15315   0.117E+01    0.137E+02
DAV:  30    -0.338654028248E+04    0.35327E+02   -0.20509E+01 16695   0.996E+00    0.955E+01
DAV:  31    -0.339227014691E+04   -0.57299E+01   -0.13297E+01 15915   0.115E+01    0.815E+01
DAV:  32    -0.337355008257E+04    0.18720E+02   -0.97385E+00 16350   0.883E+00    0.641E+01
DAV:  33    -0.337221971365E+04    0.13304E+01   -0.93872E+00 15960   0.622E+00    0.729E+01
DAV:  34    -0.336774501006E+04    0.44747E+01   -0.87104E-01 16410   0.258E+00    0.699E+01
DAV:  35    -0.336598013459E+04    0.17649E+01   -0.26111E-01 16890   0.167E+00    0.706E+01
DAV:  36    -0.334838622947E+04    0.17594E+02   -0.50591E+00 17415   0.802E+00    0.607E+01
DAV:  37    -0.333861858610E+04    0.97676E+01   -0.28065E+00 17730   0.504E+00    0.586E+01
DAV:  38    -0.333196134624E+04    0.66572E+01   -0.21536E+00 17295   0.445E+00    0.573E+01
DAV:  39    -0.332370382099E+04    0.82575E+01   -0.14516E+00 17925   0.455E+00    0.552E+01
DAV:  40    -0.331737525047E+04    0.63286E+01   -0.32131E+00 17700   0.560E+00    0.540E+01
DAV:  41    -0.330059299565E+04    0.16782E+02   -0.83181E+00 17550   0.117E+01    0.447E+01
DAV:  42    -0.329617471437E+04    0.44183E+01   -0.90191E+00 17655   0.810E+00    0.391E+01
DAV:  43    -0.328950746669E+04    0.66672E+01   -0.41225E+00 18015   0.680E+00    0.326E+01
DAV:  44    -0.329028475045E+04   -0.77728E+00   -0.11942E+00 15270   0.257E+00    0.332E+01
DAV:  45    -0.329028229256E+04    0.24579E-02   -0.13789E-01 16965   0.124E+00    0.335E+01
DAV:  46    -0.328913956795E+04    0.11427E+01   -0.16127E-01 17370   0.174E+00    0.318E+01
DAV:  47    -0.330992081417E+04   -0.20781E+02   -0.26752E+01 18135   0.201E+01    0.774E+01
DAV:  48    -0.330368008102E+04    0.62407E+01   -0.55166E+00 14295   0.395E+00    0.777E+01
DAV:  49    -0.330280609350E+04    0.87399E+00   -0.56516E-01 17475   0.159E+00    0.769E+01
DAV:  50    -0.330251323989E+04    0.29285E+00   -0.68013E-02 18855   0.416E-01    0.766E+01
DAV:  51    -0.330163679553E+04    0.87644E+00   -0.68229E-02 16800   0.713E-01    0.755E+01
DAV:  52    -0.328577077124E+04    0.15866E+02   -0.23447E+01 16575   0.127E+01    0.316E+01
DAV:  53    -0.328407435115E+04    0.16964E+01   -0.68285E+00 15915   0.652E+00    0.189E+01
DAV:  54    -0.328457033103E+04   -0.49598E+00   -0.51973E+00 17790   0.582E+00    0.146E+01
DAV:  55    -0.328541698509E+04   -0.84665E+00   -0.12253E+00 17475   0.368E+00    0.151E+01
DAV:  56    -0.328572840140E+04   -0.31142E+00   -0.42128E-01 17400   0.240E+00    0.150E+01
DAV:  57    -0.328667081647E+04   -0.94242E+00   -0.98773E-01 17295   0.357E+00    0.145E+01
DAV:  58    -0.328639745292E+04    0.27336E+00   -0.15849E+00 15390   0.416E+00    0.122E+01
DAV:  59    -0.328627981653E+04    0.11764E+00   -0.94112E-01 15645   0.277E+00    0.105E+01
DAV:  60    -0.328581661664E+04    0.46320E+00   -0.85318E-01 16335   0.346E+00    0.106E+01
DAV:  61    -0.328555093923E+04    0.26568E+00   -0.54715E-01 16980   0.167E+00    0.892E+00
DAV:  62    -0.328527162491E+04    0.27931E+00   -0.13829E-01 17235   0.155E+00    0.830E+00
DAV:  63    -0.328487555682E+04    0.39607E+00   -0.20602E-01 17415   0.159E+00    0.698E+00
DAV:  64    -0.328434125283E+04    0.53430E+00   -0.27805E-01 17070   0.230E+00    0.600E+00
DAV:  65    -0.328389495598E+04    0.44630E+00   -0.30154E-01 17820   0.218E+00    0.560E+00
DAV:  66    -0.328375524314E+04    0.13971E+00   -0.90784E-02 18090   0.945E-01    0.535E+00
DAV:  67    -0.328371389983E+04    0.41343E-01   -0.76816E-02 16005   0.920E-01    0.474E+00
DAV:  68    -0.328361883002E+04    0.95070E-01   -0.50003E-02 17535   0.736E-01    0.422E+00
DAV:  69    -0.328351142101E+04    0.10741E+00   -0.45355E-02 17760   0.769E-01    0.363E+00
DAV:  70    -0.328340919000E+04    0.10223E+00   -0.61741E-02 17715   0.854E-01    0.291E+00
DAV:  71    -0.328340273415E+04    0.64558E-02   -0.33901E-02 15360   0.663E-01    0.263E+00
DAV:  72    -0.328336764290E+04    0.35091E-01   -0.12106E-01 17955   0.875E-01    0.304E+00
DAV:  73    -0.328334929458E+04    0.18348E-01   -0.23301E-02 16920   0.392E-01    0.277E+00
DAV:  74    -0.328335295686E+04   -0.36623E-02   -0.50972E-03 14505   0.225E-01    0.273E+00
DAV:  75    -0.328334217027E+04    0.10787E-01   -0.43916E-03 15990   0.219E-01    0.238E+00
DAV:  76    -0.328332618976E+04    0.15981E-01   -0.31313E-02 17475   0.541E-01    0.165E+00
DAV:  77    -0.328332038899E+04    0.58008E-02   -0.20079E-02 15150   0.449E-01    0.993E-01
DAV:  78    -0.328332063922E+04   -0.25023E-03   -0.42698E-03 15495   0.169E-01    0.783E-01
DAV:  79    -0.328332007849E+04    0.56073E-03   -0.51234E-03 15780   0.244E-01    0.667E-01
DAV:  80    -0.328331772429E+04    0.23542E-02   -0.33829E-03 16920   0.175E-01    0.587E-01
DAV:  81    -0.328331664128E+04    0.10830E-02   -0.15212E-03 16095   0.123E-01    0.546E-01
DAV:  82    -0.328331661902E+04    0.22263E-04   -0.37894E-03 17070   0.161E-01    0.535E-01
DAV:  83    -0.328331630930E+04    0.30971E-03   -0.12370E-03 14175   0.106E-01    0.475E-01
DAV:  84    -0.328331733113E+04   -0.10218E-02   -0.13447E-03 15090   0.925E-02    0.409E-01
DAV:  85    -0.328331739770E+04   -0.66570E-04   -0.59147E-04 13620   0.673E-02    0.317E-01
DAV:  86    -0.328331848758E+04   -0.10899E-02   -0.93822E-04 14220   0.592E-02    0.229E-01
DAV:  87    -0.328332066376E+04   -0.21762E-02   -0.10329E-03 15900   0.103E-01    0.133E-01
DAV:  88    -0.328332303633E+04   -0.23726E-02   -0.71919E-04 14610   0.829E-02    0.812E-02
DAV:  89    -0.328332609358E+04   -0.30572E-02   -0.47132E-04 12780   0.479E-02    0.685E-02
DAV:  90    -0.328332884394E+04   -0.27504E-02   -0.33558E-04 12450   0.408E-02    0.847E-02
DAV:  91    -0.328333093134E+04   -0.20874E-02   -0.21112E-04 10980   0.426E-02    0.801E-02
DAV:  92    -0.328332988931E+04    0.10420E-02   -0.30650E-04  9900   0.420E-02    0.420E-02
DAV:  93    -0.328333077415E+04   -0.88484E-03   -0.66918E-05  8730   0.235E-02    0.436E-02
DAV:  94    -0.328333171666E+04   -0.94251E-03   -0.48375E-05  8055   0.252E-02    0.341E-02
DAV:  95    -0.328333295108E+04   -0.12344E-02   -0.81308E-05  9210   0.248E-02    0.385E-02
DAV:  96    -0.328333379597E+04   -0.84489E-03   -0.49601E-05  7830   0.229E-02    0.233E-02
DAV:  97    -0.328333464989E+04   -0.85392E-03   -0.71371E-05  9105   0.192E-02    0.216E-02
DAV:  98    -0.328333535584E+04   -0.70595E-03   -0.50119E-05  8265   0.190E-02    0.160E-02
DAV:  99    -0.328333593473E+04   -0.57888E-03   -0.55269E-05  8580   0.159E-02    0.116E-02
DAV: 100    -0.328333620692E+04   -0.27219E-03   -0.22967E-05  7305   0.145E-02    0.101E-02
DAV: 101    -0.328333635148E+04   -0.14456E-03   -0.20078E-05  6825   0.124E-02    0.708E-03
DAV: 102    -0.328333643499E+04   -0.83511E-04   -0.18194E-05  7155   0.119E-02    0.701E-03
DAV: 103    -0.328333646495E+04   -0.29955E-04   -0.93822E-06  6000   0.105E-02    0.371E-03
DAV: 104    -0.328333649102E+04   -0.26070E-04   -0.79929E-06  6000   0.829E-03    0.323E-03
DAV: 105    -0.328333650274E+04   -0.11723E-04   -0.66503E-06  5925   0.801E-03
   1 F= -.32833365E+04 E0= -.32830876E+04  d E =-.497754E+00

  FREE ENERGIE OF THE ION-ELECTRON SYSTEM (eV)
  ---------------------------------------------------
  free  energy   TOTEN  =     -3283.33650274 eV

  energy  without entropy=    -3282.83874864  energy(sigma->0) =    -3283.08762569

 dipolmoment           0.000000      0.000000      0.009644 electrons x Angstroem

 POSITION                                       TOTAL-FORCE (eV/Angst)
 -----------------------------------------------------------------------------------
      1.36730     19.10578      8.28771         0.000000     -0.055395     -0.019755
      2.73460     21.43584      8.95196        -0.000000      0.002800     -0.038496
      1.36730     23.77465      9.52492         0.000000     -0.002099      0.012585
      2.73460     30.63630      9.65254        -0.000000      0.061517     -0.041738
      2.73460     26.10803     10.08894         0.000000     -0.058932      0.059513
      1.36730     28.44186     10.64318         0.000000     -0.047674     -0.019081
      2.73460     19.30753     10.71086        -0.000000      0.110025      0.001355
      1.36730     21.64953     11.32432        -0.000000      0.061977     -0.008575
      2.73460     24.00080     11.89640         0.000000     -0.006555      0.024922
      1.36730     30.89199     12.07046         0.000000     -0.235107     -0.152650
      1.36730     26.33322     12.47964        -0.000000      0.090354     -0.053631
      2.73460     28.68298     13.06132         0.000000     -0.015504     -0.170007
      1.36730     19.53145     13.09013         0.000000     -0.021577     -0.130285
      2.73460     21.87470     13.67240        -0.000000      0.004667      0.070021
      1.36730     24.21251     14.25515         0.000000     -0.013843     -0.031383
      2.73460     31.10370     14.42921         0.000000     -0.012266     -0.009540
      2.73460     26.54493     14.83839         0.000000     -0.046972     -0.076802
      1.36730     28.89469     15.42007         0.000000     -0.041865     -0.209807
      2.73460     19.74316     15.44888        -0.000000      0.243520      0.109576
      1.36730     22.06307     16.02793        -0.000000      0.021777      0.077164
      2.73460     24.40579     16.60165         0.000000     -0.011189      0.034478
      1.36730     31.30867     16.79287         0.000000     -0.043405      0.045902
      1.36730     26.74575     17.17296         0.000000     -0.051781      0.017654
      2.73460     29.11471     17.72040         0.000000     -0.065696     -0.025413
      1.36730     19.86330     17.86137         0.000000     -0.070970      0.018305
      2.73460     22.26933     18.38404         0.000000     -0.043340      0.019219
      1.36730     24.61596     18.97816         0.000000     -0.001596     -0.027566
      2.73460     31.65156     19.17917         0.000000     -0.120143      0.062052
      2.73460     26.95278     19.53205        -0.000000      0.010147     -0.001515
      1.36730     29.35131     19.99434        -0.000000      0.004372      0.031360
      1.36730     14.65192      7.32105        -0.000000      0.049954     -0.281541
      1.36730     10.34229      7.71572        -0.000000      0.067365     -0.156449
      2.73460     16.81082      7.94025         0.000000     -0.033081     -0.119902
      1.36730      6.05201      8.09341         0.000000     -0.129852     -0.253381
      2.73460     12.56278      8.17873         0.000000     -0.101420     -0.192150
      1.36730      1.75060      8.49053        -0.000000      0.028006     -0.170241
      2.73460      8.25207      8.56212        -0.000000      0.063774     -0.181472
      1.36730     32.85564      8.92296         0.000000     -0.347888     -0.191452
      2.73460      3.96148      8.95008        -0.000000      0.071442     -0.124936
      2.73460     34.98743      9.34198        -0.000000      0.143543     -0.356528
      2.73460     14.83803      9.54638        -0.000000      0.125271      0.388759
      2.73460     10.53381      9.92418         0.000000     -0.039892      0.329558
      1.36730     16.99950     10.17681        -0.000000      0.039726     -0.053122
      2.73460      6.24678     10.30566         0.000000     -0.073428      0.388455
      1.36730     12.76503     10.51275         0.000000     -0.010992      0.043468
      2.73460      1.94299     10.70332        -0.000000      0.123911      0.381871
      1.36730      8.45800     10.89716        -0.000000      0.017861      0.041901
      2.73460     33.01892     11.08838         0.000000     -0.058027      0.025378
      1.36730      4.17379     11.28312        -0.000000      0.024192      0.061883
      1.36730     35.18625     11.68503        -0.000000      0.030748     -0.013475
      1.36730     15.04661     11.90750         0.000000     -0.072079      0.259608
      1.36730     10.74293     12.29378        -0.000000      0.002597     -0.009446
      2.73460     17.21414     12.50554        -0.000000      0.074049     -0.200604
      1.36730      6.45764     12.67841        -0.000000      0.084416     -0.045575
      2.73460     12.97286     12.88621        -0.000000      0.028328     -0.178502
      1.36730      2.15491     13.06460        -0.000000      0.072823      0.076933
      2.73460      8.66886     13.27252         0.000000     -0.058086     -0.190726
      1.36730     33.23713     13.44514        -0.000000      0.048807      0.277885
      2.73460      4.38319     13.65718         0.000000     -0.021586     -0.206513
      2.73460      0.07597     14.04378         0.000000     -0.070098     -0.169715
      2.73460     15.25832     14.26625         0.000000     -0.039713      0.080653
      2.73460     10.95464     14.65253         0.000000     -0.058290      0.103075
      1.36730     17.42585     14.86429         0.000000     -0.059287     -0.047493
      2.73460      6.66935     15.03716         0.000000     -0.049809      0.163749
      1.36730     13.18457     15.24496        -0.000000      0.014288     -0.176698
      2.73460      2.36662     15.42335        -0.000000      0.022292      0.213648
      1.36730      8.88057     15.63127        -0.000000      0.149012     -0.318832
      2.73460     33.44884     15.80389         0.000000     -0.110588      0.243085
      1.36730      4.59276     16.01570         0.000000     -0.019764     -0.316286
      1.36730      0.28479     16.40411         0.000000     -0.068637     -0.400499
      1.36730     15.47430     16.61109        -0.000000      0.084809      0.374835
      1.36730     11.17029     16.99200         0.000000     -0.087182      0.121738
      2.73460     17.64171     17.04495        -0.000000      0.228883     -0.055754
      1.36730      6.87954     17.37608         0.000000     -0.082777      0.202609
      2.73460     13.38484     17.46101         0.000000     -0.114740      0.108698
      1.36730      2.57268     17.76349        -0.000000      0.216594      0.196099
      2.73460      9.08035     17.84534        -0.000000      0.135989      0.246187
      1.36730     33.64517     18.10462        -0.000000      0.190276      0.160330
      2.73460      4.79080     18.22491         0.000000     -0.067441      0.174417
      2.73460      0.47582     18.62880         0.000000     -0.009548      0.178610
 -----------------------------------------------------------------------------------
    total drift:                                0.329036      0.020875      0.010863
```

For each point the relaxation's driver returned the following. Its force is the largest on a free atom, after the crystal's are taken off.

| Point | Energy (eV) | Work added back (eV) | Largest force (eV/Å) | Surface energy (J/m²) | Expected further fall (J/m²) | Electronic cycles |
| --- | --- | --- | --- | --- | --- | --- |
| 1 | −3283.0876 | −0.0007 | 0.412 | 3.2146 | 0.0058 | 105 |

At the lowest point, γ = (E_slab + W − N e_crystal)/2A = (−3283.0876 + (−0.0007) − 80 × (−41.52310))/(2 × 96.59) = 0.20064 eV/Å², or 3.215 J/m². PET-MAD gave 3.263. The largest force on a held atom is 0.35 eV/Å. No step was taken in DFT, so this is its energy at PET-MAD's geometry, and a step is expected to gain 0.0058 J/m².

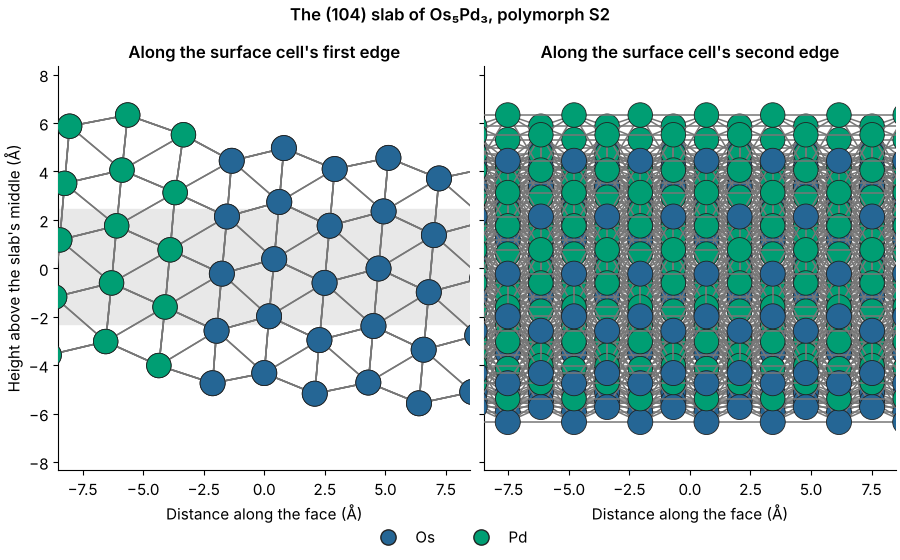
The (104) slab as PET-MAD relaxed it, seen edge on from two directions, with vacuum above and below. The grey band spans the atoms that were held where the crystal has them.

To test the thickness, the same cut is relaxed in PET-MAD with more repeats and a deeper skin of free atoms, in the cut's own symmetry. It returned:

| Atoms | Thickness (Å) | Energy (eV) | Crystal's energy per atom (eV) | γ (J/m²) |
| --- | --- | --- | --- | --- |
| 80 | 12.95 | −705.7275 | −9.313318 | 3.2625 |
| 96 | 15.31 | −854.7330 | −9.313318 | 3.2631 |

Once relaxed it has Pd outermost on top and Os below. The atom that moved most is Os 38, by 0.20 Å. The atoms are numbered in the order of VASP's output. In the table x and y lie in the face and z is the height above the slab's middle, all in Å. The move is from the atom's place in the crystal, and a positive outward move is away from the middle. Neighbours are counted out to the bonds' cutoffs.

| Atom | x | y | z | Move | Outward | Neighbours in the crystal, as cut and relaxed |
| --- | --- | --- | --- | --- | --- | --- |
| Pd 1 | 1.367 | 19.106 | −5.376 | 0.085 | +0.085 | 12, 9, 9 |
| Pd 2 | 0.000 | 21.436 | −4.712 | 0.016 | +0.003 | 12, 9, 9 |
| Pd 3 | 1.367 | 23.775 | −4.139 | 0.019 | +0.013 | 12, 9, 9 |
| Pd 4 | 0.000 | 30.636 | −4.011 | 0.074 | +0.059 | 12, 9, 9 |
| Pd 5 | 0.000 | 26.108 | −3.575 | 0.035 | +0.032 | 12, 9, 9 |
| Pd 6 | 1.367 | 28.442 | −3.021 | 0.066 | +0.059 | 12, 10, 10 |
| Pd 7 | 0.000 | 19.308 | −2.953 | 0.024 | +0.021 | 12, 12, 12 |
| Pd 8 | 1.367 | 21.650 | −2.339 | 0.017 | −0.011 | 12, 12, 12 |
| Pd 9 | 0.000 | 24.001 | −1.767 | held |  | 12, 12, 12 |
| Pd 10 | 1.367 | 30.892 | −1.593 | held |  | 12, 12, 12 |
| Pd 11 | 1.367 | 26.333 | −1.184 | held |  | 12, 12, 12 |
| Pd 12 | 0.000 | 28.683 | −0.602 | held |  | 12, 12, 12 |
| Pd 13 | 1.367 | 19.531 | −0.574 | held |  | 12, 12, 12 |
| Pd 14 | 0.000 | 21.875 | 0.009 | held |  | 12, 12, 12 |
| Pd 15 | 1.367 | 24.213 | 0.591 | held |  | 12, 12, 12 |
| Pd 16 | 0.000 | 31.104 | 0.765 | held |  | 12, 12, 12 |
| Pd 17 | 0.000 | 26.545 | 1.175 | held |  | 12, 12, 12 |
| Pd 18 | 1.367 | 28.895 | 1.756 | held |  | 12, 12, 12 |
| Pd 19 | 0.000 | 19.743 | 1.785 | held |  | 12, 12, 12 |
| Pd 20 | 1.367 | 22.063 | 2.364 | 0.024 | −0.003 | 12, 12, 12 |
| Pd 21 | 0.000 | 24.406 | 2.938 | 0.022 | −0.012 | 12, 12, 12 |
| Pd 22 | 1.367 | 31.309 | 3.129 | 0.008 | +0.005 | 12, 12, 12 |
| Pd 23 | 1.367 | 26.746 | 3.509 | 0.027 | −0.024 | 12, 12, 12 |
| Pd 24 | 0.000 | 29.115 | 4.057 | 0.059 | −0.058 | 12, 12, 12 |
| Pd 25 | 1.367 | 19.863 | 4.198 | 0.106 | +0.054 | 12, 9, 9 |
| Pd 26 | 0.000 | 22.269 | 4.720 | 0.029 | −0.006 | 12, 9, 9 |
| Pd 27 | 1.367 | 24.616 | 5.314 | 0.021 | +0.006 | 12, 9, 9 |
| Pd 28 | 0.000 | 31.652 | 5.515 | 0.129 | +0.032 | 12, 9, 9 |
| Pd 29 | 0.000 | 26.953 | 5.868 | 0.028 | −0.024 | 12, 9, 9 |
| Pd 30 | 1.367 | 29.351 | 6.331 | 0.147 | −0.143 | 12, 8, 8 |
| Os 31 | 1.367 | 14.652 | −6.343 | 0.134 | −0.131 | 12, 8, 8 |
| Os 32 | 1.367 | 10.342 | −5.948 | 0.141 | −0.139 | 12, 8, 8 |
| Os 33 | 0.000 | 16.811 | −5.724 | 0.154 | −0.152 | 12, 9, 9 |
| Os 34 | 1.367 | 6.052 | −5.570 | 0.134 | −0.133 | 12, 8, 8 |
| Os 35 | 0.000 | 12.563 | −5.485 | 0.017 | −0.010 | 12, 10, 10 |
| Os 36 | 1.367 | 1.751 | −5.173 | 0.145 | −0.143 | 12, 8, 8 |
| Os 37 | 0.000 | 8.252 | −5.102 | 0.010 | −0.007 | 12, 10, 10 |
| Os 38 | 1.367 | 32.856 | −4.741 | 0.200 | −0.195 | 12, 8, 8 |
| Os 39 | 0.000 | 3.961 | −4.714 | 0.011 | −0.010 | 12, 10, 10 |
| Os 40 | 0.000 | 34.987 | −4.322 | 0.020 | −0.016 | 12, 10, 10 |
| Os 41 | 0.000 | 14.838 | −4.117 | 0.004 | +0.002 | 12, 12, 12 |
| Os 42 | 0.000 | 10.534 | −3.740 | 0.011 | +0.011 | 12, 12, 12 |
| Os 43 | 1.367 | 17.000 | −3.487 | 0.030 | −0.030 | 12, 12, 12 |
| Os 44 | 0.000 | 6.247 | −3.358 | 0.014 | +0.014 | 12, 12, 12 |
| Os 45 | 1.367 | 12.765 | −3.151 | 0.015 | +0.015 | 12, 12, 12 |
| Os 46 | 0.000 | 1.943 | −2.960 | 0.003 | +0.003 | 12, 12, 12 |
| Os 47 | 1.367 | 8.458 | −2.767 | 0.017 | +0.017 | 12, 12, 12 |
| Os 48 | 0.000 | 33.019 | −2.575 | 0.007 | −0.002 | 12, 12, 12 |
| Os 49 | 1.367 | 4.174 | −2.381 | 0.015 | +0.015 | 12, 12, 12 |
| Os 50 | 1.367 | 35.186 | −1.979 | held |  | 12, 12, 12 |
| Os 51 | 1.367 | 15.047 | −1.756 | held |  | 12, 12, 12 |
| Os 52 | 1.367 | 10.743 | −1.370 | held |  | 12, 12, 12 |
| Os 53 | 0.000 | 17.214 | −1.158 | held |  | 12, 12, 12 |
| Os 54 | 1.367 | 6.458 | −0.985 | held |  | 12, 12, 12 |
| Os 55 | 0.000 | 12.973 | −0.778 | held |  | 12, 12, 12 |
| Os 56 | 1.367 | 2.155 | −0.599 | held |  | 12, 12, 12 |
| Os 57 | 0.000 | 8.669 | −0.391 | held |  | 12, 12, 12 |
| Os 58 | 1.367 | 33.237 | −0.219 | held |  | 12, 12, 12 |
| Os 59 | 0.000 | 4.383 | −0.007 | held |  | 12, 12, 12 |
| Os 60 | 0.000 | 0.076 | 0.380 | held |  | 12, 12, 12 |
| Os 61 | 0.000 | 15.258 | 0.602 | held |  | 12, 12, 12 |
| Os 62 | 0.000 | 10.955 | 0.989 | held |  | 12, 12, 12 |
| Os 63 | 1.367 | 17.426 | 1.201 | held |  | 12, 12, 12 |
| Os 64 | 0.000 | 6.669 | 1.373 | held |  | 12, 12, 12 |
| Os 65 | 1.367 | 13.185 | 1.581 | held |  | 12, 12, 12 |
| Os 66 | 0.000 | 2.367 | 1.760 | held |  | 12, 12, 12 |
| Os 67 | 1.367 | 8.881 | 1.967 | held |  | 12, 12, 12 |
| Os 68 | 0.000 | 33.449 | 2.140 | held |  | 12, 12, 12 |
| Os 69 | 1.367 | 4.593 | 2.352 | 0.002 | 0.000 | 12, 12, 12 |
| Os 70 | 1.367 | 0.285 | 2.740 | 0.003 | +0.002 | 12, 12, 12 |
| Os 71 | 1.367 | 15.474 | 2.947 | 0.015 | −0.014 | 12, 10, 10 |
| Os 72 | 1.367 | 11.170 | 3.328 | 0.020 | −0.019 | 12, 10, 10 |
| Os 73 | 0.000 | 17.642 | 3.381 | 0.178 | −0.178 | 12, 9, 9 |
| Os 74 | 1.367 | 6.880 | 3.712 | 0.020 | −0.020 | 12, 10, 10 |
| Os 75 | 0.000 | 13.385 | 3.797 | 0.143 | −0.143 | 12, 8, 8 |
| Os 76 | 1.367 | 2.573 | 4.100 | 0.019 | −0.019 | 12, 10, 10 |
| Os 77 | 0.000 | 9.080 | 4.182 | 0.145 | −0.145 | 12, 8, 8 |
| Os 78 | 1.367 | 33.645 | 4.441 | 0.060 | −0.058 | 12, 10, 10 |
| Os 79 | 0.000 | 4.791 | 4.561 | 0.151 | −0.150 | 12, 8, 8 |
| Os 80 | 0.000 | 0.476 | 4.965 | 0.135 | −0.132 | 12, 8, 8 |

These are the cut slab's bonds that have an atom within 2 Å of the outermost ones, with the same pairs of atoms after relaxing.

| Bond | Count | Mean and range as cut (Å) | Relaxed (Å) |
| --- | --- | --- | --- |
| Os–Os | 70 | 2.700 (2.63 to 2.73) | 2.653 (2.54 to 2.73) |
| Os–Pd | 8 | 2.731 (2.72 to 2.75) | 2.700 (2.65 to 2.83) |
| Pd–Pd | 40 | 2.753 (2.73 to 2.78) | 2.765 (2.66 to 2.93) |

The surface stress f is the face's pull on the crystal along it. VASP printed these stresses for the slab's lowest point and then for the crystal, where a negative one is tension. x and y are those of the coordinates above, in which the surface cell's edges are (2.735, 0.000) and (0.000, 35.322) Å.

```
  Direction    XX          YY          ZZ          XY          YZ          ZX
  in kB     -33.31039   -20.73794     1.88057     0.00000     0.39093    -0.00000

  Direction    XX          YY          ZZ          XY          YZ          ZX
  in kB     -14.72582   -10.72558   -14.69359     0.00000    -0.35904     0.00000
```

With the slab's cell of 2639.6 Å³, and the 1139.2 Å³ that its atoms fill in the crystal, f = −0.01 (σ_slab V_slab − σ_crystal V_crystal)/2A in N/m. So f_xx = −0.01 × (−33.310 × 2639.6 − (−14.726) × 1139.2)/(2 × 96.59) = 3.68 N/m, and likewise f_yy = 2.20 and f_xy = 0.00. Its principal values are 2.20 and 3.68 N/m. A positive value means that the face would shrink, and each is the mean of the slab's two sides.

By Tersoff and Hamann's rule, an STM's current follows the density of the states between the Fermi level and the bias, at the tip. The tip is set to follow the density that those states have on average 2.5 Å above the outermost atom, or 8 times their largest near 5 Å if that is more. From VASP's partial densities the program returned:

| States | Window on the slab's zero (eV) | Levels in it | Density followed (e/Å³) | Lowest and highest tip (Å) | Corrugation (Å) |
| --- | --- | --- | --- | --- | --- |
| filled | 1.58 to 2.08 | 174 | 6.79e−05 | 0.22 and 3.33 | 3.11 |
| empty | 2.08 to 2.58 | 123 | 6.93e−05 | 0.51 and 3.36 | 2.85 |

The tip is kept between −2.0 and 5 Å. An image that rests on few levels depends on the k-mesh.

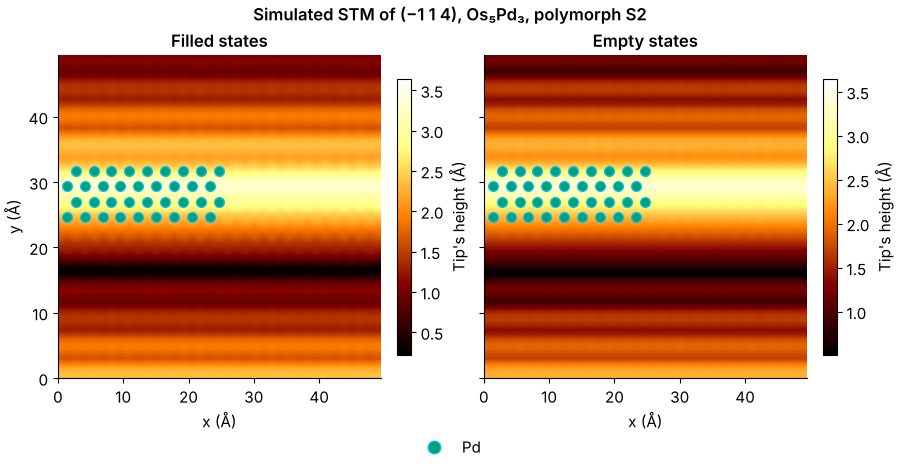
The (104) slab's upper side, which is (−1 1 4), in a simulated constant-current STM, from its filled and empty states within 0.5 eV of the Fermi level. Heights are from the outermost atom, and the atoms within 1.2 Å of that are marked in the left half.

#### The (1 0 16) face

The slab has 80 atoms in 5 repeats of the crystal, and as cut is 11.1 Å thick between its outermost atoms, with 14.4 Å of vacuum. Its surface cell is 2.735 by 37.379 Å at 90.0°, with an area of 102.22 Å², and its k-mesh is 12×1×1. The cut breaks 31 Os–Os bonds, 18 Pd–Pd bonds and 3 Os–Pd bonds in each surface cell. For speed the projectors are applied in real space, here and in the crystal's run. Its two sides differ, so a dipole correction is applied, and the energy is the mean of the two. The 32 atoms nearest the middle are held.

The crystal itself is calculated first, in a cell with the same surface vectors and a 12×1×15 mesh, so that errors of the mesh cancel. VASP printed:

```
  FREE ENERGIE OF THE ION-ELECTRON SYSTEM (eV)
  ---------------------------------------------------
  free  energy   TOTEN  =      -664.42743133 eV

  energy  without entropy=     -664.34529965  energy(sigma->0) =     -664.38636549

 POSITION                                       TOTAL-FORCE (eV/Angst)
 -----------------------------------------------------------------------------------
      2.73460     25.88084      0.38558         0.000000      0.009120     -0.003274
      2.73460     21.05728      0.43984         0.000000      0.008336     -0.002993
      1.36730     23.47163      0.41179        -0.000000     -0.000955      0.000343
      1.36730     28.28495      0.36120        -0.000000     -0.007181      0.002578
      2.73460     30.70545      0.33093        -0.000000     -0.001730      0.000621
      2.73460     33.39306      1.04351        -0.000000     -0.009147      0.003284
      1.36730      7.50265      1.11252        -0.000000     -0.008139      0.002922
      1.36730      0.87202      1.81557         0.000000      0.000889     -0.000319
      2.73460      2.63649      0.34334        -0.000000     -0.056658      0.020341
      1.36730      4.94219      0.35429         0.000000      0.048723     -0.017493
      2.73460     16.41916      0.42754        -0.000000     -0.000154      0.000055
      2.73460      9.79223      1.12925        -0.000000     -0.000977      0.000351
      2.73460     12.35233      1.88762        -0.000000     -0.038984      0.013996
      1.36730     14.65959      1.89801         0.000000      0.061855     -0.022207
      1.36730     18.66744      0.45910        -0.000000     -0.007483      0.002686
      2.73460     36.00925      1.78173         0.000000      0.002484     -0.000892
 -----------------------------------------------------------------------------------
    total drift:                                0.007333      0.004185     -0.003666
```

Its 16 atoms have −664.3864 eV, or −41.52415 eV each, and its largest force is 0.066 eV/Å. Those leftover forces are taken off the slab's, and the work that they do is added back to its energy, so that only the face moves the atoms.

The slab's point 1:

```
       N       E                     dE             d eps       ncg     rms          rms(c)
DAV:   1    -0.263347211110E+05   -0.26335E+05   -0.17718E+05 19365   0.847E+02    0.170E+03
DAV:   2    -0.137128617791E+05    0.12622E+05   -0.36538E+05 20415   0.120E+03    0.170E+03
DAV:   3    -0.627544942275E+03    0.13085E+05   -0.71628E+04 19785   0.754E+02    0.112E+03
DAV:   4    -0.312808059324E+04   -0.25005E+04   -0.43101E+04 18975   0.361E+02    0.474E+02
DAV:   5    -0.888222524832E+04   -0.57541E+04   -0.85156E+04 18495   0.477E+02    0.988E+02
DAV:   6    -0.456620961429E+04    0.43160E+04   -0.14957E+04 18630   0.291E+02    0.719E+02
DAV:   7    -0.279809744491E+04    0.17681E+04   -0.16355E+04 18405   0.124E+02    0.249E+02
DAV:   8    -0.391776748004E+04   -0.11197E+04   -0.86588E+03 16530   0.184E+02    0.298E+02
DAV:   9    -0.354491335766E+04    0.37285E+03   -0.30921E+03 16515   0.132E+02    0.286E+02
DAV:  10    -0.354947348688E+04   -0.45601E+01   -0.47634E+02 16485   0.432E+01    0.284E+02
DAV:  11    -0.348439970541E+04    0.65074E+02   -0.75126E+01 17850   0.183E+01    0.279E+02
DAV:  12    -0.344909776570E+04    0.35302E+02   -0.71452E+01 17790   0.237E+01    0.259E+02
DAV:  13    -0.342222703144E+04    0.26871E+02   -0.69925E+01 17625   0.217E+01    0.254E+02
DAV:  14    -0.341987787154E+04    0.23492E+01   -0.13409E+01 15105   0.711E+00    0.256E+02
DAV:  15    -0.342799085222E+04   -0.81130E+01   -0.72869E+00 16635   0.563E+00    0.256E+02
DAV:  16    -0.342813768548E+04   -0.14683E+00   -0.76712E-01 14955   0.154E+00    0.256E+02
DAV:  17    -0.342096137762E+04    0.71763E+01   -0.57708E+00 15975   0.670E+00    0.251E+02
DAV:  18    -0.340787907418E+04    0.13082E+02   -0.26495E+01 15405   0.126E+01    0.249E+02
DAV:  19    -0.341743218853E+04   -0.95531E+01   -0.92906E+01 15705   0.246E+01    0.265E+02
DAV:  20    -0.343133160072E+04   -0.13899E+02   -0.24018E+01 16785   0.106E+01    0.281E+02
DAV:  21    -0.342545748414E+04    0.58741E+01   -0.27999E+00 15450   0.361E+00    0.274E+02
DAV:  22    -0.341287995164E+04    0.12578E+02   -0.46494E+00 15240   0.572E+00    0.258E+02
DAV:  23    -0.340848471319E+04    0.43952E+01   -0.75409E-01 17355   0.193E+00    0.254E+02
DAV:  24    -0.336790566233E+04    0.40579E+02   -0.21733E+02 14865   0.371E+01    0.156E+02
DAV:  25    -0.337561995427E+04   -0.77143E+01   -0.31958E+01 16770   0.134E+01    0.159E+02
DAV:  26    -0.341767412513E+04   -0.42054E+02   -0.67410E+01 15000   0.178E+01    0.185E+02
DAV:  27    -0.341077642301E+04    0.68977E+01   -0.19543E+01 17550   0.112E+01    0.187E+02
DAV:  28    -0.342226166285E+04   -0.11485E+02   -0.16043E+01 15960   0.842E+00    0.192E+02
DAV:  29    -0.340602008698E+04    0.16242E+02   -0.12162E+01 16155   0.977E+00    0.182E+02
DAV:  30    -0.339762254454E+04    0.83975E+01   -0.22262E+01 16560   0.119E+01    0.173E+02
DAV:  31    -0.333957857949E+04    0.58044E+02   -0.44560E+01 15780   0.158E+01    0.134E+02
DAV:  32    -0.333386217118E+04    0.57164E+01   -0.10989E+01 16335   0.782E+00    0.125E+02
DAV:  33    -0.332054593156E+04    0.13316E+02   -0.91516E+00 16200   0.819E+00    0.112E+02
DAV:  34    -0.331539079618E+04    0.51551E+01   -0.52755E+00 16560   0.687E+00    0.104E+02
DAV:  35    -0.330973046829E+04    0.56603E+01   -0.71454E+00 16515   0.704E+00    0.954E+01
DAV:  36    -0.330694594334E+04    0.27845E+01   -0.63055E+00 16275   0.706E+00    0.897E+01
DAV:  37    -0.330051283602E+04    0.64331E+01   -0.44840E+00 16230   0.648E+00    0.817E+01
DAV:  38    -0.329816842787E+04    0.23444E+01   -0.20297E+00 16425   0.443E+00    0.793E+01
DAV:  39    -0.329667483037E+04    0.14936E+01   -0.22549E+00 16650   0.438E+00    0.774E+01
DAV:  40    -0.329268396431E+04    0.39909E+01   -0.16101E+00 16650   0.355E+00    0.719E+01
DAV:  41    -0.329007576066E+04    0.26082E+01   -0.33793E+00 16185   0.427E+00    0.679E+01
DAV:  42    -0.328921410361E+04    0.86166E+00   -0.97348E-01 17010   0.283E+00    0.658E+01
DAV:  43    -0.328668129853E+04    0.25328E+01   -0.32224E+00 16425   0.339E+00    0.590E+01
DAV:  44    -0.328611742635E+04    0.56387E+00   -0.15926E+00 15240   0.385E+00    0.537E+01
DAV:  45    -0.328377499574E+04    0.23424E+01   -0.24086E+00 16200   0.339E+00    0.442E+01
DAV:  46    -0.328298404375E+04    0.79095E+00   -0.17306E+00 15645   0.420E+00    0.363E+01
DAV:  47    -0.328088967151E+04    0.20944E+01   -0.86993E+00 14925   0.543E+00    0.151E+01
DAV:  48    -0.328082627499E+04    0.63397E-01   -0.15622E+00 16680   0.417E+00    0.138E+01
DAV:  49    -0.328078984312E+04    0.36432E-01   -0.52662E-01 17085   0.192E+00    0.128E+01
DAV:  50    -0.328045618104E+04    0.33366E+00   -0.10795E+00 17115   0.223E+00    0.832E+00
DAV:  51    -0.328044063968E+04    0.15541E-01   -0.38139E-01 17280   0.218E+00    0.714E+00
DAV:  52    -0.328037561357E+04    0.65026E-01   -0.43342E-01 16695   0.212E+00    0.541E+00
DAV:  53    -0.328039028532E+04   -0.14672E-01   -0.18691E-01 17235   0.149E+00    0.460E+00
DAV:  54    -0.328032543267E+04    0.64853E-01   -0.14834E-01 17070   0.140E+00    0.340E+00
DAV:  55    -0.328029311358E+04    0.32319E-01   -0.12391E-01 16170   0.988E-01    0.205E+00
DAV:  56    -0.328029267000E+04    0.44358E-03   -0.49542E-02 15690   0.819E-01    0.179E+00
DAV:  57    -0.328028846403E+04    0.42060E-02   -0.33074E-02 16620   0.588E-01    0.131E+00
DAV:  58    -0.328028918726E+04   -0.72324E-03   -0.19722E-02 16065   0.447E-01    0.110E+00
DAV:  59    -0.328028695151E+04    0.22357E-02   -0.14870E-02 17430   0.410E-01    0.732E-01
DAV:  60    -0.328028743037E+04   -0.47886E-03   -0.75951E-03 16530   0.276E-01    0.604E-01
DAV:  61    -0.328028783973E+04   -0.40936E-03   -0.18579E-03 16710   0.112E-01    0.504E-01
DAV:  62    -0.328028841479E+04   -0.57506E-03   -0.12756E-03 15345   0.108E-01    0.413E-01
DAV:  63    -0.328028992383E+04   -0.15090E-02   -0.11213E-03 14700   0.101E-01    0.367E-01
DAV:  64    -0.328029067619E+04   -0.75237E-03   -0.45312E-04 14100   0.621E-02    0.303E-01
DAV:  65    -0.328029158400E+04   -0.90780E-03   -0.13100E-04  9615   0.363E-02    0.279E-01
DAV:  66    -0.328029374127E+04   -0.21573E-02   -0.35484E-04 12495   0.460E-02    0.216E-01
DAV:  67    -0.328029694643E+04   -0.32052E-02   -0.67885E-04 14520   0.653E-02    0.155E-01
DAV:  68    -0.328029841036E+04   -0.14639E-02   -0.58240E-04 11370   0.778E-02    0.103E-01
DAV:  69    -0.328029968145E+04   -0.12711E-02   -0.25319E-04 10260   0.440E-02    0.873E-02
DAV:  70    -0.328030220291E+04   -0.25215E-02   -0.28490E-04 10740   0.344E-02    0.516E-02
DAV:  71    -0.328030328205E+04   -0.10791E-02   -0.74677E-05  8235   0.273E-02    0.326E-02
DAV:  72    -0.328030424359E+04   -0.96155E-03   -0.52702E-05  8175   0.209E-02    0.268E-02
DAV:  73    -0.328030543902E+04   -0.11954E-02   -0.78872E-05  9075   0.217E-02    0.207E-02
DAV:  74    -0.328030640360E+04   -0.96458E-03   -0.40524E-05  7800   0.191E-02    0.178E-02
DAV:  75    -0.328030708536E+04   -0.68176E-03   -0.30964E-05  7380   0.186E-02    0.185E-02
DAV:  76    -0.328030825972E+04   -0.11744E-02   -0.10117E-04  9375   0.166E-02    0.194E-02
DAV:  77    -0.328030883334E+04   -0.57362E-03   -0.24721E-05  7365   0.160E-02    0.169E-02
DAV:  78    -0.328030945454E+04   -0.62120E-03   -0.46901E-05  8025   0.144E-02    0.191E-02
DAV:  79    -0.328031003605E+04   -0.58151E-03   -0.41938E-05  8025   0.154E-02    0.136E-02
DAV:  80    -0.328031033019E+04   -0.29415E-03   -0.27036E-05  7410   0.128E-02    0.981E-03
DAV:  81    -0.328031051196E+04   -0.18177E-03   -0.26394E-05  7485   0.120E-02    0.742E-03
DAV:  82    -0.328031060045E+04   -0.88493E-04   -0.15232E-05  6540   0.100E-02    0.474E-03
DAV:  83    -0.328031063697E+04   -0.36518E-04   -0.11268E-05  6495   0.941E-03    0.295E-03
DAV:  84    -0.328031065192E+04   -0.14945E-04   -0.76163E-06  5910   0.788E-03
   1 F= -.32803107E+04 E0= -.32800737E+04  d E =-.473989E+00

  FREE ENERGIE OF THE ION-ELECTRON SYSTEM (eV)
  ---------------------------------------------------
  free  energy   TOTEN  =     -3280.31065192 eV

  energy  without entropy=    -3279.83666320  energy(sigma->0) =    -3280.07365756

 dipolmoment           0.000000      0.000000      0.011589 electrons x Angstroem

 POSITION                                       TOTAL-FORCE (eV/Angst)
 -----------------------------------------------------------------------------------
      1.36730     31.46761      7.93355         0.000000     -0.020713     -0.012641
      2.73460     29.05024      7.90502        -0.000000      0.004042      0.005034
      1.36730     26.65455      7.91833        -0.000000      0.017896      0.017807
      2.73460     24.24448      7.94105         0.000000     -0.024580     -0.042530
      1.36730     21.81638      7.89081         0.000000     -0.045084      0.045858
      1.36730     34.41252      8.51977         0.000000     -0.013785      0.010069
      2.73460     32.38609     10.06781         0.000000     -0.012192     -0.083013
      1.36730     29.90743     10.14887        -0.000000      0.015033     -0.026520
      2.73460     27.47495     10.16499        -0.000000      0.022952     -0.039582
      1.36730     25.05448     10.18326        -0.000000      0.033003     -0.014105
      2.73460     22.63226     10.18260        -0.000000      0.107372     -0.040946
      2.73460     34.99353     10.80376        -0.000000      0.059337     -0.099632
      1.36730     33.10615     12.32011         0.000000     -0.019555      0.074858
      2.73460     30.68565     12.35038        -0.000000      0.114357      0.039617
      1.36730     28.28154     12.37476        -0.000000      0.078306      0.028555
      2.73460     25.87233     12.40098         0.000000     -0.003724      0.063820
      1.36730     23.45799     12.42903         0.000000     -0.074410     -0.059149
      1.36730     35.79376     13.03270        -0.000000      0.085285      0.214268
      2.73460     33.90639     14.54905         0.000000     -0.026229     -0.060931
      1.36730     31.48588     14.57932         0.000000     -0.032312     -0.035618
      2.73460     29.08177     14.60370         0.000000     -0.068732      0.037954
      1.36730     26.67256     14.62991         0.000000     -0.118738      0.074421
      2.73460     24.25822     14.65796        -0.000000      0.274420      0.075489
      2.73460     36.60010     15.29216         0.000000     -0.174276      0.065406
      1.36730     34.69777     16.78948         0.000000     -0.049477      0.020222
      2.73460     32.27873     16.82785         0.000000     -0.040323      0.006364
      1.36730     29.87230     16.85227         0.000000     -0.003727     -0.035854
      2.73460     27.43774     16.86045         0.000000     -0.040842      0.027930
      1.36730     24.95714     16.95603         0.000000     -0.090872      0.042937
      1.36730      0.02244     17.55685         0.000000     -0.042083     -0.001882
      2.73460     12.45836      7.32332         0.000000     -0.078670     -0.298211
      1.36730     14.71297      7.31351         0.000000     -0.750345     -0.052795
      1.36730      3.54374      8.01294         0.000000     -0.173059     -0.311879
      2.73460      5.79356      8.01492         0.000000     -0.419557     -0.165176
      1.36730     17.26328      8.00796         0.000000     -0.038348      0.237022
      2.73460     19.49133      8.11346        -0.000000      0.219199     -0.173928
      2.73460      8.36406      8.70321         0.000000     -0.333111      0.159343
      1.36730     10.60416      8.66853        -0.000000      0.025143     -0.038038
      1.36730     36.88531      9.42849         0.000000     -0.516630      0.001582
      2.73460      1.68821      9.35223         0.000000     -0.043074     -0.108070
      1.36730     13.18262      9.40343        -0.000000      0.331399      0.099866
      2.73460     15.46792      9.43401        -0.000000      0.241437      0.028408
      2.73460      4.26759     10.09684        -0.000000      0.341447      0.091258
      1.36730      6.55816     10.12768        -0.000000      0.534240      0.035515
      2.73460     18.00251     10.17445        -0.000000      0.043033      0.100800
      1.36730     20.25812     10.23468        -0.000000      0.087401     -0.183541
      1.36730      9.10312     10.87277         0.000000     -0.249133     -0.232900
      2.73460     11.39270     10.88951        -0.000000      0.136590     -0.472000
      2.73460      0.23053     11.54198         0.000000     -0.120920     -0.285299
      1.36730      2.47249     11.57582        -0.000000      0.165861     -0.146706
      2.73460     13.95280     11.64787        -0.000000      0.055847      0.246168
      1.36730     16.26006     11.65826         0.000000     -0.025794      0.169813
      1.36730      5.03719     12.33253        -0.000000      0.102734      0.292361
      2.73460      7.34289     12.34347         0.000000     -0.004862      0.096260
      1.36730     18.81986     12.41673        -0.000000      0.057107      0.123512
      2.73460     21.06815     12.44829         0.000000     -0.118237     -0.488547
      2.73460      9.90336     13.10170        -0.000000      0.047198     -0.076140
      1.36730     12.19294     13.11844         0.000000     -0.097481     -0.297400
      1.36730      1.03076     13.77092         0.000000     -0.067024      0.055167
      2.73460      3.27272     13.80475         0.000000     -0.096973     -0.264146
      1.36730     14.75303     13.87680         0.000000     -0.135213      0.442174
      2.73460     17.06029     13.88719        -0.000000      0.376140      0.199444
      2.73460      5.83742     14.56146         0.000000     -0.046130      0.374602
      1.36730      8.14313     14.57241        -0.000000      0.325512      0.090296
      2.73460     19.62009     14.64566         0.000000     -0.431369     -0.148250
      1.36730     21.86838     14.67722         0.000000     -0.433133      0.364948
      1.36730     10.69450     15.31256         0.000000     -0.334239      0.045797
      2.73460     12.96759     15.35934         0.000000     -0.135142     -0.257460
      2.73460      1.82533     16.00546         0.000000     -0.061628     -0.008703
      1.36730      4.06695     16.03468         0.000000     -0.282499     -0.200447
      2.73460     15.54996     16.09461         0.000000     -0.084470      0.121345
      1.36730     17.81013     16.05543        -0.000000      0.068523     -0.109477
      1.36730      6.64720     16.77341        -0.000000      0.101029      0.076317
      2.73460      8.89776     16.74206        -0.000000      0.009863     -0.245236
      1.36730     20.38002     16.77634        -0.000000      0.389595      0.114256
      2.73460     22.57125     16.74785        -0.000000      0.403152     -0.118643
      2.73460     11.45036     17.43520        -0.000000      0.336127      0.216073
      1.36730     13.68625     17.44424        -0.000000      0.339897      0.257861
      1.36730      2.62124     18.10575        -0.000000      0.203751      0.022364
      2.73460      4.82079     18.13260        -0.000000      0.224467      0.322237
 -----------------------------------------------------------------------------------
    total drift:                                0.520639     -0.001257      0.020725
```

For each point the relaxation's driver returned the following. Its force is the largest on a free atom, after the crystal's are taken off.

| Point | Energy (eV) | Work added back (eV) | Largest force (eV/Å) | Surface energy (J/m²) | Expected further fall (J/m²) | Electronic cycles |
| --- | --- | --- | --- | --- | --- | --- |
| 1 | −3280.0737 | −0.0131 | 0.811 | 3.2795 | 0.0140 | 84 |

At the lowest point, γ = (E_slab + W − N e_crystal)/2A = (−3280.0737 + (−0.0131) − 80 × (−41.52415))/(2 × 102.22) = 0.20469 eV/Å², or 3.279 J/m². PET-MAD gave 3.352. The largest force on a held atom is 0.57 eV/Å. No step was taken in DFT, so this is its energy at PET-MAD's geometry, and a step is expected to gain 0.0140 J/m².

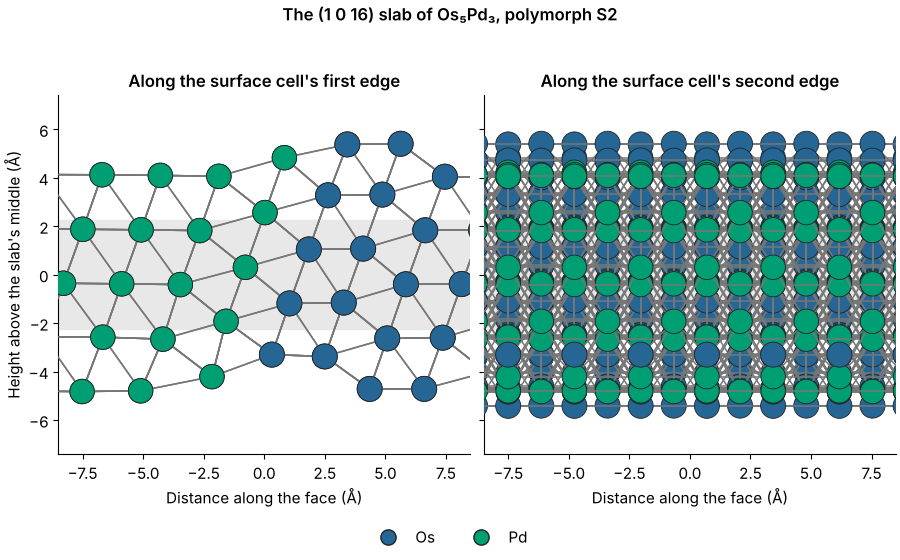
The (1 0 16) slab as PET-MAD relaxed it, seen edge on from two directions, with vacuum above and below. The grey band spans the atoms that were held where the crystal has them.

To test the thickness, the same cut is relaxed in PET-MAD with more repeats and a deeper skin of free atoms, in the cut's own symmetry. It returned:

| Atoms | Thickness (Å) | Energy (eV) | Crystal's energy per atom (eV) | γ (J/m²) |
| --- | --- | --- | --- | --- |
| 80 | 11.07 | −702.2825 | −9.313188 | 3.3521 |
| 96 | 13.30 | −851.3023 | −9.313188 | 3.3514 |

Once relaxed it has Os and Pd outermost. The atom that moved most is Pd 6, by 0.23 Å. The atoms are numbered in the order of VASP's output. In the table x and y lie in the face and z is the height above the slab's middle, all in Å. The move is from the atom's place in the crystal, and a positive outward move is away from the middle. Neighbours are counted out to the bonds' cutoffs.

| Atom | x | y | z | Move | Outward | Neighbours in the crystal, as cut and relaxed |
| --- | --- | --- | --- | --- | --- | --- |
| Pd 1 | 1.367 | 31.468 | −4.793 | 0.081 | −0.071 | 12, 8, 8 |
| Pd 2 | 0.000 | 29.050 | −4.821 | 0.037 | −0.013 | 12, 9, 9 |
| Pd 3 | 1.367 | 26.655 | −4.808 | 0.027 | −0.001 | 12, 9, 9 |
| Pd 4 | 0.000 | 24.244 | −4.785 | 0.027 | +0.002 | 12, 9, 9 |
| Pd 5 | 1.367 | 21.816 | −4.836 | 0.090 | +0.080 | 12, 9, 9 |
| Pd 6 | 1.367 | 34.413 | −4.207 | 0.226 | +0.055 | 12, 8, 8 |
| Pd 7 | 0.000 | 32.386 | −2.659 | 0.084 | +0.023 | 12, 12, 12 |
| Pd 8 | 1.367 | 29.907 | −2.577 | 0.035 | −0.027 | 12, 12, 12 |
| Pd 9 | 0.000 | 27.475 | −2.561 | 0.020 | −0.019 | 12, 12, 12 |
| Pd 10 | 1.367 | 25.054 | −2.543 | 0.021 | −0.011 | 12, 12, 12 |
| Pd 11 | 0.000 | 22.632 | −2.544 | 0.031 | +0.017 | 12, 12, 12 |
| Pd 12 | 0.000 | 34.994 | −1.923 | held |  | 12, 12, 12 |
| Pd 13 | 1.367 | 33.106 | −0.406 | held |  | 12, 12, 12 |
| Pd 14 | 0.000 | 30.686 | −0.376 | held |  | 12, 12, 12 |
| Pd 15 | 1.367 | 28.282 | −0.352 | held |  | 12, 12, 12 |
| Pd 16 | 0.000 | 25.872 | −0.325 | held |  | 12, 12, 12 |
| Pd 17 | 1.367 | 23.458 | −0.297 | held |  | 12, 12, 12 |
| Pd 18 | 1.367 | 35.794 | 0.306 | held |  | 12, 12, 12 |
| Pd 19 | 0.000 | 33.906 | 1.823 | held |  | 12, 12, 12 |
| Pd 20 | 1.367 | 31.486 | 1.853 | held |  | 12, 12, 12 |
| Pd 21 | 0.000 | 29.082 | 1.877 | held |  | 12, 12, 12 |
| Pd 22 | 1.367 | 26.673 | 1.904 | held |  | 12, 12, 12 |
| Pd 23 | 0.000 | 24.258 | 1.932 | held |  | 12, 12, 12 |
| Pd 24 | 0.000 | 36.600 | 2.566 | 0.031 | +0.031 | 12, 12, 12 |
| Pd 25 | 1.367 | 34.698 | 4.063 | 0.015 | +0.011 | 12, 9, 9 |
| Pd 26 | 0.000 | 32.279 | 4.102 | 0.021 | +0.020 | 12, 9, 9 |
| Pd 27 | 1.367 | 29.872 | 4.126 | 0.022 | +0.020 | 12, 9, 9 |
| Pd 28 | 0.000 | 27.438 | 4.134 | 0.035 | +0.002 | 12, 9, 9 |
| Pd 29 | 1.367 | 24.957 | 4.230 | 0.123 | +0.069 | 12, 9, 9 |
| Pd 30 | 1.367 | 0.022 | 4.831 | 0.067 | +0.066 | 12, 8, 8 |
| Os 31 | 0.000 | 12.458 | −5.403 | 0.170 | −0.133 | 12, 8, 8 |
| Os 32 | 1.367 | 14.713 | −5.413 | 0.125 | −0.113 | 12, 8, 8 |
| Os 33 | 1.367 | 3.544 | −4.713 | 0.175 | −0.138 | 12, 8, 8 |
| Os 34 | 0.000 | 5.794 | −4.711 | 0.139 | −0.129 | 12, 8, 8 |
| Os 35 | 1.367 | 17.263 | −4.718 | 0.066 | −0.049 | 12, 9, 9 |
| Os 36 | 0.000 | 19.491 | −4.613 | 0.125 | −0.123 | 12, 9, 9 |
| Os 37 | 0.000 | 8.364 | −4.023 | 0.085 | −0.059 | 12, 9, 9 |
| Os 38 | 1.367 | 10.604 | −4.058 | 0.014 | −0.008 | 12, 10, 10 |
| Os 39 | 1.367 | 36.885 | −3.298 | 0.138 | −0.115 | 12, 9, 9 |
| Os 40 | 0.000 | 1.688 | −3.374 | 0.017 | −0.005 | 12, 10, 10 |
| Os 41 | 1.367 | 13.183 | −3.323 | 0.034 | +0.016 | 12, 12, 12 |
| Os 42 | 0.000 | 15.468 | −3.292 | 0.009 | −0.005 | 12, 12, 12 |
| Os 43 | 0.000 | 4.268 | −2.629 | 0.031 | +0.007 | 12, 12, 12 |
| Os 44 | 1.367 | 6.558 | −2.599 | 0.020 | −0.013 | 12, 12, 12 |
| Os 45 | 0.000 | 18.003 | −2.552 | 0.022 | +0.013 | 12, 12, 12 |
| Os 46 | 1.367 | 20.258 | −2.492 | 0.018 | −0.015 | 12, 12, 12 |
| Os 47 | 1.367 | 9.103 | −1.854 | held |  | 12, 12, 12 |
| Os 48 | 0.000 | 11.393 | −1.837 | held |  | 12, 12, 12 |
| Os 49 | 0.000 | 0.231 | −1.184 | held |  | 12, 12, 12 |
| Os 50 | 1.367 | 2.472 | −1.150 | held |  | 12, 12, 12 |
| Os 51 | 0.000 | 13.953 | −1.078 | held |  | 12, 12, 12 |
| Os 52 | 1.367 | 16.260 | −1.068 | held |  | 12, 12, 12 |
| Os 53 | 1.367 | 5.037 | −0.394 | held |  | 12, 12, 12 |
| Os 54 | 0.000 | 7.343 | −0.383 | held |  | 12, 12, 12 |
| Os 55 | 1.367 | 18.820 | −0.310 | held |  | 12, 12, 12 |
| Os 56 | 0.000 | 21.068 | −0.278 | held |  | 12, 12, 12 |
| Os 57 | 0.000 | 9.903 | 0.375 | held |  | 12, 12, 12 |
| Os 58 | 1.367 | 12.193 | 0.392 | held |  | 12, 12, 12 |
| Os 59 | 1.367 | 1.031 | 1.045 | held |  | 12, 12, 12 |
| Os 60 | 0.000 | 3.273 | 1.078 | held |  | 12, 12, 12 |
| Os 61 | 1.367 | 14.753 | 1.150 | held |  | 12, 12, 12 |
| Os 62 | 0.000 | 17.060 | 1.161 | held |  | 12, 12, 12 |
| Os 63 | 0.000 | 5.837 | 1.835 | held |  | 12, 12, 12 |
| Os 64 | 1.367 | 8.143 | 1.846 | held |  | 12, 12, 12 |
| Os 65 | 0.000 | 19.620 | 1.919 | held |  | 12, 12, 12 |
| Os 66 | 1.367 | 21.868 | 1.951 | held |  | 12, 12, 12 |
| Os 67 | 1.367 | 10.694 | 2.586 | 0.020 | −0.018 | 12, 12, 12 |
| Os 68 | 0.000 | 12.968 | 2.633 | 0.028 | +0.012 | 12, 12, 12 |
| Os 69 | 0.000 | 1.825 | 3.279 | 0.008 | +0.006 | 12, 12, 12 |
| Os 70 | 1.367 | 4.067 | 3.308 | 0.006 | +0.001 | 12, 12, 12 |
| Os 71 | 0.000 | 15.550 | 3.368 | 0.012 | −0.011 | 12, 10, 10 |
| Os 72 | 1.367 | 17.810 | 3.329 | 0.079 | −0.061 | 12, 9, 9 |
| Os 73 | 1.367 | 6.647 | 4.047 | 0.019 | −0.017 | 12, 10, 10 |
| Os 74 | 0.000 | 8.898 | 4.016 | 0.075 | −0.059 | 12, 9, 9 |
| Os 75 | 1.367 | 20.380 | 4.050 | 0.106 | −0.098 | 12, 8, 8 |
| Os 76 | 0.000 | 22.571 | 4.022 | 0.186 | −0.158 | 12, 9, 9 |
| Os 77 | 0.000 | 11.450 | 4.709 | 0.135 | −0.124 | 12, 8, 8 |
| Os 78 | 1.367 | 13.686 | 4.718 | 0.170 | −0.132 | 12, 8, 8 |
| Os 79 | 1.367 | 2.621 | 5.379 | 0.123 | −0.123 | 12, 8, 8 |
| Os 80 | 0.000 | 4.821 | 5.406 | 0.140 | −0.130 | 12, 8, 8 |

These are the cut slab's bonds that have an atom within 2 Å of the outermost ones, with the same pairs of atoms after relaxing.

| Bond | Count | Mean and range as cut (Å) | Relaxed (Å) |
| --- | --- | --- | --- |
| Os–Os | 92 | 2.701 (2.63 to 2.73) | 2.654 (2.53 to 2.73) |
| Os–Pd | 10 | 2.739 (2.72 to 2.75) | 2.721 (2.63 to 2.81) |
| Pd–Pd | 66 | 2.753 (2.73 to 2.78) | 2.768 (2.70 to 3.00) |

No surface stress is taken from this slab, since a held atom is under more than 0.5 eV/Å or has lost a neighbour.

By Tersoff and Hamann's rule, an STM's current follows the density of the states between the Fermi level and the bias, at the tip. The tip is set to follow the density that those states have on average 2.5 Å above the outermost atom, or 8 times their largest near 5 Å if that is more. From VASP's partial densities the program returned:

| States | Window on the slab's zero (eV) | Levels in it | Density followed (e/Å³) | Lowest and highest tip (Å) | Corrugation (Å) |
| --- | --- | --- | --- | --- | --- |
| filled | 1.65 to 2.15 | 179 | 1.78e−04 | 1.06 and 3.30 | 2.24 |
| empty | 2.15 to 2.65 | 124 | 1.89e−04 | 1.00 and 3.36 | 2.36 |

The tip is kept between −2.0 and 5 Å. An image that rests on few levels depends on the k-mesh.

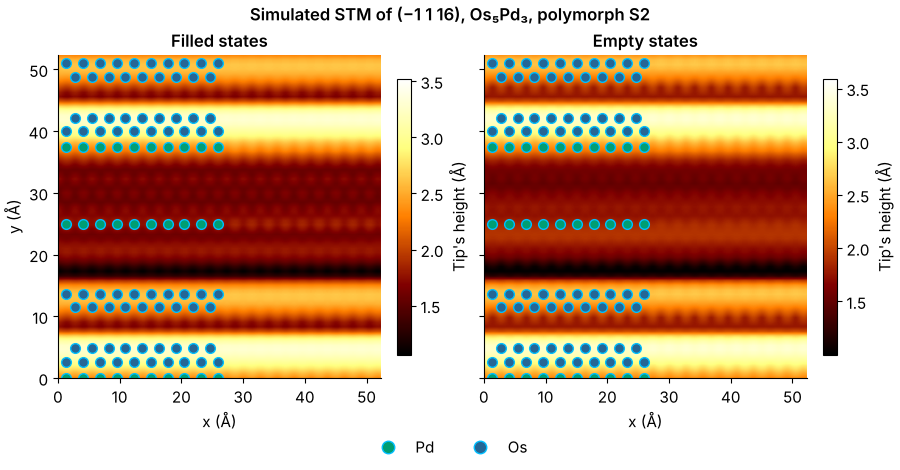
The (1 0 16) slab's upper side, which is (−1 1 16), in a simulated constant-current STM, from its filled and empty states within 0.5 eV of the Fermi level. Heights are from the outermost atom, and the atoms within 1.2 Å of that are marked in the left half.

### What the slabs give

| Face | DFT (J/m²) | PET-MAD (J/m²) | Ratio | 2γ in DFT (meV/Å²) |
| --- | --- | --- | --- | --- |
| (104) | 3.215 | 3.263 | 0.99 | 401.3 |
| (1 0 16) | 3.279 | 3.352 | 0.98 | 409.4 |

The errors of (104) in J/m² are 0.006 for further relaxation and 0.001 for the thickness, which combine as √(0.006² + 0.001²) = 0.006. The errors of (1 0 16) in J/m² are 0.014 for further relaxation and 0.001 for the thickness, which combine as √(0.014² + 0.001²) = 0.014. The error bars cover further relaxation and the thickness. They don't cover the mesh or the functional's own error.

The least work that parts the crystal along (104) is that of making two faces, 2γ = 6.429 J/m², or less once the slab is fully relaxed.

### Result

Of the 2 faces calculated in r²SCAN+rVV10, the lowest is (104) at 3.21 ± 0.01 J/m², with Pd outermost on top and Os below. Its cut breaks 29 Os–Os bonds, 2 Os–Pd bonds and 17 Pd–Pd bonds in each surface cell. Making two such faces takes at most 2γ = 6.43 J/m², or 401 meV/Å². Next comes (1 0 16) at 3.28 ± 0.01 J/m². PET-MAD gives 3.26 and 3.35 for these. The error bars cover further relaxation and the thickness. They don't cover the mesh or the functional's own error. In PET-MAD the 13 faces run from 1.95 to 3.70 J/m².

By PET-MAD's energies the equilibrium crystal has the most area on (001) (39% of its area), (104) (11%) and (1 0 16) (8%), with a mean of 2.80 J/m².

### Limits

The faces are clean, in vacuum and at 0 K, and have the crystal's own composition. A rearrangement that one shake missed, a reconstruction in a larger cell, another termination or adsorbed molecules could lower them. The relaxation of (104) ended with forces of up to 0.41 eV/Å. Its next step was expected to gain 0.006 J/m², and later ones could gain more. The relaxation of (1 0 16) ended with forces of up to 0.81 eV/Å. Its next step was expected to gain 0.014 J/m², and later ones could gain more. (104) has one DFT point, at PET-MAD's geometry. (1 0 16) has one DFT point, at PET-MAD's geometry. The two sides of (104) differ, so its energy is their mean. The two sides of (1 0 16) differ, so its energy is their mean. (001) has no DFT value, since its run didn't finish. PET-MAD's lowest face, (001), has no DFT value, so the lowest in DFT may not be the lowest. Spin–orbit coupling is left out, though it is strong in Os.

Further known sources of error: the slab's atoms that were held still.
